# Simulated properties of Rb3Sb5Br28, polymorph S1 (part 2 of 2)

The nominal charges in Rb3Sb5Br28 are Rb +1, Sb +5 and Br -1. A structure search gave the polymorphs and their orderings their names. “The learned potential” is the interatomic potential of that search. PET-MAD and PET-OMat are open learned potentials, and are named wherever they're used. Our DFT code, like VASP, is a plane-wave DFT code. These logs supplement a report on the compound, whose other calculations supply the inputs that aren't derived here.

S1, an ordered state, as relaxed in r²SCAN+rVV10 with no U, in fractional coordinates:
P1; a 9.081, b 12.795, c 12.863, α 64.0, β 70.1, γ 73.2
Rb 0.509 0.801 0.902
Rb 0.147 0.026 0.408
Rb 0.827 0.995 0.094
Sb 0.319 0.123 0.001
Sb 0.125 0.329 0.552
Sb 0.009 0.669 0.999
Sb 0.666 0.895 0.500
Sb 0.518 0.550 0.456
Br 0.305 0.337 0.845
Br 0.268 0.286 0.364
Br 0.990 0.886 0.845
Br 0.382 0.956 0.617
Br 0.662 0.681 0.649
Br 0.298 0.630 0.871
Br 0.954 0.170 0.632
Br 0.437 0.174 0.127
Br 0.325 0.908 0.157
Br 0.269 0.591 0.609
Br 0.043 0.460 0.150
Br 0.542 0.853 0.367
Br 0.667 0.108 0.348
Br 0.121 0.739 0.113
Br 0.546 0.328 0.529
Br 0.600 0.059 0.885
Br 0.358 0.595 0.310
Br 0.929 0.501 0.459
Br 0.675 0.392 0.158
Br 0.491 0.496 0.040
Br 0.787 0.938 0.629
Br 0.903 0.614 0.872
Br 0.947 0.835 0.380
Br 0.724 0.721 0.120
Br 0.035 0.177 0.121
Br 0.633 0.368 0.803
Br 0.200 0.068 0.878
Br 0.889 0.372 0.804
Rb has 9 to 11 Br at 3.51–3.87 Å; Sb has 3 or 6 Br at 2.52–2.63 Å; Br–Br contacts of 2.35 Å.
By those neighbours, the Rb polyhedra share corners and edges with one another and form sheets; no two Sb share an anion. All the bonds between cations and anions together form isolated groups and sheets.

A calculation below may use another cell or other axes, or relax the structure again.

## Core-level photoemission of Rb3Sb5Br28, polymorph S1

A core electron's binding energy is the cost of taking it out, and has two parts. The first is the depth of its level in the ground state, which follows the electrostatic potential at the atom. The second is the energy that the other electrons gain as they screen the hole. The second's change between crystals can outweigh the first's, so both are calculated. What the hole adds to the depth is E(hole) − E(ground) + the level in that supercell + the images' correction, or in a metal less the Fermi level in place of that correction. Softer PAW files move the zero of all levels, so a supercell's level differs from that in the crystal's own cell.

The depths come from the crystal's own cell, in r²SCAN at a cutoff of 500 eV, on the structure that r²SCAN+rVV10 relaxed. They are repeated in LAK, a meta-GGA of another design, for an error bar. A level includes exchange and correlation, and feels the potential over its own shell, so its shifts differ from shell to shell, and from those of the electrostatic potential at the core. The holes are made one at a time in supercells, in the same functional at 450 eV with the atoms held, and with softer PAW files for the atoms that only screen. They are made on sites that are picked to differ in depth and in neighbours, and each other site takes the screening of the one that is most like it in both.

Every energy with a hole holds a constant of that atom's PAW file, so the sums below aren't binding energies, and only their differences between crystals or sites have meaning. Each crystal's energies are counted from its own valence top, or from its Fermi level if it has no gap. A spectrometer counts from the Fermi level, whose place in a gap depends on the sample, so a measurement would shift all of one insulator's lines together, and their spacings are the safer test. Spin–orbit partners, multiplets and satellites aren't calculated.

Polymorph S1 has the space group P1 and 36 atoms in its cell.

For reference, RbSbBr6, SbBr3 and Br2 are relaxed in the same way and put through the same calculation. They made up the lowest mixture of competing phases at 0 K in the learned potential of the structure search. DFT may favour another mixture, so a sample that split could hold other phases, with other spectra.

### Rb3Sb5Br28, polymorph S1

Within 0.02 Å its space group is P1, and its cell of 36 atoms has these vectors in Å, which fix x, y and z: a₁ = (9.0806, 0.0127, -0.0245); a₂ = (4.3693, 12.0983, 0.0353); a₃ = (3.7205, 4.5782, 11.3544). Each atom's number in VASP's tables for this cell (a supercell has its own), its site and its fractional coordinates are:

```
  1 Br1   0.69487 0.15498 0.66298
  2 Br2   0.73209 0.63633 0.71384
  3 Br3   0.01040 0.15507 0.11413
  4 Br4   0.61819 0.38272 0.04449
  5 Br5   0.33786 0.35122 0.31863
  6 Br6   0.70168 0.12871 0.37031
  7 Br7   0.04646 0.36841 0.82960
  8 Br8   0.56304 0.87346 0.82571
  9 Br9   0.67454 0.84288 0.09175
 10 Br10  0.73130 0.39107 0.40889
 11 Br11  0.95716 0.85022 0.53956
 12 Br12  0.45779 0.63262 0.14666
 13 Br13  0.33284 0.65242 0.89170
 14 Br14  0.87899 0.88687 0.26124
 15 Br15  0.45394 0.47108 0.67216
 16 Br16  0.39963 0.11456 0.94071
 17 Br17  0.64163 0.69021 0.40540
 18 Br18  0.07070 0.54065 0.49861
 19 Br19  0.32508 0.84229 0.60849
 20 Br20  0.50901 0.95991 0.50437
 21 Br21  0.21310 0.37101 0.06189
 22 Br22  0.09663 0.12816 0.38562
 23 Br23  0.05254 0.61989 0.16530
 24 Br24  0.27591 0.87966 0.27899
 25 Br25  0.96451 0.87900 0.82263
 26 Br26  0.36740 0.19726 0.63221
 27 Br27  0.79970 0.12178 0.93193
 28 Br28  0.11103 0.19606 0.62762
 29 Rb1   0.49128 0.09787 0.19901
 30 Rb2   0.85345 0.59191 0.97430
 31 Rb3   0.17342 0.90578 0.00497
 32 Sb1   0.68083 0.99880 0.87677
 33 Sb2   0.87479 0.44795 0.67139
 34 Sb3   0.99141 0.00089 0.33127
 35 Sb4   0.33392 0.49992 0.10534
 36 Sb5   0.48205 0.54396 0.45018
```

| Site | Atoms in the cell | Neighbours (within 1.2 times either atom's nearest, as they are or scaled by covalent radii, with no atom but hydrogen between; a cation among anions lists only those) |
| --- | --- | --- |
| Br1 | 1 | 1 Sb at 2.59 Å; 1 Br at 2.95 Å |
| Br2 | 1 | 1 Sb at 2.54 Å; 1 Rb at 3.56 Å |
| Br3 | 1 | 1 Sb at 2.61 Å; 1 Rb at 3.73 Å |
| Br4 | 1 | 1 Sb at 2.60 Å; 2 Rb at 3.65–3.73 Å |
| Br5 | 1 | 1 Sb at 2.56 Å; 1 Rb at 3.87 Å |
| Br6 | 1 | 1 Sb at 2.62 Å; 1 Br at 2.88 Å; 1 Rb at 3.51 Å |
| Br7 | 1 | 1 Sb at 2.55 Å; 1 Rb at 3.76 Å |
| Br8 | 1 | 1 Sb at 2.58 Å; 2 Rb at 3.62–3.75 Å |
| Br9 | 1 | 1 Sb at 2.60 Å; 2 Rb at 3.78–3.82 Å |
| Br10 | 1 | 1 Sb at 2.54 Å |
| Br11 | 1 | 1 Sb at 2.52 Å |
| Br12 | 1 | 1 Sb at 2.63 Å; 2 Rb at 3.63–3.64 Å |
| Br13 | 1 | 1 Sb at 2.57 Å; 1 Rb at 3.81 Å |
| Br14 | 1 | 1 Sb at 2.59 Å; 2 Rb at 3.56–3.69 Å |
| Br15 | 1 | 1 Sb at 2.53 Å |
| Br16 | 1 | 1 Sb at 2.58 Å; 2 Rb at 3.54–3.60 Å |
| Br17 | 1 | 1 Sb at 2.53 Å |
| Br18 | 1 | 1 Sb at 2.52 Å |
| Br19 | 1 | 1 Br at 2.35 Å |
| Br20 | 1 | 1 Br at 2.35 Å; 1 Br at 2.88 Å; 1 Rb at 3.54 Å |
| Br21 | 1 | 1 Sb at 2.58 Å; 2 Rb at 3.59–3.60 Å |
| Br22 | 1 | 1 Sb at 2.55 Å; 1 Rb at 3.69 Å |
| Br23 | 1 | 1 Sb at 2.59 Å; 2 Rb at 3.62–3.71 Å |
| Br24 | 1 | 1 Sb at 2.59 Å; 2 Rb at 3.58–3.73 Å |
| Br25 | 1 | 1 Sb at 2.59 Å; 2 Rb at 3.59–3.68 Å |
| Br26 | 1 | 1 Br at 2.35 Å; 1 Br at 2.95 Å |
| Br27 | 1 | 1 Sb at 2.60 Å; 2 Rb at 3.64–3.71 Å |
| Br28 | 1 | 1 Br at 2.35 Å |
| Rb1 | 1 | 11 Br at 3.51–3.87 Å |
| Rb2 | 1 | 9 Br at 3.56–3.82 Å |
| Rb3 | 1 | 10 Br at 3.56–3.81 Å |
| Sb1 | 1 | 6 Br at 2.58–2.60 Å |
| Sb2 | 1 | 3 Br at 2.52–2.55 Å |
| Sb3 | 1 | 6 Br at 2.52–2.62 Å |
| Sb4 | 1 | 6 Br at 2.56–2.63 Å |
| Sb5 | 1 | 3 Br at 2.53–2.54 Å |

The ground state in r²SCAN, on a 3×2×2 mesh, where the highest filled level is at -0.3100 and the lowest empty one at 0.6218 eV. Its core levels, by atom, are:

```
       N       E                     dE             d eps       ncg     rms          rms(c)
DAV:  19    -0.575156171414E+03   -0.61353E-06   -0.15112E-05  1920   0.475E-02
   1 F= -.57515617E+03 E0= -.57515617E+03  d E =-.554746E-25

the core state eigenenergies are
   1-  1s -13387.3606  2s  -1752.8555  2p  -1549.8656  3s   -242.9698  3p   -177.6186
       3d    -69.0324
   2-  1s -13386.7389  2s  -1752.2458  2p  -1549.2541  3s   -242.3780  3p   -177.0273
       3d    -68.4432
   3-  1s -13386.8931  2s  -1752.3985  2p  -1549.4072  3s   -242.5271  3p   -177.1763
       3d    -68.5918
   4-  1s -13386.9566  2s  -1752.4605  2p  -1549.4694  3s   -242.5850  3p   -177.2340
       3d    -68.6493
   5-  1s -13386.9746  2s  -1752.4777  2p  -1549.4866  3s   -242.6033  3p   -177.2524
       3d    -68.6675
   6-  1s -13387.1339  2s  -1752.6368  2p  -1549.6458  3s   -242.7637  3p   -177.4129
       3d    -68.8280
   7-  1s -13386.9307  2s  -1752.4334  2p  -1549.4424  3s   -242.5576  3p   -177.2067
       3d    -68.6219
   8-  1s -13387.0388  2s  -1752.5433  2p  -1549.5520  3s   -242.6702  3p   -177.3193
       3d    -68.7347
   9-  1s -13387.1258  2s  -1752.6317  2p  -1549.6403  3s   -242.7618  3p   -177.4111
       3d    -68.8267
  10-  1s -13386.9041  2s  -1752.4039  2p  -1549.4133  3s   -242.5237  3p   -177.1726
       3d    -68.5874
  11-  1s -13386.7009  2s  -1752.2057  2p  -1549.2144  3s   -242.3354  3p   -176.9846
       3d    -68.4000
  12-  1s -13387.0811  2s  -1752.5880  2p  -1549.5965  3s   -242.7176  3p   -177.3669
       3d    -68.7826
  13-  1s -13387.0221  2s  -1752.5241  2p  -1549.5332  3s   -242.6491  3p   -177.2983
       3d    -68.7132
  14-  1s -13386.8482  2s  -1752.3578  2p  -1549.3659  3s   -242.4942  3p   -177.1437
       3d    -68.5598
  15-  1s -13386.8358  2s  -1752.3354  2p  -1549.3448  3s   -242.4541  3p   -177.1030
       3d    -68.5177
  16-  1s -13387.0612  2s  -1752.5680  2p  -1549.5765  3s   -242.6996  3p   -177.3488
       3d    -68.7646
  17-  1s -13386.8727  2s  -1752.3756  2p  -1549.3845  3s   -242.5024  3p   -177.1516
       3d    -68.5668
  18-  1s -13386.7941  2s  -1752.2974  2p  -1549.3063  3s   -242.4235  3p   -177.0726
       3d    -68.4879
  19-  1s -13387.3056  2s  -1752.7796  2p  -1549.7922  3s   -242.8658  3p   -177.5135
       3d    -68.9230
  20-  1s -13387.7079  2s  -1753.1674  2p  -1550.1818  3s   -243.2423  3p   -177.8897
       3d    -69.2967
  21-  1s -13387.0086  2s  -1752.5157  2p  -1549.5241  3s   -242.6470  3p   -177.2963
       3d    -68.7121
  22-  1s -13386.8214  2s  -1752.3247  2p  -1549.3336  3s   -242.4505  3p   -177.0996
       3d    -68.5148
  23-  1s -13386.9376  2s  -1752.4422  2p  -1549.4510  3s   -242.5687  3p   -177.2178
       3d    -68.6332
  24-  1s -13386.9406  2s  -1752.4471  2p  -1549.4556  3s   -242.5769  3p   -177.2262
       3d    -68.6419
  25-  1s -13387.0651  2s  -1752.5705  2p  -1549.5791  3s   -242.6992  3p   -177.3484
       3d    -68.7640
  26-  1s -13387.8434  2s  -1753.3026  2p  -1550.3171  3s   -243.3741  3p   -178.0213
       3d    -69.4282
  27-  1s -13387.0520  2s  -1752.5565  2p  -1549.5653  3s   -242.6830  3p   -177.3321
       3d    -68.7475
  28-  1s -13387.7127  2s  -1753.1844  2p  -1550.1973  3s   -243.2676  3p   -177.9151
       3d    -69.3243
  29-  1s -15108.1077  2s  -2030.1730  2p  -1803.8626  3s   -304.0322  3p   -230.1669
       3d   -107.5875
  30-  1s -15108.3809  2s  -2030.4441  2p  -1804.1340  3s   -304.2982  3p   -230.4328
       3d   -107.8534
  31-  1s -15108.2276  2s  -2030.2917  2p  -1803.9815  3s   -304.1483  3p   -230.2830
       3d   -107.7036
  32-  1s -30416.4051  2s  -4651.7507  2p  -4182.0752  3s   -920.6605  3p   -766.3497
       3d   -530.9973  4s   -153.6865  4p   -105.9239
  33-  1s -30415.3168  2s  -4650.7286  2p  -4181.0521  3s   -919.6191  3p   -765.3086
       3d   -529.9605  4s   -152.6212  4p   -104.8657
  34-  1s -30416.2070  2s  -4651.5514  2p  -4181.8758  3s   -920.4627  3p   -766.1519
       3d   -530.7993  4s   -153.4909  4p   -105.7283
  35-  1s -30416.3393  2s  -4651.6836  2p  -4182.0082  3s   -920.5929  3p   -766.2821
       3d   -530.9297  4s   -153.6178  4p   -105.8550
  36-  1s -30415.3035  2s  -4650.7176  2p  -4181.0410  3s   -919.6087  3p   -765.2981
       3d   -529.9501  4s   -152.6112  4p   -104.8558
```

The ground state in LAK, on a 3×2×2 mesh, where the highest filled level is at -0.2748 and the lowest empty one at 0.8707 eV. Its core levels, by atom, are:

```
       N       E                     dE             d eps       ncg     rms          rms(c)
DAV:  52     0.659716191620E+03   -0.44487E-05   -0.40431E-05  2264   0.557E-02
   1 F= 0.65971619E+03 E0= 0.65971619E+03  d E =-.140985E-31

the core state eigenenergies are
   1-  1s -13402.3133  2s  -1760.5598  2p  -1558.4062  3s   -246.6507  3p   -181.0170
       3d    -71.7346
   2-  1s -13401.7551  2s  -1760.0072  2p  -1557.8529  3s   -246.1052  3p   -180.4713
       3d    -71.1897
   3-  1s -13401.8762  2s  -1760.1296  2p  -1557.9752  3s   -246.2287  3p   -180.5950
       3d    -71.3134
   4-  1s -13402.0196  2s  -1760.2684  2p  -1558.1146  3s   -246.3581  3p   -180.7239
       3d    -71.4414
   5-  1s -13402.0041  2s  -1760.2543  2p  -1558.1002  3s   -246.3489  3p   -180.7150
       3d    -71.4328
   6-  1s -13402.0670  2s  -1760.3207  2p  -1558.1661  3s   -246.4226  3p   -180.7891
       3d    -71.5079
   7-  1s -13401.9486  2s  -1760.1969  2p  -1558.0431  3s   -246.2873  3p   -180.6532
       3d    -71.3709
   8-  1s -13402.0786  2s  -1760.3294  2p  -1558.1754  3s   -246.4240  3p   -180.7901
       3d    -71.5079
   9-  1s -13402.1324  2s  -1760.3861  2p  -1558.2316  3s   -246.4863  3p   -180.8526
       3d    -71.5711
  10-  1s -13401.9024  2s  -1760.1486  2p  -1557.9951  3s   -246.2362  3p   -180.6021
       3d    -71.3196
  11-  1s -13401.7136  2s  -1759.9659  2p  -1557.8115  3s   -246.0651  3p   -180.4314
       3d    -71.1495
  12-  1s -13402.1265  2s  -1760.3795  2p  -1558.2252  3s   -246.4764  3p   -180.8424
       3d    -71.5607
  13-  1s -13402.0371  2s  -1760.2871  2p  -1558.1331  3s   -246.3826  3p   -180.7488
       3d    -71.4667
  14-  1s -13401.8621  2s  -1760.1187  2p  -1557.9638  3s   -246.2239  3p   -180.5902
       3d    -71.3091
  15-  1s -13401.8507  2s  -1760.0962  2p  -1557.9428  3s   -246.1820  3p   -180.5478
       3d    -71.2651
  16-  1s -13402.0992  2s  -1760.3522  2p  -1558.1978  3s   -246.4513  3p   -180.8174
       3d    -71.5356
  17-  1s -13401.8569  2s  -1760.1073  2p  -1557.9532  3s   -246.2038  3p   -180.5700
       3d    -71.2883
  18-  1s -13401.8120  2s  -1760.0613  2p  -1557.9073  3s   -246.1543  3p   -180.5202
       3d    -71.2381
  19-  1s -13402.2767  2s  -1760.5032  2p  -1558.3519  3s   -246.5663  3p   -180.9318
       3d    -71.6444
  20-  1s -13402.6399  2s  -1760.8583  2p  -1558.7075  3s   -246.9195  3p   -181.2851
       3d    -71.9960
  21-  1s -13402.0642  2s  -1760.3163  2p  -1558.1620  3s   -246.4130  3p   -180.7791
       3d    -71.4971
  22-  1s -13401.8396  2s  -1760.0894  2p  -1557.9354  3s   -246.1832  3p   -180.5493
       3d    -71.2670
  23-  1s -13401.9945  2s  -1760.2441  2p  -1558.0902  3s   -246.3361  3p   -180.7020
       3d    -71.4197
  24-  1s -13401.9757  2s  -1760.2286  2p  -1558.0743  3s   -246.3260  3p   -180.6921
       3d    -71.4103
  25-  1s -13402.1029  2s  -1760.3543  2p  -1558.2001  3s   -246.4499  3p   -180.8160
       3d    -71.5339
  26-  1s -13402.8023  2s  -1761.0205  2p  -1558.8699  3s   -247.0788  3p   -181.4444
       3d    -72.1553
  27-  1s -13402.0948  2s  -1760.3452  2p  -1558.1912  3s   -246.4386  3p   -180.8045
       3d    -71.5223
  28-  1s -13402.7208  2s  -1760.9447  2p  -1558.7936  3s   -247.0043  3p   -181.3695
       3d    -72.0816
  29-  1s -15124.0082  2s  -2038.4486  2p  -1813.0233  3s   -307.8881  3p   -233.7834
       3d   -110.6443
  30-  1s -15124.2754  2s  -2038.7121  2p  -1813.2873  3s   -308.1438  3p   -234.0390
       3d   -110.8998
  31-  1s -15124.1362  2s  -2038.5743  2p  -1813.1493  3s   -308.0091  3p   -233.9043
       3d   -110.7652
  32-  1s -30439.0677  2s  -4664.2023  2p  -4195.6544  3s   -925.4293  3p   -771.2405
       3d   -536.4272  4s   -155.8567  4p   -107.9854
  33-  1s -30437.9619  2s  -4663.1722  2p  -4194.6243  3s   -924.3769  3p   -770.1881
       3d   -535.3781  4s   -154.7639  4p   -106.9117
  34-  1s -30438.8568  2s  -4663.9900  2p  -4195.4420  3s   -925.2182  3p   -771.0294
       3d   -536.2160  4s   -155.6481  4p   -107.7766
  35-  1s -30439.0150  2s  -4664.1480  2p  -4195.6002  3s   -925.3740  3p   -771.1851
       3d   -536.3720  4s   -155.7995  4p   -107.9279
  36-  1s -30437.9337  2s  -4663.1462  2p  -4194.5981  3s   -924.3516  3p   -770.1628
       3d   -535.3528  4s   -154.7394  4p   -106.8874
```

A level's depth is the highest filled level less its own energy:

| Site | Shell | Depth in r²SCAN (eV) | Depth in LAK (eV) |
| --- | --- | --- | --- |
| Br1 | 3d | 68.722 | 71.460 |
| Br2 | 3d | 68.133 | 70.915 |
| Br3 | 3d | 68.282 | 71.039 |
| Br4 | 3d | 68.339 | 71.167 |
| Br5 | 3d | 68.358 | 71.158 |
| Br6 | 3d | 68.518 | 71.233 |
| Br7 | 3d | 68.312 | 71.096 |
| Br8 | 3d | 68.425 | 71.233 |
| Br9 | 3d | 68.517 | 71.296 |
| Br10 | 3d | 68.277 | 71.045 |
| Br11 | 3d | 68.090 | 70.875 |
| Br12 | 3d | 68.473 | 71.286 |
| Br13 | 3d | 68.403 | 71.192 |
| Br14 | 3d | 68.250 | 71.034 |
| Br15 | 3d | 68.208 | 70.990 |
| Br16 | 3d | 68.455 | 71.261 |
| Br17 | 3d | 68.257 | 71.014 |
| Br18 | 3d | 68.178 | 70.963 |
| Br19 | 3d | 68.613 | 71.370 |
| Br20 | 3d | 68.987 | 71.721 |
| Br21 | 3d | 68.402 | 71.222 |
| Br22 | 3d | 68.205 | 70.992 |
| Br23 | 3d | 68.323 | 71.145 |
| Br24 | 3d | 68.332 | 71.136 |
| Br25 | 3d | 68.454 | 71.259 |
| Br26 | 3d | 69.118 | 71.880 |
| Br27 | 3d | 68.438 | 71.248 |
| Br28 | 3d | 69.014 | 71.807 |
| Rb1 | 3d | 107.278 | 110.370 |
| Rb2 | 3d | 107.543 | 110.625 |
| Rb3 | 3d | 107.394 | 110.490 |
| Sb1 | 3d | 530.687 | 536.152 |
| Sb2 | 3d | 529.651 | 535.103 |
| Sb3 | 3d | 530.489 | 535.941 |
| Sb4 | 3d | 530.620 | 536.097 |
| Sb5 | 3d | 529.640 | 535.078 |

Its holes are made in a supercell of 72 atoms, in which a hole's images lie at least 13.0 Å away. The electron leaves the cell, whose charge a uniform background cancels.

The charge's images are screened by the electrons' permittivity, which r²SCAN gives, for independent particles and at zero frequency, as:

```
  frequency dependent      REAL DIELECTRIC FUNCTION (independent particle, no local field effects) density-density
     E(ev)        X           Y           Z
  ------------------------------------------------
    0.000000    5.221427    4.619011    5.127299
```

Only the diagonal is shown and used.

With it, Ewald's sum for a point charge in this supercell gives 0.299 eV, which the images have taken off the hole's energy and is added back.

A hole in Br1's 3d shell, on a 2×2×2 mesh. The settings with the hole are below, and then the last cycles without it and with it.

```
ENCUT = 450
LREAL = Auto
NBANDS = 253
ISMEAR = 0
SIGMA = 0.03
METAGGA = R2SCAN
ICORELEVEL = 2
CLNT = 1
CLN = 3
CLL = 2
CLZ = 1
NELECT = 484.0

       N       E                     dE             d eps       ncg     rms          rms(c)
DAV:   6    -0.113627494994E+04    0.25119E-03   -0.20970E-03  3920   0.671E-02    0.105E-01
DAV:   7    -0.113627495947E+04   -0.95337E-05   -0.22846E-04  2808   0.303E-02
   1 F= -.11362750E+04 E0= -.11362750E+04  d E =-.139194E-20
the core state eigenenergies are
   1-  1s -13387.4816  2s  -1752.9766  2p  -1549.9866  3s   -243.0907  3p   -177.7396
       3d    -69.1534

       N       E                     dE             d eps       ncg     rms          rms(c)
DAV:  15    -0.120207295956E+04    0.94369E-04   -0.11163E-03  5096   0.834E-02    0.749E-02
DAV:  16    -0.120207294167E+04    0.17892E-04   -0.40046E-04  3856   0.369E-02
   1 F= -.12020729E+04 E0= -.12020729E+04  d E =-.141119E-10
```

VASP's list of core levels for the supercell without the hole has it at -69.1534 eV. So the hole adds (-1202.073) − (-1136.275) + (-69.153) + 0.299 = -134.653 eV to the level's depth.

A hole in Br3's 3d shell, on a 2×2×2 mesh. The settings with the hole are below, and then the last cycles without it and with it.

```
ENCUT = 450
LREAL = Auto
NBANDS = 253
ISMEAR = 0
SIGMA = 0.03
METAGGA = R2SCAN
ICORELEVEL = 2
CLNT = 1
CLN = 3
CLL = 2
CLZ = 1
NELECT = 484.0

       N       E                     dE             d eps       ncg     rms          rms(c)
DAV:   6    -0.113627578175E+04    0.25507E-03   -0.21413E-03  3968   0.677E-02    0.105E-01
DAV:   7    -0.113627579220E+04   -0.10454E-04   -0.23328E-04  2816   0.305E-02
   1 F= -.11362758E+04 E0= -.11362758E+04  d E =-.763231E-21
the core state eigenenergies are
   1-  1s -13387.0235  2s  -1752.5287  2p  -1549.5374  3s   -242.6567  3p   -177.3059
       3d    -68.7214

       N       E                     dE             d eps       ncg     rms          rms(c)
DAV:  14    -0.120239812268E+04    0.12185E-04   -0.27834E-03  4288   0.964E-02    0.112E-01
DAV:  15    -0.120239805345E+04    0.69233E-04   -0.28570E-04  3248   0.299E-02
   1 F= -.12023981E+04 E0= -.12023981E+04  d E =-.308971E-13
```

VASP's list of core levels for the supercell without the hole has it at -68.7214 eV. So the hole adds (-1202.398) − (-1136.276) + (-68.721) + 0.299 = -134.545 eV to the level's depth.

A hole in Br6's 3d shell, on a 2×2×2 mesh. The settings with the hole are below, and then the last cycles without it and with it.

```
ENCUT = 450
LREAL = Auto
NBANDS = 253
ISMEAR = 0
SIGMA = 0.03
METAGGA = R2SCAN
ICORELEVEL = 2
CLNT = 1
CLN = 3
CLL = 2
CLZ = 1
NELECT = 484.0

       N       E                     dE             d eps       ncg     rms          rms(c)
DAV:   6    -0.113627561039E+04    0.25530E-03   -0.21203E-03  3920   0.673E-02    0.106E-01
DAV:   7    -0.113627562048E+04   -0.10092E-04   -0.23017E-04  2816   0.304E-02
   1 F= -.11362756E+04 E0= -.11362756E+04  d E =-.652962E-21
the core state eigenenergies are
   1-  1s -13387.2592  2s  -1752.7621  2p  -1549.7711  3s   -242.8888  3p   -177.5380
       3d    -68.9531

       N       E                     dE             d eps       ncg     rms          rms(c)
DAV:  16    -0.120222772540E+04   -0.53285E-05   -0.77879E-04  4064   0.457E-02    0.594E-02
DAV:  17    -0.120222771671E+04    0.86846E-05   -0.71308E-05  2240   0.183E-02
   1 F= -.12022277E+04 E0= -.12022277E+04  d E =-.685866E-12
```

VASP's list of core levels for the supercell without the hole has it at -68.9531 eV. So the hole adds (-1202.228) − (-1136.276) + (-68.953) + 0.299 = -134.606 eV to the level's depth.

A hole in Br11's 3d shell, on a 2×2×2 mesh. The settings with the hole are below, and then the last cycles without it and with it.

```
ENCUT = 450
LREAL = Auto
NBANDS = 253
ISMEAR = 0
SIGMA = 0.03
METAGGA = R2SCAN
ICORELEVEL = 2
CLNT = 1
CLN = 3
CLL = 2
CLZ = 1
NELECT = 484.0

       N       E                     dE             d eps       ncg     rms          rms(c)
DAV:   6    -0.113627461301E+04    0.26519E-03   -0.21936E-03  3920   0.683E-02    0.106E-01
DAV:   7    -0.113627462427E+04   -0.11254E-04   -0.23809E-04  2832   0.307E-02
   1 F= -.11362746E+04 E0= -.11362746E+04  d E =-.139135E-20
the core state eigenenergies are
   1-  1s -13386.8262  2s  -1752.3309  2p  -1549.3396  3s   -242.4600  3p   -177.1092
       3d    -68.5246

       N       E                     dE             d eps       ncg     rms          rms(c)
DAV:  15    -0.120242815563E+04   -0.75455E-04   -0.19842E-03  4824   0.770E-02    0.573E-02
DAV:  16    -0.120242815142E+04    0.42034E-05   -0.15901E-04  2552   0.243E-02
   1 F= -.12024282E+04 E0= -.12024282E+04  d E =-.128272E-22
```

VASP's list of core levels for the supercell without the hole has it at -68.5246 eV. So the hole adds (-1202.428) − (-1136.275) + (-68.525) + 0.299 = -134.379 eV to the level's depth.

A hole in Br19's 3d shell, on a 2×2×2 mesh. The settings with the hole are below, and then the last cycles without it and with it.

```
ENCUT = 450
LREAL = Auto
NBANDS = 253
ISMEAR = 0
SIGMA = 0.03
METAGGA = R2SCAN
ICORELEVEL = 2
CLNT = 1
CLN = 3
CLL = 2
CLZ = 1
NELECT = 484.0

       N       E                     dE             d eps       ncg     rms          rms(c)
DAV:   6    -0.113627504435E+04    0.24704E-03   -0.20891E-03  3920   0.671E-02    0.105E-01
DAV:   7    -0.113627505402E+04   -0.96665E-05   -0.22827E-04  2800   0.303E-02
   1 F= -.11362751E+04 E0= -.11362751E+04  d E =-.358295E-21
the core state eigenenergies are
   1-  1s -13387.4403  2s  -1752.9139  2p  -1549.9266  3s   -242.9991  3p   -177.6468
       3d    -69.0563

       N       E                     dE             d eps       ncg     rms          rms(c)
DAV:  15    -0.120209411728E+04   -0.88288E-04   -0.21508E-03  4224   0.758E-02    0.734E-02
DAV:  16    -0.120209411358E+04    0.37040E-05   -0.95928E-05  2368   0.182E-02
   1 F= -.12020941E+04 E0= -.12020941E+04  d E =-.372994E-13
```

VASP's list of core levels for the supercell without the hole has it at -69.0563 eV. So the hole adds (-1202.094) − (-1136.275) + (-69.056) + 0.299 = -134.577 eV to the level's depth.

A hole in Br20's 3d shell, on a 2×2×2 mesh. The settings with the hole are below, and then the last cycles without it and with it.

```
ENCUT = 450
LREAL = Auto
NBANDS = 253
ISMEAR = 0
SIGMA = 0.03
METAGGA = R2SCAN
ICORELEVEL = 2
CLNT = 1
CLN = 3
CLL = 2
CLZ = 1
NELECT = 484.0

       N       E                     dE             d eps       ncg     rms          rms(c)
DAV:   6    -0.113627622587E+04    0.26451E-03   -0.21972E-03  3920   0.687E-02    0.107E-01
DAV:   7    -0.113627623677E+04   -0.10902E-04   -0.24245E-04  2840   0.309E-02
   1 F= -.11362762E+04 E0= -.11362762E+04  d E =-.682381E-21
the core state eigenenergies are
   1-  1s -13387.8376  2s  -1753.2970  2p  -1550.3113  3s   -243.3716  3p   -178.0189
       3d    -69.4260

       N       E                     dE             d eps       ncg     rms          rms(c)
DAV:  17    -0.120152152432E+04    0.83072E-04   -0.25735E-04  3200   0.538E-02    0.539E-02
DAV:  18    -0.120152149353E+04    0.30787E-04   -0.26020E-04  3104   0.353E-02
   1 F= -.12015215E+04 E0= -.12015215E+04  d E =-.337969E-06
```

VASP's list of core levels for the supercell without the hole has it at -69.4260 eV. So the hole adds (-1201.521) − (-1136.276) + (-69.426) + 0.299 = -134.373 eV to the level's depth.

A hole in Br21's 3d shell, on a 2×2×2 mesh. The settings with the hole are below, and then the last cycles without it and with it.

```
ENCUT = 450
LREAL = Auto
NBANDS = 253
ISMEAR = 0
SIGMA = 0.03
METAGGA = R2SCAN
ICORELEVEL = 2
CLNT = 1
CLN = 3
CLL = 2
CLZ = 1
NELECT = 484.0

       N       E                     dE             d eps       ncg     rms          rms(c)
DAV:   6    -0.113627486326E+04    0.25626E-03   -0.21414E-03  3920   0.677E-02    0.106E-01
DAV:   7    -0.113627487376E+04   -0.10494E-04   -0.23230E-04  2816   0.305E-02
   1 F= -.11362749E+04 E0= -.11362749E+04  d E =-.499093E-11
the core state eigenenergies are
   1-  1s -13387.1341  2s  -1752.6407  2p  -1549.6492  3s   -242.7710  3p   -177.4203
       3d    -68.8360

       N       E                     dE             d eps       ncg     rms          rms(c)
DAV:  14    -0.120206844046E+04   -0.73054E-04   -0.61504E-03  4288   0.142E-01    0.136E-01
DAV:  15    -0.120206848353E+04   -0.43073E-04   -0.54316E-04  4112   0.446E-02
   1 F= -.12020685E+04 E0= -.12020685E+04  d E =-.314016E-09
```

VASP's list of core levels for the supercell without the hole has it at -68.8360 eV. So the hole adds (-1202.068) − (-1136.275) + (-68.836) + 0.299 = -134.331 eV to the level's depth.

A hole in Br26's 3d shell, on a 2×2×2 mesh. The hole pulls an empty level down to the valence top or below it, and the gap, which is negative if an empty level of one spin lies under a filled one of the other, goes from 0.89 to 0.06 eV. Electrons flow into that level, and the charge may spread. The settings with the hole are below, and then the last cycles without it and with it.

```
ENCUT = 450
LREAL = Auto
NBANDS = 253
ISMEAR = 0
SIGMA = 0.03
METAGGA = R2SCAN
ICORELEVEL = 2
CLNT = 1
CLN = 3
CLL = 2
CLZ = 1
NELECT = 484.0

       N       E                     dE             d eps       ncg     rms          rms(c)
DAV:   6    -0.113627639025E+04    0.25143E-03   -0.20817E-03  3920   0.670E-02    0.105E-01
DAV:   7    -0.113627639929E+04   -0.90452E-05   -0.22775E-04  2800   0.303E-02
   1 F= -.11362764E+04 E0= -.11362764E+04  d E =-.430607E-11
the core state eigenenergies are
   1-  1s -13387.9717  2s  -1753.4311  2p  -1550.4456  3s   -243.5030  3p   -178.1502
       3d    -69.5571

       N       E                     dE             d eps       ncg     rms          rms(c)
DAV:  46    -0.120141746830E+04    0.94131E-04   -0.35050E-05  2304   0.107E-02    0.134E-01
DAV:  47    -0.120141747832E+04   -0.10013E-04   -0.57482E-06  2240   0.430E-03
   1 F= -.12014175E+04 E0= -.12014151E+04  d E =-.466511E-02
```

VASP's list of core levels for the supercell without the hole has it at -69.5571 eV. So the hole adds (-1201.415) − (-1136.276) + (-69.557) + 0.299 = -134.397 eV to the level's depth.

A hole in Rb1's 3d shell, on a 2×2×2 mesh. The settings with the hole are below, and then the last cycles without it and with it.

```
ENCUT = 450
LREAL = Auto
NBANDS = 254
ISMEAR = 0
SIGMA = 0.03
NELECT = 486.0
METAGGA = R2SCAN
ICORELEVEL = 2
CLNT = 2
CLN = 3
CLL = 2
CLZ = 1

       N       E                     dE             d eps       ncg     rms          rms(c)
DAV:   8    -0.113854336789E+04    0.19136E-03   -0.10070E-03  4688   0.571E-02    0.651E-02
DAV:   9    -0.113854332924E+04    0.38653E-04   -0.32519E-04  3520   0.407E-02
   1 F= -.11385433E+04 E0= -.11385433E+04  d E =-.668446E-16
the core state eigenenergies are
  57-  1s -15108.1775  2s  -2030.2413  2p  -1803.9311  3s   -304.0981  3p   -230.2327
       3d   -107.6532

       N       E                     dE             d eps       ncg     rms          rms(c)
DAV:  15    -0.124111494846E+04    0.12108E-03   -0.16714E-03  4440   0.754E-02    0.324E-01
DAV:  16    -0.124111488196E+04    0.66499E-04   -0.14947E-04  2376   0.252E-02
   1 F= -.12411149E+04 E0= -.12411149E+04  d E =-.624773E-21
```

VASP's list of core levels for the supercell without the hole has it at -107.6532 eV. So the hole adds (-1241.115) − (-1138.543) + (-107.653) + 0.299 = -209.926 eV to the level's depth.

A hole in Rb2's 3d shell, on a 2×2×2 mesh. The settings with the hole are below, and then the last cycles without it and with it.

```
ENCUT = 450
LREAL = Auto
NBANDS = 254
ISMEAR = 0
SIGMA = 0.03
NELECT = 486.0
METAGGA = R2SCAN
ICORELEVEL = 2
CLNT = 2
CLN = 3
CLL = 2
CLZ = 1

       N       E                     dE             d eps       ncg     rms          rms(c)
DAV:   8    -0.113853902199E+04    0.97974E-04   -0.64177E-04  4280   0.454E-02    0.480E-02
DAV:   9    -0.113853898668E+04    0.35319E-04   -0.18050E-04  2624   0.349E-02
   1 F= -.11385390E+04 E0= -.11385390E+04  d E =-.152983E-11
the core state eigenenergies are
  57-  1s -15108.4498  2s  -2030.5113  2p  -1804.2015  3s   -304.3628  3p   -230.4973
       3d   -107.9177

       N       E                     dE             d eps       ncg     rms          rms(c)
DAV:  17    -0.124073273121E+04    0.13722E-03   -0.45768E-04  4152   0.554E-02    0.136E-01
DAV:  18    -0.124073267192E+04    0.59291E-04   -0.25516E-04  3080   0.306E-02
   1 F= -.12407327E+04 E0= -.12407327E+04  d E =-.253952E-26
```

VASP's list of core levels for the supercell without the hole has it at -107.9177 eV. So the hole adds (-1240.733) − (-1138.539) + (-107.918) + 0.299 = -209.813 eV to the level's depth.

A hole in Rb3's 3d shell, on a 2×2×2 mesh. The settings with the hole are below, and then the last cycles without it and with it.

```
ENCUT = 450
LREAL = Auto
NBANDS = 254
ISMEAR = 0
SIGMA = 0.03
NELECT = 486.0
METAGGA = R2SCAN
ICORELEVEL = 2
CLNT = 2
CLN = 3
CLL = 2
CLZ = 1

       N       E                     dE             d eps       ncg     rms          rms(c)
DAV:   8    -0.113854089344E+04    0.12492E-03   -0.73109E-04  4464   0.492E-02    0.687E-02
DAV:   9    -0.113854085520E+04    0.38238E-04   -0.29988E-04  3384   0.381E-02
   1 F= -.11385409E+04 E0= -.11385409E+04  d E =-.284384E-15
the core state eigenenergies are
  57-  1s -15108.2965  2s  -2030.3591  2p  -1804.0491  3s   -304.2131  3p   -230.3477
       3d   -107.7681

       N       E                     dE             d eps       ncg     rms          rms(c)
DAV:  15    -0.124094516090E+04    0.36310E-04   -0.15191E-03  4464   0.738E-02    0.118E-01
DAV:  16    -0.124094516205E+04   -0.11540E-05   -0.42309E-04  3632   0.360E-02
   1 F= -.12409452E+04 E0= -.12409452E+04  d E =-.498808E-12
```

VASP's list of core levels for the supercell without the hole has it at -107.7681 eV. So the hole adds (-1240.945) − (-1138.541) + (-107.768) + 0.299 = -209.874 eV to the level's depth.

A hole in Sb1's 3d shell, on a 2×2×2 mesh. The hole pulls an empty level down to the valence top or below it, and the gap, which is negative if an empty level of one spin lies under a filled one of the other, goes from 0.90 to 0.06 eV. Electrons flow into that level, and the charge may spread. The settings with the hole are below, and then the last cycles without it and with it.

```
ENCUT = 450
LREAL = Auto
NBANDS = 258
ISMEAR = 0
SIGMA = 0.03
NELECT = 494.0
METAGGA = R2SCAN
ICORELEVEL = 2
CLNT = 3
CLN = 3
CLL = 2
CLZ = 1

       N       E                     dE             d eps       ncg     rms          rms(c)
DAV:   6    -0.113627312990E+04    0.69287E-03   -0.33545E-03  5936   0.159E-01    0.110E-01
DAV:   7    -0.113627316771E+04   -0.37805E-04   -0.46135E-04  3608   0.443E-02
   1 F= -.11362732E+04 E0= -.11362732E+04  d E =-.426247E-11
the core state eigenenergies are
  63-  1s -30416.5486  2s  -4651.8949  2p  -4182.2193  3s   -920.8070  3p   -766.4962
       3d   -531.1435  4s   -153.8364  4p   -106.0741

       N       E                     dE             d eps       ncg     rms          rms(c)
DAV:  17    -0.141273344421E+04    0.36922E-04   -0.24042E-03  4512   0.835E-02    0.112E-01
DAV:  18    -0.141273341708E+04    0.27137E-04   -0.23125E-04  2784   0.364E-02
   1 F= -.14127334E+04 E0= -.14127304E+04  d E =-.609952E-02
```

VASP's list of core levels for the supercell without the hole has it at -531.1435 eV. So the hole adds (-1412.730) − (-1136.273) + (-531.144) + 0.299 = -807.302 eV to the level's depth.

A hole in Sb3's 3d shell, on a 2×2×2 mesh. The settings with the hole are below, and then the last cycles without it and with it.

```
ENCUT = 450
LREAL = Auto
NBANDS = 258
ISMEAR = 0
SIGMA = 0.03
NELECT = 494.0
METAGGA = R2SCAN
ICORELEVEL = 2
CLNT = 3
CLN = 3
CLL = 2
CLZ = 1

       N       E                     dE             d eps       ncg     rms          rms(c)
DAV:   6    -0.113627383422E+04    0.75001E-03   -0.34260E-03  5816   0.163E-01    0.119E-01
DAV:   7    -0.113627386844E+04   -0.34224E-04   -0.51234E-04  3720   0.500E-02
   1 F= -.11362739E+04 E0= -.11362739E+04  d E =-.299125E-14
the core state eigenenergies are
  63-  1s -30416.3515  2s  -4651.6969  2p  -4182.0211  3s   -920.6104  3p   -766.2996
       3d   -530.9468  4s   -153.6422  4p   -105.8799

       N       E                     dE             d eps       ncg     rms          rms(c)
DAV:  15    -0.141286404373E+04    0.21592E-03   -0.65881E-04  4880   0.896E-02    0.623E-02
DAV:  16    -0.141286398442E+04    0.59302E-04   -0.65939E-04  4864   0.618E-02
   1 F= -.14128640E+04 E0= -.14128640E+04  d E =-.270451E-05
```

VASP's list of core levels for the supercell without the hole has it at -530.9468 eV. So the hole adds (-1412.864) − (-1136.274) + (-530.947) + 0.299 = -807.238 eV to the level's depth.

A hole in Sb5's 3d shell, on a 2×2×2 mesh. The settings with the hole are below, and then the last cycles without it and with it.

```
ENCUT = 450
LREAL = Auto
NBANDS = 258
ISMEAR = 0
SIGMA = 0.03
NELECT = 494.0
METAGGA = R2SCAN
ICORELEVEL = 2
CLNT = 3
CLN = 3
CLL = 2
CLZ = 1

       N       E                     dE             d eps       ncg     rms          rms(c)
DAV:   6    -0.113630161628E+04    0.97605E-03   -0.45804E-03  6128   0.148E-01    0.127E-01
DAV:   7    -0.113630165400E+04   -0.37722E-04   -0.66689E-04  4144   0.533E-02
   1 F= -.11363017E+04 E0= -.11363017E+04  d E =-.335367E-19
the core state eigenenergies are
  63-  1s -30415.4533  2s  -4650.8679  2p  -4181.1912  3s   -919.7604  3p   -765.4498
       3d   -530.1016  4s   -152.7649  4p   -105.0097

       N       E                     dE             d eps       ncg     rms          rms(c)
DAV:  17    -0.141325897447E+04   -0.14952E-03   -0.16193E-03  4832   0.682E-02    0.490E-02
DAV:  18    -0.141325895610E+04    0.18374E-04   -0.60676E-05  2176   0.356E-02
   1 F= -.14132590E+04 E0= -.14132590E+04  d E =-.280737E-26
```

VASP's list of core levels for the supercell without the hole has it at -530.1016 eV. So the hole adds (-1413.259) − (-1136.302) + (-530.102) + 0.299 = -806.760 eV to the level's depth.

| Site | Depth (eV) | Hole taken from | What it adds (eV) | Sum (eV) |
| --- | --- | --- | --- | --- |
| Br1 | 68.722 | Br1 | -134.653 | -65.930 |
| Br2 | 68.133 | Br3 | -134.545 | -66.412 |
| Br3 | 68.282 | Br3 | -134.545 | -66.263 |
| Br4 | 68.339 | Br21 | -134.331 | -65.992 |
| Br5 | 68.358 | Br3 | -134.545 | -66.187 |
| Br6 | 68.518 | Br6 | -134.606 | -66.088 |
| Br7 | 68.312 | Br3 | -134.545 | -66.233 |
| Br8 | 68.425 | Br21 | -134.331 | -65.906 |
| Br9 | 68.517 | Br21 | -134.331 | -65.814 |
| Br10 | 68.277 | Br11 | -134.379 | -66.102 |
| Br11 | 68.090 | Br11 | -134.379 | -66.289 |
| Br12 | 68.473 | Br21 | -134.331 | -65.858 |
| Br13 | 68.403 | Br3 | -134.545 | -66.142 |
| Br14 | 68.250 | Br21 | -134.331 | -66.081 |
| Br15 | 68.208 | Br11 | -134.379 | -66.172 |
| Br16 | 68.455 | Br21 | -134.331 | -65.876 |
| Br17 | 68.257 | Br11 | -134.379 | -66.123 |
| Br18 | 68.178 | Br11 | -134.379 | -66.201 |
| Br19 | 68.613 | Br19 | -134.577 | -65.964 |
| Br20 | 68.987 | Br20 | -134.373 | -65.386 |
| Br21 | 68.402 | Br21 | -134.331 | -65.929 |
| Br22 | 68.205 | Br3 | -134.545 | -66.340 |
| Br23 | 68.323 | Br21 | -134.331 | -66.008 |
| Br24 | 68.332 | Br21 | -134.331 | -65.999 |
| Br25 | 68.454 | Br21 | -134.331 | -65.877 |
| Br26 | 69.118 | Br26 | -134.397 | -65.279 |
| Br27 | 68.438 | Br21 | -134.331 | -65.893 |
| Br28 | 69.014 | Br26 | -134.397 | -65.383 |
| Rb1 | 107.278 | Rb1 | -209.926 | -102.649 |
| Rb2 | 107.543 | Rb2 | -209.813 | -102.269 |
| Rb3 | 107.394 | Rb3 | -209.874 | -102.480 |
| Sb1 | 530.687 | Sb1 | -807.302 | -276.615 |
| Sb2 | 529.651 | Sb5 | -806.760 | -277.110 |
| Sb3 | 530.489 | Sb3 | -807.238 | -276.749 |
| Sb4 | 530.620 | Sb1 | -807.302 | -276.682 |
| Sb5 | 529.640 | Sb5 | -806.760 | -277.120 |

### RbSbBr6, a competing phase

Within 0.02 Å its space group is C2/c, and its cell of 16 atoms has these vectors in Å, which fix x, y and z: a₁ = (0.0000, -6.6171, 0.0000); a₂ = (-6.3184, 3.3086, -0.0296); a₃ = (2.2538, 0.0000, -12.3885). Each atom's number in VASP's tables for this cell (a supercell has its own), its site and its fractional coordinates are:

```
  1 Br1   0.53209 0.85142 0.11225
  2 Br1   0.46791 0.14858 0.88775
  3 Br1   0.68067 0.14858 0.38775
  4 Br1   0.31933 0.85142 0.61225
  5 Br2   0.62005 0.40841 0.17178
  6 Br2   0.37995 0.59159 0.82822
  7 Br2   0.21164 0.59159 0.32822
  8 Br2   0.78836 0.40841 0.67178
  9 Br3   0.21543 0.29132 0.53551
 10 Br3   0.78457 0.70868 0.46449
 11 Br3   0.92410 0.70868 0.96449
 12 Br3   0.07590 0.29132 0.03551
 13 Rb1   0.08625 0.00000 0.25000
 14 Rb1   0.91375 0.00000 0.75000
 15 Sb1   0.50000 0.50000 0.00000
 16 Sb1   0.00000 0.50000 0.50000
```

| Site | Atoms in the cell | Neighbours (within 1.2 times either atom's nearest, as they are or scaled by covalent radii, with no atom but hydrogen between; a cation among anions lists only those) |
| --- | --- | --- |
| Br1 | 4 | 1 Sb at 2.60 Å; 2 Rb at 3.66–3.89 Å |
| Br2 | 4 | 1 Sb at 2.58 Å; 2 Rb at 3.64–3.86 Å |
| Br3 | 4 | 1 Sb at 2.57 Å; 2 Rb at 3.67–3.74 Å |
| Rb1 | 2 | 12 Br at 3.64–3.89 Å |
| Sb1 | 2 | 6 Br at 2.57–2.60 Å |

The ground state in r²SCAN, on a 4×4×2 mesh, where the highest filled level is at -0.0705 and the lowest empty one at 1.2651 eV. Its core levels, by atom, are:

```
       N       E                     dE             d eps       ncg     rms          rms(c)
DAV:   9    -0.257409224773E+03   -0.19849E-05   -0.68817E-06  1744   0.384E-02
   1 F= -.25740922E+03 E0= -.25740922E+03  d E =-.344991E-33

the core state eigenenergies are
   1-  1s -13386.4520  2s  -1751.9575  2p  -1548.9661  3s   -242.0856  3p   -176.7348
       3d    -68.1503
   2-  1s -13386.4520  2s  -1751.9575  2p  -1548.9661  3s   -242.0856  3p   -176.7348
       3d    -68.1503
   3-  1s -13386.4521  2s  -1751.9576  2p  -1548.9662  3s   -242.0857  3p   -176.7349
       3d    -68.1504
   4-  1s -13386.4521  2s  -1751.9576  2p  -1548.9662  3s   -242.0857  3p   -176.7349
       3d    -68.1504
   5-  1s -13386.4722  2s  -1751.9778  2p  -1548.9864  3s   -242.1071  3p   -176.7564
       3d    -68.1719
   6-  1s -13386.4722  2s  -1751.9778  2p  -1548.9864  3s   -242.1071  3p   -176.7564
       3d    -68.1719
   7-  1s -13386.4722  2s  -1751.9778  2p  -1548.9864  3s   -242.1071  3p   -176.7564
       3d    -68.1719
   8-  1s -13386.4722  2s  -1751.9778  2p  -1548.9864  3s   -242.1071  3p   -176.7564
       3d    -68.1719
   9-  1s -13386.4097  2s  -1751.9168  2p  -1548.9252  3s   -242.0490  3p   -176.6983
       3d    -68.1140
  10-  1s -13386.4097  2s  -1751.9168  2p  -1548.9252  3s   -242.0490  3p   -176.6983
       3d    -68.1140
  11-  1s -13386.4097  2s  -1751.9168  2p  -1548.9252  3s   -242.0490  3p   -176.6983
       3d    -68.1141
  12-  1s -13386.4097  2s  -1751.9168  2p  -1548.9252  3s   -242.0490  3p   -176.6983
       3d    -68.1141
  13-  1s -15107.7578  2s  -2029.8198  2p  -1803.5099  3s   -303.6723  3p   -229.8068
       3d   -107.2273
  14-  1s -15107.7578  2s  -2029.8198  2p  -1803.5099  3s   -303.6723  3p   -229.8068
       3d   -107.2273
  15-  1s -30415.8267  2s  -4651.1688  2p  -4181.4934  3s   -920.0789  3p   -765.7681
       3d   -530.4155  4s   -153.1047  4p   -105.3416
  16-  1s -30415.8266  2s  -4651.1687  2p  -4181.4933  3s   -920.0788  3p   -765.7680
       3d   -530.4154  4s   -153.1046  4p   -105.3415
```

The ground state in LAK, on a 4×4×2 mesh, where the highest filled level is at -0.0424 and the lowest empty one at 1.5455 eV. Its core levels, by atom, are:

```
       N       E                     dE             d eps       ncg     rms          rms(c)
DAV:  22     0.288200478376E+03    0.19294E-05   -0.97750E-06  1664   0.216E-02
   1 F= 0.28820048E+03 E0= 0.28820048E+03  d E =-.895523E-20

the core state eigenenergies are
   1-  1s -13401.4579  2s  -1759.7100  2p  -1557.5558  3s   -245.8063  3p   -180.1724
       3d    -70.8905
   2-  1s -13401.4579  2s  -1759.7100  2p  -1557.5558  3s   -245.8063  3p   -180.1724
       3d    -70.8905
   3-  1s -13401.4579  2s  -1759.7100  2p  -1557.5558  3s   -245.8063  3p   -180.1724
       3d    -70.8905
   4-  1s -13401.4579  2s  -1759.7100  2p  -1557.5558  3s   -245.8063  3p   -180.1724
       3d    -70.8905
   5-  1s -13401.4821  2s  -1759.7345  2p  -1557.5801  3s   -245.8323  3p   -180.1985
       3d    -70.9166
   6-  1s -13401.4821  2s  -1759.7345  2p  -1557.5801  3s   -245.8323  3p   -180.1985
       3d    -70.9166
   7-  1s -13401.4821  2s  -1759.7345  2p  -1557.5802  3s   -245.8323  3p   -180.1985
       3d    -70.9166
   8-  1s -13401.4821  2s  -1759.7345  2p  -1557.5802  3s   -245.8323  3p   -180.1985
       3d    -70.9166
   9-  1s -13401.4263  2s  -1759.6799  2p  -1557.5254  3s   -245.7802  3p   -180.1464
       3d    -70.8647
  10-  1s -13401.4263  2s  -1759.6799  2p  -1557.5254  3s   -245.7802  3p   -180.1464
       3d    -70.8647
  11-  1s -13401.4263  2s  -1759.6799  2p  -1557.5254  3s   -245.7802  3p   -180.1464
       3d    -70.8647
  12-  1s -13401.4263  2s  -1759.6799  2p  -1557.5254  3s   -245.7802  3p   -180.1464
       3d    -70.8647
  13-  1s -15123.6500  2s  -2038.0862  2p  -1812.6615  3s   -307.5173  3p   -233.4124
       3d   -110.2732
  14-  1s -15123.6500  2s  -2038.0862  2p  -1812.6615  3s   -307.5173  3p   -233.4124
       3d   -110.2732
  15-  1s -30438.4714  2s  -4663.6028  2p  -4195.0549  3s   -924.8301  3p   -770.6413
       3d   -535.8279  4s   -155.2582  4p   -107.3862
  16-  1s -30438.4707  2s  -4663.6020  2p  -4195.0541  3s   -924.8293  3p   -770.6405
       3d   -535.8272  4s   -155.2574  4p   -107.3855
```

A level's depth is the highest filled level less its own energy:

| Site | Shell | Depth in r²SCAN (eV) | Depth in LAK (eV) |
| --- | --- | --- | --- |
| Br1 | 3d | 68.080 | 70.848 |
| Br2 | 3d | 68.101 | 70.874 |
| Br3 | 3d | 68.044 | 70.822 |
| Rb1 | 3d | 107.157 | 110.231 |
| Sb1 | 3d | 530.345 | 535.785 |

Its holes are made in a supercell of 48 atoms, in which a hole's images lie at least 11.8 Å away. The electron leaves the cell, whose charge a uniform background cancels.

The charge's images are screened by the electrons' permittivity, which r²SCAN gives, for independent particles and at zero frequency, as:

```
  frequency dependent      REAL DIELECTRIC FUNCTION (independent particle, no local field effects) density-density
     E(ev)        X           Y           Z          XY          YZ          ZX
  --------------------------------------------------------------------------------------------------------------
    0.000000    5.061583    4.671329    4.944251    0.000000    0.000000   -0.077820
```

With it, Ewald's sum for a point charge in this supercell gives 0.364 eV, which the images have taken off the hole's energy and is added back.

A hole in Br1's 3d shell, on a 2×2×2 mesh. The settings with the hole are below, and then the last cycles without it and with it.

```
ENCUT = 450
LREAL = Auto
NBANDS = 170
ISMEAR = 0
SIGMA = 0.03
METAGGA = R2SCAN
ICORELEVEL = 2
CLNT = 1
CLN = 3
CLL = 2
CLZ = 1
NELECT = 324.0

       N       E                     dE             d eps       ncg     rms          rms(c)
DAV:   6    -0.758433494842E+03    0.19971E-04   -0.77112E-04  2696   0.470E-02    0.569E-02
DAV:   7    -0.758433527056E+03   -0.32213E-04   -0.70846E-05  1544   0.187E-02
   1 F= -.75843353E+03 E0= -.75843353E+03  d E =-.100008E-16
the core state eigenenergies are
   1-  1s -13386.8108  2s  -1752.3157  2p  -1549.3244  3s   -242.4426  3p   -177.0917
       3d    -68.5072

       N       E                     dE             d eps       ncg     rms          rms(c)
DAV:  12    -0.824711314631E+03   -0.23929E-03   -0.28798E-03  3392   0.112E-01    0.102E-01
DAV:  13    -0.824711283495E+03    0.31135E-04   -0.33608E-04  2808   0.501E-02
   1 F= -.82471128E+03 E0= -.82471128E+03  d E =-.234203E-13
```

VASP's list of core levels for the supercell without the hole has it at -68.5072 eV. So the hole adds (-824.711) − (-758.434) + (-68.507) + 0.364 = -134.421 eV to the level's depth.

A hole in Rb1's 3d shell, on a 2×2×2 mesh. The settings with the hole are below, and then the last cycles without it and with it.

```
ENCUT = 450
LREAL = Auto
NBANDS = 171
ISMEAR = 0
SIGMA = 0.03
NELECT = 326.0
METAGGA = R2SCAN
ICORELEVEL = 2
CLNT = 2
CLN = 3
CLL = 2
CLZ = 1

       N       E                     dE             d eps       ncg     rms          rms(c)
DAV:   7    -0.760696996230E+03    0.16562E-03   -0.81711E-04  2784   0.631E-02    0.147E-01
DAV:   8    -0.760696980806E+03    0.15424E-04   -0.10337E-04  1568   0.283E-02
   1 F= -.76069698E+03 E0= -.76069698E+03  d E =-.353065E-17
the core state eigenenergies are
  37-  1s -15108.0175  2s  -2030.0779  2p  -1803.7682  3s   -303.9277  3p   -230.0622
       3d   -107.4825

       N       E                     dE             d eps       ncg     rms          rms(c)
DAV:  16    -0.863463860559E+03    0.61411E-04   -0.15272E-04  2032   0.315E-02    0.238E-01
DAV:  17    -0.863463827907E+03    0.32652E-04   -0.41292E-04  2464   0.455E-02
   1 F= -.86346383E+03 E0= -.86346383E+03  d E =-.207436E-24
```

VASP's list of core levels for the supercell without the hole has it at -107.4825 eV. So the hole adds (-863.464) − (-760.697) + (-107.483) + 0.364 = -209.886 eV to the level's depth.

A hole in Sb1's 3d shell, on a 2×2×2 mesh. The settings with the hole are below, and then the last cycles without it and with it.

```
ENCUT = 450
LREAL = Auto
NBANDS = 175
ISMEAR = 0
SIGMA = 0.03
NELECT = 334.0
METAGGA = R2SCAN
ICORELEVEL = 2
CLNT = 3
CLN = 3
CLL = 2
CLZ = 1

       N       E                     dE             d eps       ncg     rms          rms(c)
DAV:   6    -0.758433791149E+03    0.69152E-04   -0.49858E-04  3220   0.637E-02    0.729E-02
DAV:   7    -0.758433825953E+03   -0.34804E-04   -0.65393E-05  1788   0.319E-02
   1 F= -.75843383E+03 E0= -.75843383E+03  d E =-.588654E-14
the core state eigenenergies are
  43-  1s -30416.2132  2s  -4651.5562  2p  -4181.8806  3s   -920.4684  3p   -766.1576
       3d   -530.8048  4s   -153.4976  4p   -105.7348

       N       E                     dE             d eps       ncg     rms          rms(c)
DAV:  13    -0.103514986784E+04    0.13996E-03   -0.92539E-04  3886   0.175E-01    0.414E-02
DAV:  14    -0.103514988513E+04   -0.17287E-04   -0.23922E-04  2939   0.596E-02
   1 F= -.10351499E+04 E0= -.10351499E+04  d E =-.387772E-05
```

VASP's list of core levels for the supercell without the hole has it at -530.8048 eV. So the hole adds (-1035.150) − (-758.434) + (-530.805) + 0.364 = -807.157 eV to the level's depth.

| Site | Depth (eV) | Hole taken from | What it adds (eV) | Sum (eV) |
| --- | --- | --- | --- | --- |
| Br1 | 68.080 | Br1 | -134.421 | -66.342 |
| Br2 | 68.101 | Br1 | -134.421 | -66.320 |
| Br3 | 68.044 | Br1 | -134.421 | -66.378 |
| Rb1 | 107.157 | Rb1 | -209.886 | -102.729 |
| Sb1 | 530.345 | Sb1 | -807.157 | -276.812 |

### SbBr3, a competing phase

Within 0.02 Å its space group is P21/c, and its cell of 16 atoms has these vectors in Å, which fix x, y and z: a₁ = (-6.7113, 0.0000, -0.0617); a₂ = (2.9505, 0.0000, -7.9734); a₃ = (0.0000, -9.8455, 0.0000). Each atom's number in VASP's tables for this cell (a supercell has its own), its site and its fractional coordinates are:

```
  1 Br1   0.84098 0.96258 0.25413
  2 Br2   0.72203 0.69324 0.55579
  3 Br3   0.28201 0.82087 0.42214
  4 Br3   0.71799 0.67913 0.92214
  5 Br2   0.27797 0.80676 0.05579
  6 Br1   0.84098 0.46258 0.24587
  7 Br1   0.15902 0.53742 0.75413
  8 Br2   0.72203 0.19324 0.94421
  9 Br3   0.28201 0.32087 0.07786
 10 Br3   0.71799 0.17913 0.57786
 11 Br2   0.27797 0.30676 0.44421
 12 Br1   0.15902 0.03742 0.74587
 13 Sb1   0.54194 0.69265 0.32292
 14 Sb1   0.45806 0.80735 0.82292
 15 Sb1   0.54194 0.19265 0.17707
 16 Sb1   0.45806 0.30735 0.67707
```

| Site | Atoms in the cell | Neighbours (within 1.2 times either atom's nearest, as they are or scaled by covalent radii, with no atom but hydrogen between; a cation among anions lists only those) |
| --- | --- | --- |
| Br1 | 4 | 1 Sb at 2.58 Å |
| Br2 | 4 | 1 Sb at 2.59 Å |
| Br3 | 4 | 1 Sb at 2.54 Å |
| Sb1 | 4 | 3 Br at 2.54–2.59 Å |

The ground state in r²SCAN, on a 4×3×3 mesh, where the highest filled level is at 0.0313 and the lowest empty one at 3.1904 eV. Its core levels, by atom, are:

```
       N       E                     dE             d eps       ncg     rms          rms(c)
DAV:   9    -0.272999971491E+03   -0.20940E-05   -0.15107E-06  1512   0.189E-02
   1 F= -.27299997E+03 E0= -.27299997E+03  d E =-.334199E-13

the core state eigenenergies are
   1-  1s -13386.4441  2s  -1751.9449  2p  -1548.9542  3s   -242.0662  3p   -176.7152
       3d    -68.1301
   2-  1s -13386.5848  2s  -1752.0869  2p  -1549.0960  3s   -242.2111  3p   -176.8602
       3d    -68.2753
   3-  1s -13386.2996  2s  -1751.8023  2p  -1548.8112  3s   -241.9276  3p   -176.5767
       3d    -67.9920
   4-  1s -13386.2996  2s  -1751.8023  2p  -1548.8112  3s   -241.9276  3p   -176.5767
       3d    -67.9920
   5-  1s -13386.5848  2s  -1752.0869  2p  -1549.0960  3s   -242.2111  3p   -176.8602
       3d    -68.2753
   6-  1s -13386.4441  2s  -1751.9449  2p  -1548.9542  3s   -242.0662  3p   -176.7152
       3d    -68.1301
   7-  1s -13386.4441  2s  -1751.9449  2p  -1548.9542  3s   -242.0662  3p   -176.7152
       3d    -68.1301
   8-  1s -13386.5848  2s  -1752.0869  2p  -1549.0960  3s   -242.2111  3p   -176.8602
       3d    -68.2753
   9-  1s -13386.2996  2s  -1751.8023  2p  -1548.8112  3s   -241.9276  3p   -176.5767
       3d    -67.9920
  10-  1s -13386.2996  2s  -1751.8023  2p  -1548.8112  3s   -241.9276  3p   -176.5767
       3d    -67.9920
  11-  1s -13386.5848  2s  -1752.0869  2p  -1549.0960  3s   -242.2111  3p   -176.8602
       3d    -68.2753
  12-  1s -13386.4441  2s  -1751.9449  2p  -1548.9542  3s   -242.0662  3p   -176.7152
       3d    -68.1301
  13-  1s -30414.8876  2s  -4650.2983  2p  -4180.6222  3s   -919.1860  3p   -764.8755
       3d   -529.5274  4s   -152.1868  4p   -104.4320
  14-  1s -30414.8876  2s  -4650.2983  2p  -4180.6222  3s   -919.1860  3p   -764.8755
       3d   -529.5274  4s   -152.1868  4p   -104.4320
  15-  1s -30414.8876  2s  -4650.2983  2p  -4180.6222  3s   -919.1860  3p   -764.8755
       3d   -529.5274  4s   -152.1868  4p   -104.4320
  16-  1s -30414.8876  2s  -4650.2983  2p  -4180.6222  3s   -919.1860  3p   -764.8755
       3d   -529.5274  4s   -152.1868  4p   -104.4320
```

The ground state in LAK, on a 4×3×3 mesh, where the highest filled level is at 0.1744 and the lowest empty one at 3.5113 eV. Its core levels, by atom, are:

```
       N       E                     dE             d eps       ncg     rms          rms(c)
DAV:  11     0.313759674846E+03   -0.87437E-07   -0.12548E-06  1512   0.185E-02
   1 F= 0.31375967E+03 E0= 0.31375967E+03  d E =-.449301E-18

the core state eigenenergies are
   1-  1s -13401.4009  2s  -1759.6496  2p  -1557.4957  3s   -245.7411  3p   -180.1070
       3d    -70.8250
   2-  1s -13401.5236  2s  -1759.7753  2p  -1557.6210  3s   -245.8725  3p   -180.2386
       3d    -70.9570
   3-  1s -13401.2718  2s  -1759.5216  2p  -1557.3676  3s   -245.6158  3p   -179.9818
       3d    -70.6999
   4-  1s -13401.2718  2s  -1759.5216  2p  -1557.3676  3s   -245.6158  3p   -179.9818
       3d    -70.7000
   5-  1s -13401.5236  2s  -1759.7753  2p  -1557.6210  3s   -245.8725  3p   -180.2386
       3d    -70.9570
   6-  1s -13401.4009  2s  -1759.6496  2p  -1557.4957  3s   -245.7411  3p   -180.1070
       3d    -70.8250
   7-  1s -13401.4009  2s  -1759.6496  2p  -1557.4957  3s   -245.7411  3p   -180.1070
       3d    -70.8250
   8-  1s -13401.5236  2s  -1759.7753  2p  -1557.6210  3s   -245.8725  3p   -180.2386
       3d    -70.9570
   9-  1s -13401.2718  2s  -1759.5216  2p  -1557.3676  3s   -245.6158  3p   -179.9818
       3d    -70.6999
  10-  1s -13401.2718  2s  -1759.5216  2p  -1557.3676  3s   -245.6158  3p   -179.9818
       3d    -70.7000
  11-  1s -13401.5236  2s  -1759.7753  2p  -1557.6210  3s   -245.8725  3p   -180.2386
       3d    -70.9570
  12-  1s -13401.4009  2s  -1759.6496  2p  -1557.4957  3s   -245.7411  3p   -180.1070
       3d    -70.8250
  13-  1s -30437.5149  2s  -4662.7262  2p  -4194.1787  3s   -923.9262  3p   -769.7373
       3d   -534.9275  4s   -154.3053  4p   -106.4541
  14-  1s -30437.5149  2s  -4662.7262  2p  -4194.1787  3s   -923.9262  3p   -769.7373
       3d   -534.9275  4s   -154.3053  4p   -106.4541
  15-  1s -30437.5149  2s  -4662.7262  2p  -4194.1787  3s   -923.9262  3p   -769.7373
       3d   -534.9275  4s   -154.3053  4p   -106.4541
  16-  1s -30437.5149  2s  -4662.7262  2p  -4194.1787  3s   -923.9262  3p   -769.7373
       3d   -534.9275  4s   -154.3053  4p   -106.4541
```

A level's depth is the highest filled level less its own energy:

| Site | Shell | Depth in r²SCAN (eV) | Depth in LAK (eV) |
| --- | --- | --- | --- |
| Br1 | 3d | 68.161 | 70.999 |
| Br2 | 3d | 68.307 | 71.131 |
| Br3 | 3d | 68.023 | 70.874 |
| Sb1 | 3d | 529.559 | 535.102 |

Its holes are made in a supercell of 48 atoms, in which a hole's images lie at least 11.9 Å away. The electron leaves the cell, whose charge a uniform background cancels.

The charge's images are screened by the electrons' permittivity, which r²SCAN gives, for independent particles and at zero frequency, as:

```
  frequency dependent      REAL DIELECTRIC FUNCTION (independent particle, no local field effects) density-density
     E(ev)        X           Y           Z          XY          YZ          ZX
  --------------------------------------------------------------------------------------------------------------
    0.000000    5.248059    5.093192    5.044448    0.000000    0.000000   -0.087103
```

With it, Ewald's sum for a point charge in this supercell gives 0.345 eV, which the images have taken off the hole's energy and is added back.

A hole in Br2's 3d shell, on a 2×2×2 mesh. The settings with the hole are below, and then the last cycles without it and with it.

```
ENCUT = 450
LREAL = Auto
NBANDS = 164
ISMEAR = 0
SIGMA = 0.03
METAGGA = R2SCAN
ICORELEVEL = 2
CLNT = 1
CLN = 3
CLL = 2
CLZ = 1
NELECT = 312.0

       N       E                     dE             d eps       ncg     rms          rms(c)
DAV:   6    -0.818491073664E+03    0.28182E-03   -0.12888E-03  2720   0.667E-02    0.708E-02
DAV:   7    -0.818491108018E+03   -0.34354E-04   -0.27708E-04  2048   0.297E-02
   1 F= -.81849111E+03 E0= -.81849111E+03  d E =-.489063E-20
the core state eigenenergies are
   1-  1s -13386.1497  2s  -1751.6514  2p  -1548.6605  3s   -241.7748  3p   -176.4239
       3d    -67.8389

       N       E                     dE             d eps       ncg     rms          rms(c)
DAV:  14    -0.885428958545E+03    0.41005E-04   -0.97960E-04  2816   0.634E-02    0.129E-01
DAV:  15    -0.885428959552E+03   -0.10070E-05   -0.26542E-04  2472   0.430E-02
   1 F= -.88542896E+03 E0= -.88542896E+03  d E =-.199828E-19
```

VASP's list of core levels for the supercell without the hole has it at -67.8389 eV. So the hole adds (-885.429) − (-818.491) + (-67.839) + 0.345 = -134.431 eV to the level's depth.

A hole in Br3's 3d shell, on a 2×2×2 mesh. The settings with the hole are below, and then the last cycles without it and with it.

```
ENCUT = 450
LREAL = Auto
NBANDS = 164
ISMEAR = 0
SIGMA = 0.03
METAGGA = R2SCAN
ICORELEVEL = 2
CLNT = 1
CLN = 3
CLL = 2
CLZ = 1
NELECT = 312.0

       N       E                     dE             d eps       ncg     rms          rms(c)
DAV:   6    -0.818491492214E+03    0.27966E-03   -0.12841E-03  2720   0.665E-02    0.702E-02
DAV:   7    -0.818491526434E+03   -0.34219E-04   -0.27520E-04  2040   0.297E-02
   1 F= -.81849153E+03 E0= -.81849153E+03  d E =-.709381E-20
the core state eigenenergies are
   1-  1s -13385.8660  2s  -1751.3683  2p  -1548.3773  3s   -241.4929  3p   -176.1420
       3d    -67.5572

       N       E                     dE             d eps       ncg     rms          rms(c)
DAV:  15    -0.885643097997E+03   -0.73004E-04   -0.68637E-04  3368   0.563E-02    0.367E-02
DAV:  16    -0.885643100814E+03   -0.28172E-05   -0.10139E-04  1760   0.231E-02
   1 F= -.88564310E+03 E0= -.88564310E+03  d E =-.503295E-11
```

VASP's list of core levels for the supercell without the hole has it at -67.5572 eV. So the hole adds (-885.643) − (-818.492) + (-67.557) + 0.345 = -134.363 eV to the level's depth.

A hole in Sb1's 3d shell, on a 2×2×2 mesh. The settings with the hole are below, and then the last cycles without it and with it.

```
ENCUT = 450
LREAL = Auto
NBANDS = 169
ISMEAR = 0
SIGMA = 0.03
NELECT = 322.0
METAGGA = R2SCAN
ICORELEVEL = 2
CLNT = 2
CLN = 3
CLL = 2
CLZ = 1

       N       E                     dE             d eps       ncg     rms          rms(c)
DAV:   6    -0.818516408299E+03    0.28440E-03   -0.11538E-03  3984   0.911E-02    0.784E-02
DAV:   7    -0.818516422640E+03   -0.14341E-04   -0.30289E-04  2288   0.477E-02
   1 F= -.81851642E+03 E0= -.81851642E+03  d E =-.533360E-12
the core state eigenenergies are
  37-  1s -30414.4795  2s  -4649.8906  2p  -4180.2144  3s   -918.7795  3p   -764.4689
       3d   -529.1207  4s   -151.7818  4p   -104.0272

       N       E                     dE             d eps       ncg     rms          rms(c)
DAV:  12    -0.109662085946E+04    0.71371E-04   -0.34083E-04  2848   0.969E-02    0.473E-02
DAV:  13    -0.109662085183E+04    0.76373E-05   -0.36699E-04  2808   0.685E-02
   1 F= -.10966209E+04 E0= -.10966209E+04  d E =-.635638E-15
```

VASP's list of core levels for the supercell without the hole has it at -529.1207 eV. So the hole adds (-1096.621) − (-818.516) + (-529.121) + 0.345 = -806.880 eV to the level's depth.

| Site | Depth (eV) | Hole taken from | What it adds (eV) | Sum (eV) |
| --- | --- | --- | --- | --- |
| Br1 | 68.161 | Br3 | -134.363 | -66.202 |
| Br2 | 68.307 | Br2 | -134.431 | -66.125 |
| Br3 | 68.023 | Br3 | -134.363 | -66.340 |
| Sb1 | 529.559 | Sb1 | -806.880 | -277.321 |

### Br2, a competing phase

Within 0.02 Å its space group is Cmce, and its cell of 4 atoms has these vectors in Å, which fix x, y and z: a₁ = (3.3916, -2.0860, 0.0000); a₂ = (3.3916, 2.0860, 0.0000); a₃ = (0.0000, 0.0000, 8.6746). Each atom's number in VASP's tables for this cell (a supercell has its own), its site and its fractional coordinates are:

```
  1 Br1   0.35510 0.64490 0.61668
  2 Br1   0.14490 0.85510 0.11668
  3 Br1   0.64490 0.35510 0.38332
  4 Br1   0.85510 0.14490 0.88332
```

| Site | Atoms in the cell | Neighbours (within 1.2 times either atom's nearest, as they are or scaled by covalent radii, with no atom but hydrogen between; a cation among anions lists only those) |
| --- | --- | --- |
| Br1 | 4 | 1 Br at 2.36 Å |

The ground state in r²SCAN, on a 7×7×3 mesh, where the highest filled level is at 0.1083 and the lowest empty one at 1.7384 eV. Its core levels, by atom, are:

```
       N       E                     dE             d eps       ncg     rms          rms(c)
DAV:   6    -0.530252988030E+02    0.28897E-07   -0.20342E-06  1960   0.761E-03
   1 F= -.53025299E+02 E0= -.53025299E+02  d E =-.518774E-11

the core state eigenenergies are
   1-  1s -13387.6325  2s  -1753.0955  2p  -1550.1095  3s   -243.1699  3p   -177.8173
       3d    -69.2251
   2-  1s -13387.6325  2s  -1753.0955  2p  -1550.1095  3s   -243.1699  3p   -177.8173
       3d    -69.2251
   3-  1s -13387.6325  2s  -1753.0955  2p  -1550.1095  3s   -243.1699  3p   -177.8173
       3d    -69.2251
   4-  1s -13387.6325  2s  -1753.0955  2p  -1550.1095  3s   -243.1699  3p   -177.8173
       3d    -69.2251
```

The ground state in LAK, on a 7×7×3 mesh, where the highest filled level is at 0.1354 and the lowest empty one at 2.0876 eV. Its core levels, by atom, are:

```
       N       E                     dE             d eps       ncg     rms          rms(c)
DAV:   8     0.699730912728E+02    0.38079E-06   -0.11514E-07  1168   0.221E-03
   1 F= 0.69973091E+02 E0= 0.69973091E+02  d E =-.413306E-17

the core state eigenenergies are
   1-  1s -13402.5454  2s  -1760.7667  2p  -1558.6158  3s   -246.8275  3p   -181.1931
       3d    -71.9049
   2-  1s -13402.5454  2s  -1760.7667  2p  -1558.6158  3s   -246.8275  3p   -181.1931
       3d    -71.9049
   3-  1s -13402.5454  2s  -1760.7667  2p  -1558.6158  3s   -246.8275  3p   -181.1931
       3d    -71.9049
   4-  1s -13402.5454  2s  -1760.7667  2p  -1558.6158  3s   -246.8275  3p   -181.1931
       3d    -71.9049
```

A level's depth is the highest filled level less its own energy:

| Site | Shell | Depth in r²SCAN (eV) | Depth in LAK (eV) |
| --- | --- | --- | --- |
| Br1 | 3d | 69.333 | 72.040 |

Its holes are made in a supercell of 32 atoms, in which a hole's images lie at least 10.8 Å away. The electron leaves the cell, whose charge a uniform background cancels.

The charge's images are screened by the electrons' permittivity, which r²SCAN gives, for independent particles and at zero frequency, as:

```
  frequency dependent      REAL DIELECTRIC FUNCTION (independent particle, no local field effects) density-density
     E(ev)        X           Y           Z          XY          YZ          ZX
  --------------------------------------------------------------------------------------------------------------
    0.000000    2.914186    7.360929   12.053748    0.000000    0.000000    0.000000
```

With it, Ewald's sum for a point charge in this supercell gives 0.326 eV, which the images have taken off the hole's energy and is added back.

A hole in Br1's 3d shell, on a 3×3×3 mesh. The settings with the hole are below, and then the last cycles without it and with it.

```
ENCUT = 450
LREAL = Auto
NBANDS = 120
ISMEAR = 0
SIGMA = 0.03
METAGGA = R2SCAN
ICORELEVEL = 2
CLNT = 1
CLN = 3
CLL = 2
CLZ = 1
NELECT = 224.0

       N       E                     dE             d eps       ncg     rms          rms(c)
DAV:   5    -0.424059147775E+03   -0.33755E-04   -0.34685E-04  3152   0.376E-02    0.754E-02
DAV:   6    -0.424059160792E+03   -0.13017E-04   -0.54060E-05  1456   0.240E-02
   1 F= -.42405916E+03 E0= -.42405916E+03  d E =-.143277E-16
the core state eigenenergies are
   1-  1s -13387.6323  2s  -1753.0949  2p  -1550.1090  3s   -243.1690  3p   -177.8163
       3d    -69.2241

       N       E                     dE             d eps       ncg     rms          rms(c)
DAV:  13    -0.489970530424E+03   -0.12915E-03   -0.49169E-04  2976   0.666E-02    0.507E-02
DAV:  14    -0.489970511704E+03    0.18720E-04   -0.61958E-05  1528   0.300E-02
   1 F= -.48997051E+03 E0= -.48997051E+03  d E =-.696889E-11
```

VASP's list of core levels for the supercell without the hole has it at -69.2241 eV. So the hole adds (-489.971) − (-424.059) + (-69.224) + 0.326 = -134.809 eV to the level's depth.

| Site | Depth (eV) | Hole taken from | What it adds (eV) | Sum (eV) |
| --- | --- | --- | --- | --- |
| Br1 | 69.333 | Br1 | -134.809 | -65.476 |

### Shifts

The mean of Br's sums in RbSbBr6, weighted by atoms, is -66.346 eV. So Br1's line lies at -65.930 − (-66.346) = +0.42 eV from it. The column without the hole is the same difference of the depths alone, and the error bar is how much that changes in LAK.

| Element | Reference | Mean of its sums (eV) |
| --- | --- | --- |
| Br | RbSbBr6 | -66.346 |
| Rb | RbSbBr6 | -102.729 |
| Sb | RbSbBr6 | -276.812 |

| Line | Phase | Site | Atoms | Reference | Shift (eV) | That shell's level, without the hole (eV) | Own hole |
| --- | --- | --- | --- | --- | --- | --- | --- |
| Br 3d | S1 | Br1 | 1 | RbSbBr6 | +0.42 ± 0.33 | +0.65 | yes |
| Br 3d | S1 | Br2 | 1 | RbSbBr6 | -0.07 ± 0.31 | +0.06 | no |
| Br 3d | S1 | Br3 | 1 | RbSbBr6 | +0.08 ± 0.32 | +0.21 | yes |
| Br 3d | S1 | Br4 | 1 | RbSbBr6 | +0.35 ± 0.35 | +0.26 | no |
| Br 3d | S1 | Br5 | 1 | RbSbBr6 | +0.16 ± 0.33 | +0.28 | no |
| Br 3d | S1 | Br6 | 1 | RbSbBr6 | +0.26 ± 0.36 | +0.44 | yes |
| Br 3d | S1 | Br7 | 1 | RbSbBr6 | +0.11 ± 0.31 | +0.24 | no |
| Br 3d | S1 | Br8 | 1 | RbSbBr6 | +0.44 ± 0.33 | +0.35 | no |
| Br 3d | S1 | Br9 | 1 | RbSbBr6 | +0.53 ± 0.31 | +0.44 | no |
| Br 3d | S1 | Br10 | 1 | RbSbBr6 | +0.24 ± 0.30 | +0.20 | no |
| Br 3d | S1 | Br11 | 1 | RbSbBr6 | +0.06 ± 0.31 | +0.02 | yes |
| Br 3d | S1 | Br12 | 1 | RbSbBr6 | +0.49 ± 0.34 | +0.40 | no |
| Br 3d | S1 | Br13 | 1 | RbSbBr6 | +0.20 ± 0.31 | +0.33 | no |
| Br 3d | S1 | Br14 | 1 | RbSbBr6 | +0.27 ± 0.31 | +0.17 | no |
| Br 3d | S1 | Br15 | 1 | RbSbBr6 | +0.17 ± 0.31 | +0.13 | no |
| Br 3d | S1 | Br16 | 1 | RbSbBr6 | +0.47 ± 0.33 | +0.38 | no |
| Br 3d | S1 | Br17 | 1 | RbSbBr6 | +0.22 ± 0.32 | +0.18 | no |
| Br 3d | S1 | Br18 | 1 | RbSbBr6 | +0.14 ± 0.31 | +0.10 | no |
| Br 3d | S1 | Br19 | 1 | RbSbBr6 | +0.38 ± 0.32 | +0.54 | yes |
| Br 3d | S1 | Br20 | 1 | RbSbBr6 | +0.96 ± 0.34 | +0.91 | yes |
| Br 3d | S1 | Br21 | 1 | RbSbBr6 | +0.42 ± 0.35 | +0.33 | yes |
| Br 3d | S1 | Br22 | 1 | RbSbBr6 | +0.01 ± 0.31 | +0.13 | no |
| Br 3d | S1 | Br23 | 1 | RbSbBr6 | +0.34 ± 0.35 | +0.25 | no |
| Br 3d | S1 | Br24 | 1 | RbSbBr6 | +0.35 ± 0.33 | +0.26 | no |
| Br 3d | S1 | Br25 | 1 | RbSbBr6 | +0.47 ± 0.33 | +0.38 | no |
| Br 3d | S1 | Br26 | 1 | RbSbBr6 | +1.07 ± 0.31 | +1.04 | yes |
| Br 3d | S1 | Br27 | 1 | RbSbBr6 | +0.45 ± 0.34 | +0.36 | no |
| Br 3d | S1 | Br28 | 1 | RbSbBr6 | +0.96 ± 0.32 | +0.94 | no |
| Br 3d | RbSbBr6 | Br1 | 4 | RbSbBr6 | +0.00 ± 0.01 | +0.00 | yes |
| Br 3d | RbSbBr6 | Br2 | 4 | RbSbBr6 | +0.03 ± <0.01 | +0.03 | no |
| Br 3d | RbSbBr6 | Br3 | 4 | RbSbBr6 | -0.03 ± 0.01 | -0.03 | no |
| Br 3d | SbBr3 | Br1 | 4 | RbSbBr6 | +0.14 ± 0.06 | +0.09 | no |
| Br 3d | SbBr3 | Br2 | 4 | RbSbBr6 | +0.22 ± 0.05 | +0.23 | yes |
| Br 3d | SbBr3 | Br3 | 4 | RbSbBr6 | +0.01 ± 0.08 | -0.05 | yes |
| Br 3d | Br2 | Br1 | 4 | RbSbBr6 | +0.87 ± 0.07 | +1.26 | yes |
| Rb 3d | S1 | Rb1 | 1 | RbSbBr6 | +0.08 ± 0.02 | +0.12 | yes |
| Rb 3d | S1 | Rb2 | 1 | RbSbBr6 | +0.46 ± 0.01 | +0.39 | yes |
| Rb 3d | S1 | Rb3 | 1 | RbSbBr6 | +0.25 ± 0.02 | +0.24 | yes |
| Sb 3d | S1 | Sb1 | 1 | RbSbBr6 | +0.20 ± 0.32 | +0.34 | yes |
| Sb 3d | S1 | Sb2 | 1 | RbSbBr6 | -0.30 ± 0.31 | -0.69 | no |
| Sb 3d | S1 | Sb3 | 1 | RbSbBr6 | +0.06 ± 0.31 | +0.14 | yes |
| Sb 3d | S1 | Sb4 | 1 | RbSbBr6 | +0.13 ± 0.34 | +0.27 | no |
| Sb 3d | S1 | Sb5 | 1 | RbSbBr6 | -0.31 ± 0.30 | -0.70 | yes |
| Sb 3d | SbBr3 | Sb1 | 4 | RbSbBr6 | -0.51 ± 0.10 | -0.79 | yes |

Where a hole closes the gap in one of two crystals that are compared, that crystal's correction for images is added to the ± of that line's shifts and spacings, and where it does in both, the difference between their corrections is.

The spacing of two elements' lines needs no valence top, and no correction for images while both holes stay compact, so its change from a competing phase is the surer mark. Its error bar is how much the same change, taken from the depths alone, differs in LAK.

| Lines | Phase | Competing phase | Difference of the mean sums (eV) | The same in the competing phase (eV) | Change (eV) |
| --- | --- | --- | --- | --- | --- |
| Rb 3d − Br 3d | S1 | RbSbBr6 | -36.476 | -36.383 | -0.09 ± 0.30 |
| Sb 3d − Br 3d | S1 | RbSbBr6 | -210.865 | -210.466 | -0.40 ± 0.30 |
| Sb 3d − Br 3d | S1 | SbBr3 | -210.865 | -211.099 | +0.23 ± 0.33 |
| Sb 3d − Rb 3d | S1 | RbSbBr6 | -174.389 | -174.083 | -0.31 ± 0.30 |

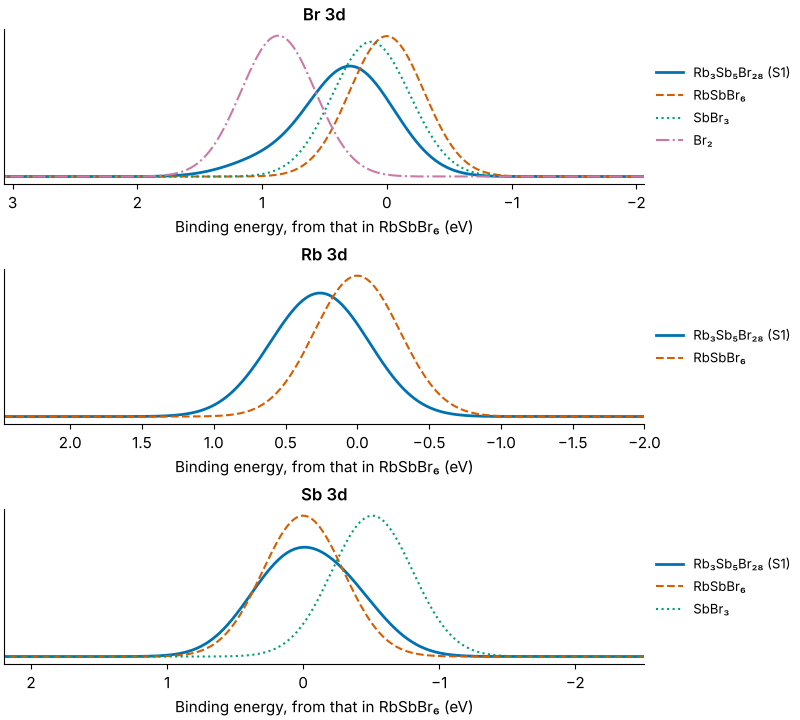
The core-level photoemission lines of Rb3Sb5Br28 (S1) and of its competing phases, with a core hole, in r²SCAN. Each crystal's energies are counted from its own valence top, or Fermi level if it has no gap, so unless both are metals, an offset between two crystals' lines includes the difference between those zeros. Each panel's zero is the mean line of the phase that its axis names. Lines are drawn 0.7 eV wide, without spin–orbit partners or satellites.

### Wall times

Each is the whole time from the start to the converged result. Like runs can differ several times over from one machine to another.

```
VASP, r²SCAN, core levels, Rb3Sb5Br28 (S1), 36 atoms, 500 eV, 3×2×2 k-points: 15.8 min on 16 virtual CPU cores (AMD EPYC)
VASP, LAK, core levels, Rb3Sb5Br28 (S1), 36 atoms, 500 eV, 3×2×2 k-points: 13.5 min on 16 virtual CPU cores (AMD EPYC)
VASP, r²SCAN, permittivity, Rb3Sb5Br28 (S1), 36 atoms, 450 eV, 4×3×3 k-points: 18.6 min on 60 virtual CPU cores (AMD EPYC)
VASP, r²SCAN, ground state and a hole in Br1's 3d, Rb3Sb5Br28 (S1), 72 atoms, 450 eV, 2×2×2 k-points: 38.1 min on 16 virtual CPU cores (AMD EPYC)
VASP, r²SCAN, ground state and a hole in Br3's 3d, Rb3Sb5Br28 (S1), 72 atoms, 450 eV, 2×2×2 k-points: 37.9 min on 16 virtual CPU cores (AMD EPYC)
VASP, r²SCAN, ground state and a hole in Br6's 3d, Rb3Sb5Br28 (S1), 72 atoms, 450 eV, 2×2×2 k-points: 33.3 min on 16 virtual CPU cores (AMD EPYC)
VASP, r²SCAN, ground state and a hole in Br11's 3d, Rb3Sb5Br28 (S1), 72 atoms, 450 eV, 2×2×2 k-points: 37.2 min on 16 virtual CPU cores (AMD EPYC)
VASP, r²SCAN, ground state and a hole in Br19's 3d, Rb3Sb5Br28 (S1), 72 atoms, 450 eV, 2×2×2 k-points: 15.1 min on 16 virtual CPU cores (AMD EPYC)
VASP, r²SCAN, ground state and a hole in Br20's 3d, Rb3Sb5Br28 (S1), 72 atoms, 450 eV, 2×2×2 k-points: 58.0 min on 16 virtual CPU cores (Intel(R) Xeon(R) Processor)
VASP, r²SCAN, ground state and a hole in Br21's 3d, Rb3Sb5Br28 (S1), 72 atoms, 450 eV, 2×2×2 k-points: 32.8 min on 16 virtual CPU cores (AMD EPYC)
VASP, r²SCAN, ground state and a hole in Br26's 3d, Rb3Sb5Br28 (S1), 72 atoms, 450 eV, 2×2×2 k-points: 193.8 min on 16 virtual CPU cores (Intel(R) Xeon(R) Processor @ 2.80GHz)
VASP, r²SCAN, ground state and a hole in Rb1's 3d, Rb3Sb5Br28 (S1), 72 atoms, 450 eV, 2×2×2 k-points: 47.0 min on 16 virtual CPU cores (AMD EPYC)
VASP, r²SCAN, ground state and a hole in Rb2's 3d, Rb3Sb5Br28 (S1), 72 atoms, 450 eV, 2×2×2 k-points: 33.4 min on 16 virtual CPU cores (AMD EPYC)
VASP, r²SCAN, ground state and a hole in Rb3's 3d, Rb3Sb5Br28 (S1), 72 atoms, 450 eV, 2×2×2 k-points: 74.1 min on 16 virtual CPU cores (AMD EPYC)
VASP, r²SCAN, ground state and a hole in Sb1's 3d, Rb3Sb5Br28 (S1), 72 atoms, 450 eV, 2×2×2 k-points: 59.9 min on 16 virtual CPU cores (Intel(R) Xeon(R) Processor @ 2.80GHz)
VASP, r²SCAN, ground state and a hole in Sb3's 3d, Rb3Sb5Br28 (S1), 72 atoms, 450 eV, 2×2×2 k-points: 44.9 min on 16 virtual CPU cores (AMD EPYC)
VASP, r²SCAN, ground state and a hole in Sb5's 3d, Rb3Sb5Br28 (S1), 72 atoms, 450 eV, 2×2×2 k-points: 60.9 min on 16 virtual CPU cores (AMD EPYC)
VASP, r²SCAN, core levels, RbSbBr6, 16 atoms, 500 eV, 4×4×2 k-points: 1.6 min on 16 virtual CPU cores (AMD EPYC)
VASP, LAK, core levels, RbSbBr6, 16 atoms, 500 eV, 4×4×2 k-points: 3.8 min on 16 virtual CPU cores (Intel(R) Xeon(R) Processor)
VASP, r²SCAN, permittivity, RbSbBr6, 16 atoms, 450 eV, 5×5×2 k-points: 3.7 min on 16 virtual CPU cores (AMD EPYC)
VASP, r²SCAN, ground state and a hole in Br1's 3d, RbSbBr6, 48 atoms, 450 eV, 2×2×2 k-points: 11.2 min on 16 virtual CPU cores (AMD EPYC)
VASP, r²SCAN, ground state and a hole in Rb1's 3d, RbSbBr6, 48 atoms, 450 eV, 2×2×2 k-points: 12.1 min on 16 virtual CPU cores (Intel(R) Xeon(R) Processor)
VASP, r²SCAN, ground state and a hole in Sb1's 3d, RbSbBr6, 48 atoms, 450 eV, 2×2×2 k-points: 6.7 min on 16 virtual CPU cores (AMD EPYC)
VASP, r²SCAN, core levels, SbBr3, 16 atoms, 500 eV, 4×3×3 k-points: 2.6 min on 16 virtual CPU cores (AMD EPYC)
VASP, LAK, core levels, SbBr3, 16 atoms, 500 eV, 4×3×3 k-points: 2.5 min on 16 virtual CPU cores (AMD EPYC)
VASP, r²SCAN, permittivity, SbBr3, 16 atoms, 450 eV, 4×3×2 k-points: 5.4 min on 16 virtual CPU cores (AMD EPYC)
VASP, r²SCAN, ground state and a hole in Br2's 3d, SbBr3, 48 atoms, 450 eV, 2×2×2 k-points: 7.9 min on 16 virtual CPU cores (Intel(R) Xeon(R) Processor)
VASP, r²SCAN, ground state and a hole in Br3's 3d, SbBr3, 48 atoms, 450 eV, 2×2×2 k-points: 19.1 min on 16 virtual CPU cores (AMD EPYC)
VASP, r²SCAN, ground state and a hole in Sb1's 3d, SbBr3, 48 atoms, 450 eV, 2×2×2 k-points: 12.2 min on 16 virtual CPU cores (AMD EPYC)
VASP, r²SCAN, core levels, Br2, 4 atoms, 500 eV, 7×7×3 k-points: 0.10 min on 16 virtual CPU cores (AMD EPYC)
VASP, LAK, core levels, Br2, 4 atoms, 500 eV, 7×7×3 k-points: 0.12 min on 16 virtual CPU cores (AMD EPYC)
VASP, r²SCAN, permittivity, Br2, 4 atoms, 450 eV, 8×8×3 k-points: 0.77 min on 16 virtual CPU cores (AMD EPYC)
VASP, r²SCAN, ground state and a hole in Br1's 3d, Br2, 32 atoms, 450 eV, 3×3×3 k-points: 5.2 min on 16 virtual CPU cores (AMD EPYC)
```

## Valence photoemission of Rb3Sb5Br28, polymorph S1

An X-ray ejects a valence electron from close to a nucleus, where its orbital is much as in the free atom. So the spectrum is the density of filled states, with each element's s, p, d and f parts weighted by that atomic shell's cross-section: I(E) = Σ (σ/s) × D(E), with s the share that is explained below. The weights fall at different rates as the photons harden, so two photon energies tell the orbitals apart.

The states are from r²SCAN, at a cutoff of 500 eV, on the structure that r²SCAN+rVV10 relaxed, and are repeated in LAK, a meta-GGA of another design, for an error bar. Their energies are Kohn–Sham levels, which put localised bands at too small a binding energy. Spin–orbit splitting, satellites, lifetimes and the angle of emission are left out. Spectra are broadened to 0.6 eV at half height.

A cross-section is for a whole electron, while D(E) counts only the part of each state that lies inside the atoms' spheres. So each cross-section is divided by the share of the free atom's orbital that lies inside the same sphere. That is rough where the share is small, as for a cation's empty outer shells.

Nothing bound by more than 34 eV is shown.

Polymorph S1 has the space group P1 and 36 atoms in its cell.

For reference, RbSbBr6, SbBr3 and Br2 are relaxed in the same way and put through the same calculation. They made up the lowest mixture of competing phases at 0 K in the learned potential of the structure search. DFT may favour another mixture, so a sample that split could hold other phases, with other spectra.

The cross-sections are calculated for free atoms in their ground configurations, in the Hartree–Fock–Slater model, without relativity. For each electron of a shell l they are σ = (4π²αω/3)[l R(l − 1)² + (l + 1) R(l + 1)²]/(2l + 1), with R the radial dipole integral to the continuum. Each orbital is given the cross-section of the element's outermost shell of that kind. Where the filled s or p shell beneath is in the valence too, states within 6 eV of that deep band's peak are given the deep shell's cross-section instead. A d or f part with no such shell in the valence is mostly the neighbours' tails, and gets no weight.

| Shell | Level in the free atom (eV) | Barns per electron at 1.5 keV | Barns per electron at 6 keV | Radius set for the sphere (Å) | Share inside it |
| --- | --- | --- | --- | --- | --- |
| Br 4s | -23.4 | 1240 | 75.1 | 1.2 | 0.854 |
| Br 4p | -11.2 | 868 | 23.5 | 1.2 | 0.684 |
| Rb 5s | -4.0 | 94.8 | 5.84 | 1.45 | 0.0643 |
| Rb 4s | -35.6 | 1690 | 105 | 1.45 | 0.981 |
| Rb 5p | -2.5 | 39.7 | 1.16 | 1.45 | 0.0171 |
| Rb 4p | -20.1 | 1380 | 40.5 | 1.45 | 0.94 |
| Sb 5s | -14.9 | 737 | 50.7 | 1.39 | 0.737 |
| Sb 5p | -7.3 | 516 | 23.3 | 1.39 | 0.503 |
| Sb 4d | -43.0 | 4230 | 58.2 | 1.39 | 0.998 |

### Rb3Sb5Br28, polymorph S1

In r²SCAN, on a 3×3×3 mesh, the highest filled level is at -0.3046 eV. The settings and the last cycles are below, and then, as a sample of VASP's projections, those of the highest filled band at the first k-point. The atoms are 28 Br, 3 Rb, 5 Sb, in that order.

```
ENCUT = 500
ISMEAR = 0
SIGMA = 0.03
METAGGA = R2SCAN
LORBIT = 1
RWIGS = 1.2 1.45 1.39

       N       E                     dE             d eps       ncg     rms          rms(c)
DAV:   9    -0.575156270345E+03   -0.37627E-04   -0.55921E-04  7152   0.894E-02    0.222E-01
DAV:  10    -0.575156284598E+03   -0.14253E-04   -0.22948E-04  4832   0.107E-01
   1 F= -.57515628E+03 E0= -.57515628E+03  d E =-.264833E-11

band   149 # energy   -0.37222349 # occ.  2.00000000
ion      s     py     pz     px    dxy    dyz    dz2    dxz  x2-y2  fy3x2   fxyz   fyz2    fz3   fxz2   fzx2    fx3    tot
    1  0.000  0.006  0.001  0.001  0.000  0.000  0.000  0.000  0.000  0.000  0.000  0.000  0.000  0.000  0.000  0.000  0.008
    2  0.000  0.009  0.000  0.001  0.000  0.000  0.000  0.000  0.000  0.000  0.000  0.000  0.000  0.000  0.000  0.000  0.009
    3  0.000  0.000  0.005  0.002  0.000  0.000  0.000  0.000  0.000  0.000  0.000  0.000  0.000  0.000  0.000  0.000  0.007
    4  0.000  0.001  0.001  0.002  0.000  0.000  0.000  0.000  0.000  0.000  0.000  0.000  0.000  0.000  0.000  0.000  0.004
    5  0.000  0.001  0.000  0.000  0.000  0.000  0.000  0.000  0.000  0.000  0.000  0.000  0.000  0.000  0.000  0.000  0.001
    6  0.000  0.000  0.006  0.002  0.000  0.000  0.000  0.000  0.000  0.000  0.000  0.000  0.000  0.000  0.000  0.000  0.008
    7  0.000  0.001  0.000  0.000  0.000  0.000  0.000  0.000  0.000  0.000  0.000  0.000  0.000  0.000  0.000  0.000  0.001
    8  0.000  0.002  0.002  0.000  0.000  0.000  0.000  0.000  0.000  0.000  0.000  0.000  0.000  0.000  0.000  0.000  0.005
    9  0.000  0.001  0.001  0.003  0.000  0.000  0.000  0.000  0.000  0.000  0.000  0.000  0.000  0.000  0.000  0.000  0.006
   10  0.000  0.000  0.000  0.000  0.000  0.000  0.000  0.000  0.000  0.000  0.000  0.000  0.000  0.000  0.000  0.000  0.000
   11  0.000  0.001  0.000  0.005  0.000  0.000  0.000  0.000  0.000  0.000  0.000  0.000  0.000  0.000  0.000  0.000  0.006
   12  0.000  0.000  0.000  0.000  0.000  0.000  0.000  0.000  0.000  0.000  0.000  0.000  0.000  0.000  0.000  0.000  0.000
   13  0.000  0.003  0.000  0.000  0.000  0.000  0.000  0.000  0.000  0.000  0.000  0.000  0.000  0.000  0.000  0.000  0.004
   14  0.000  0.000  0.002  0.005  0.000  0.000  0.000  0.000  0.000  0.000  0.000  0.000  0.000  0.000  0.000  0.000  0.008
   15  0.000  0.000  0.000  0.000  0.000  0.000  0.000  0.000  0.000  0.000  0.000  0.000  0.000  0.000  0.000  0.000  0.001
   16  0.000  0.000  0.005  0.002  0.000  0.000  0.000  0.000  0.000  0.000  0.000  0.000  0.000  0.000  0.000  0.000  0.007
   17  0.000  0.000  0.004  0.000  0.000  0.000  0.000  0.000  0.000  0.000  0.000  0.000  0.000  0.000  0.000  0.000  0.004
   18  0.000  0.001  0.000  0.000  0.000  0.000  0.000  0.000  0.000  0.000  0.000  0.000  0.000  0.000  0.000  0.000  0.001
   19  0.000  0.128  0.071  0.000  0.000  0.000  0.000  0.000  0.000  0.000  0.000  0.000  0.000  0.000  0.000  0.000  0.200
   20  0.000  0.115  0.060  0.000  0.000  0.000  0.000  0.000  0.000  0.000  0.000  0.000  0.000  0.000  0.000  0.000  0.177
   21  0.000  0.001  0.000  0.000  0.000  0.000  0.000  0.000  0.000  0.000  0.000  0.000  0.000  0.000  0.000  0.000  0.001
   22  0.000  0.000  0.007  0.000  0.000  0.000  0.000  0.000  0.000  0.000  0.000  0.000  0.000  0.000  0.000  0.000  0.008
   23  0.000  0.000  0.000  0.001  0.000  0.000  0.000  0.000  0.000  0.000  0.000  0.000  0.000  0.000  0.000  0.000  0.001
   24  0.000  0.001  0.003  0.001  0.000  0.000  0.000  0.000  0.000  0.000  0.000  0.000  0.000  0.000  0.000  0.000  0.005
   25  0.000  0.000  0.007  0.001  0.000  0.000  0.000  0.000  0.000  0.000  0.000  0.000  0.000  0.000  0.000  0.000  0.008
   26  0.000  0.073  0.026  0.000  0.000  0.000  0.000  0.000  0.000  0.000  0.000  0.000  0.000  0.000  0.000  0.000  0.099
   27  0.000  0.001  0.004  0.000  0.000  0.000  0.000  0.000  0.000  0.000  0.000  0.000  0.000  0.000  0.000  0.000  0.005
   28  0.000  0.036  0.013  0.000  0.000  0.000  0.000  0.000  0.000  0.000  0.000  0.000  0.000  0.000  0.000  0.000  0.050
   29  0.000  0.000  0.000  0.000  0.000  0.000  0.000  0.000  0.000  0.000  0.000  0.000  0.000  0.000  0.000  0.000  0.001
   30  0.000  0.000  0.000  0.000  0.000  0.000  0.000  0.000  0.000  0.000  0.000  0.000  0.000  0.000  0.000  0.000  0.000
   31  0.000  0.000  0.000  0.000  0.000  0.000  0.000  0.000  0.000  0.000  0.000  0.000  0.000  0.000  0.000  0.000  0.000
   32  0.000  0.000  0.000  0.000  0.000  0.000  0.000  0.000  0.000  0.000  0.000  0.000  0.000  0.000  0.000  0.000  0.001
   33  0.003  0.000  0.000  0.002  0.000  0.000  0.000  0.000  0.000  0.000  0.000  0.000  0.000  0.000  0.000  0.000  0.006
   34  0.001  0.000  0.000  0.000  0.000  0.000  0.000  0.000  0.000  0.000  0.000  0.000  0.000  0.000  0.000  0.000  0.002
   35  0.000  0.000  0.000  0.000  0.000  0.000  0.000  0.000  0.000  0.000  0.000  0.000  0.000  0.000  0.000  0.000  0.001
   36  0.000  0.000  0.000  0.000  0.000  0.000  0.000  0.000  0.000  0.000  0.000  0.000  0.000  0.000  0.000  0.000  0.000
tot    0.006  0.381  0.222  0.030  0.001  0.001  0.001  0.001  0.001  0.000  0.000  0.000  0.000  0.000  0.000  0.000  0.643
```

In LAK, on a 3×3×3 mesh, the highest filled level is at -0.2698 eV. The settings and the last cycles are below, and then, as a sample of VASP's projections, those of the highest filled band at the first k-point. The atoms are 28 Br, 3 Rb, 5 Sb, in that order.

```
ENCUT = 500
ISMEAR = 0
SIGMA = 0.03
METAGGA = LAK
LORBIT = 1
RWIGS = 1.2 1.45 1.39

       N       E                     dE             d eps       ncg     rms          rms(c)
DAV:  27     0.659716542824E+03    0.10365E-03   -0.21217E-04  4176   0.121E-01    0.220E-01
DAV:  28     0.659716539813E+03   -0.30112E-05   -0.88412E-05  3488   0.955E-02
   1 F= 0.65971654E+03 E0= 0.65971654E+03  d E =-.826115E-17

band   149 # energy   -0.34518256 # occ.  2.00000000
ion      s     py     pz     px    dxy    dyz    dz2    dxz  x2-y2  fy3x2   fxyz   fyz2    fz3   fxz2   fzx2    fx3    tot
    1  0.000  0.006  0.001  0.001  0.000  0.000  0.000  0.000  0.000  0.000  0.000  0.000  0.000  0.000  0.000  0.000  0.009
    2  0.000  0.015  0.000  0.002  0.000  0.000  0.000  0.000  0.000  0.000  0.000  0.000  0.000  0.000  0.000  0.000  0.018
    3  0.000  0.001  0.004  0.004  0.000  0.000  0.000  0.000  0.000  0.000  0.000  0.000  0.000  0.000  0.000  0.000  0.009
    4  0.000  0.001  0.001  0.001  0.000  0.000  0.000  0.000  0.000  0.000  0.000  0.000  0.000  0.000  0.000  0.000  0.003
    5  0.000  0.001  0.000  0.000  0.000  0.000  0.000  0.000  0.000  0.000  0.000  0.000  0.000  0.000  0.000  0.000  0.001
    6  0.000  0.000  0.005  0.002  0.000  0.000  0.000  0.000  0.000  0.000  0.000  0.000  0.000  0.000  0.000  0.000  0.008
    7  0.000  0.001  0.001  0.001  0.000  0.000  0.000  0.000  0.000  0.000  0.000  0.000  0.000  0.000  0.000  0.000  0.003
    8  0.000  0.003  0.003  0.001  0.000  0.000  0.000  0.000  0.000  0.000  0.000  0.000  0.000  0.000  0.000  0.000  0.006
    9  0.000  0.001  0.001  0.003  0.000  0.000  0.000  0.000  0.000  0.000  0.000  0.000  0.000  0.000  0.000  0.000  0.005
   10  0.000  0.000  0.000  0.001  0.000  0.000  0.000  0.000  0.000  0.000  0.000  0.000  0.000  0.000  0.000  0.000  0.001
   11  0.000  0.004  0.000  0.001  0.000  0.000  0.000  0.000  0.000  0.000  0.000  0.000  0.000  0.000  0.000  0.000  0.006
   12  0.000  0.000  0.000  0.000  0.000  0.000  0.000  0.000  0.000  0.000  0.000  0.000  0.000  0.000  0.000  0.000  0.000
   13  0.000  0.002  0.000  0.000  0.000  0.000  0.000  0.000  0.000  0.000  0.000  0.000  0.000  0.000  0.000  0.000  0.003
   14  0.000  0.000  0.005  0.006  0.000  0.000  0.000  0.000  0.000  0.000  0.000  0.000  0.000  0.000  0.000  0.000  0.011
   15  0.000  0.000  0.001  0.000  0.000  0.000  0.000  0.000  0.000  0.000  0.000  0.000  0.000  0.000  0.000  0.000  0.001
   16  0.000  0.001  0.005  0.001  0.000  0.000  0.000  0.000  0.000  0.000  0.000  0.000  0.000  0.000  0.000  0.000  0.007
   17  0.000  0.000  0.004  0.001  0.000  0.000  0.000  0.000  0.000  0.000  0.000  0.000  0.000  0.000  0.000  0.000  0.005
   18  0.000  0.002  0.001  0.002  0.000  0.000  0.000  0.000  0.000  0.000  0.000  0.000  0.000  0.000  0.000  0.000  0.005
   19  0.000  0.115  0.062  0.000  0.000  0.000  0.000  0.000  0.000  0.000  0.000  0.000  0.000  0.000  0.000  0.000  0.178
   20  0.000  0.105  0.053  0.001  0.000  0.000  0.000  0.000  0.000  0.000  0.000  0.000  0.000  0.000  0.000  0.000  0.159
   21  0.000  0.000  0.000  0.000  0.000  0.000  0.000  0.000  0.000  0.000  0.000  0.000  0.000  0.000  0.000  0.000  0.001
   22  0.000  0.000  0.012  0.000  0.000  0.000  0.000  0.000  0.000  0.000  0.000  0.000  0.000  0.000  0.000  0.000  0.012
   23  0.000  0.000  0.000  0.000  0.000  0.000  0.000  0.000  0.000  0.000  0.000  0.000  0.000  0.000  0.000  0.000  0.001
   24  0.000  0.001  0.003  0.001  0.000  0.000  0.000  0.000  0.000  0.000  0.000  0.000  0.000  0.000  0.000  0.000  0.004
   25  0.000  0.000  0.005  0.001  0.000  0.000  0.000  0.000  0.000  0.000  0.000  0.000  0.000  0.000  0.000  0.000  0.006
   26  0.000  0.074  0.026  0.000  0.000  0.000  0.000  0.000  0.000  0.000  0.000  0.000  0.000  0.000  0.000  0.000  0.101
   27  0.000  0.001  0.004  0.000  0.000  0.000  0.000  0.000  0.000  0.000  0.000  0.000  0.000  0.000  0.000  0.000  0.004
   28  0.000  0.041  0.015  0.000  0.000  0.000  0.000  0.000  0.000  0.000  0.000  0.000  0.000  0.000  0.000  0.000  0.056
   29  0.000  0.000  0.000  0.000  0.000  0.000  0.000  0.000  0.000  0.000  0.000  0.000  0.000  0.000  0.000  0.000  0.001
   30  0.000  0.000  0.000  0.000  0.000  0.000  0.000  0.000  0.000  0.000  0.000  0.000  0.000  0.000  0.000  0.000  0.000
   31  0.000  0.000  0.000  0.000  0.000  0.000  0.000  0.000  0.000  0.000  0.000  0.000  0.000  0.000  0.000  0.000  0.000
   32  0.000  0.000  0.000  0.000  0.000  0.000  0.000  0.000  0.000  0.000  0.000  0.000  0.000  0.000  0.000  0.000  0.001
   33  0.008  0.001  0.000  0.004  0.000  0.000  0.000  0.000  0.000  0.000  0.000  0.000  0.000  0.000  0.000  0.000  0.014
   34  0.001  0.000  0.000  0.000  0.000  0.000  0.000  0.000  0.000  0.000  0.000  0.000  0.000  0.000  0.000  0.000  0.002
   35  0.000  0.000  0.000  0.000  0.000  0.000  0.000  0.000  0.000  0.000  0.000  0.000  0.000  0.000  0.000  0.000  0.001
   36  0.002  0.000  0.000  0.000  0.000  0.000  0.000  0.000  0.000  0.000  0.000  0.000  0.000  0.000  0.000  0.000  0.002
tot    0.012  0.376  0.212  0.038  0.001  0.001  0.001  0.001  0.001  0.000  0.000  0.000  0.000  0.000  0.000  0.000  0.643
```

The filled states of r²SCAN, per eV and atom, summed from VASP's projections with a Gaussian of standard deviation 0.15 eV, and the two spectra in barns per eV and atom, are below. Rows with next to no filled states are left out.

| Binding energy (eV) | Br s | Br p | Br d | Rb s | Rb p | Sb s | Sb p | Sb d | Sb f | At 1.5 keV | At 6 keV |
| --- | --- | --- | --- | --- | --- | --- | --- | --- | --- | --- | --- |
| -0.4 | 0.000 | 0.002 | 0.000 | 0.000 | 0.000 | 0.000 | 0.000 | 0.000 | 0.000 | 36.1 | 0.997 |
| -0.2 | 0.000 | 0.047 | 0.000 | 0.000 | 0.000 | 0.000 | 0.000 | 0.000 | 0.000 | 132 | 3.66 |
| 0.0 | 0.000 | 0.218 | 0.001 | 0.000 | 0.000 | 0.003 | 0.002 | 0.000 | 0.000 | 323 | 8.99 |
| 0.2 | 0.001 | 0.426 | 0.001 | 0.000 | 0.000 | 0.009 | 0.008 | 0.001 | 0.001 | 597 | 16.6 |
| 0.4 | 0.001 | 0.699 | 0.001 | 0.000 | 0.000 | 0.012 | 0.012 | 0.002 | 0.002 | 908 | 25.1 |
| 0.6 | 0.002 | 0.967 | 0.001 | 0.000 | 0.001 | 0.008 | 0.011 | 0.004 | 0.003 | 1180 | 32.3 |
| 0.8 | 0.002 | 1.086 | 0.001 | 0.000 | 0.001 | 0.006 | 0.010 | 0.005 | 0.004 | 1320 | 36 |
| 1.0 | 0.003 | 1.023 | 0.001 | 0.000 | 0.002 | 0.005 | 0.010 | 0.006 | 0.004 | 1320 | 35.9 |
| 1.2 | 0.003 | 0.931 | 0.001 | 0.000 | 0.002 | 0.004 | 0.009 | 0.007 | 0.004 | 1250 | 33.8 |
| 1.4 | 0.004 | 0.883 | 0.001 | 0.000 | 0.003 | 0.003 | 0.007 | 0.009 | 0.004 | 1150 | 31 |
| 1.6 | 0.004 | 0.755 | 0.001 | 0.000 | 0.002 | 0.003 | 0.007 | 0.012 | 0.003 | 1020 | 27.4 |
| 1.8 | 0.004 | 0.604 | 0.001 | 0.000 | 0.002 | 0.003 | 0.007 | 0.013 | 0.001 | 886 | 23.8 |
| 2.0 | 0.004 | 0.543 | 0.001 | 0.000 | 0.002 | 0.003 | 0.009 | 0.012 | 0.001 | 798 | 21.4 |
| 2.2 | 0.004 | 0.544 | 0.001 | 0.000 | 0.003 | 0.003 | 0.011 | 0.012 | 0.000 | 744 | 20 |
| 2.4 | 0.003 | 0.509 | 0.001 | 0.001 | 0.003 | 0.003 | 0.012 | 0.010 | 0.000 | 662 | 18 |
| 2.6 | 0.003 | 0.369 | 0.001 | 0.001 | 0.002 | 0.003 | 0.015 | 0.006 | 0.000 | 528 | 14.5 |
| 2.8 | 0.002 | 0.257 | 0.001 | 0.000 | 0.001 | 0.003 | 0.018 | 0.003 | 0.000 | 384 | 10.8 |
| 3.0 | 0.002 | 0.149 | 0.001 | 0.000 | 0.000 | 0.002 | 0.021 | 0.002 | 0.000 | 286 | 8.31 |
| 3.2 | 0.004 | 0.134 | 0.001 | 0.000 | 0.000 | 0.001 | 0.039 | 0.002 | 0.000 | 262 | 7.92 |
| 3.4 | 0.006 | 0.198 | 0.002 | 0.000 | 0.000 | 0.000 | 0.064 | 0.003 | 0.000 | 262 | 8.09 |
| 3.6 | 0.004 | 0.127 | 0.001 | 0.000 | 0.000 | 0.000 | 0.041 | 0.002 | 0.000 | 230 | 7.2 |
| 3.8 | 0.003 | 0.062 | 0.001 | 0.000 | 0.000 | 0.000 | 0.021 | 0.000 | 0.000 | 236 | 7.57 |
| 4.0 | 0.013 | 0.197 | 0.003 | 0.000 | 0.000 | 0.000 | 0.073 | 0.000 | 0.000 | 349 | 11.4 |
| 4.2 | 0.021 | 0.333 | 0.004 | 0.000 | 0.001 | 0.000 | 0.125 | 0.000 | 0.001 | 472 | 15.4 |
| 4.4 | 0.017 | 0.322 | 0.004 | 0.000 | 0.001 | 0.000 | 0.112 | 0.000 | 0.001 | 474 | 15.3 |
| 4.6 | 0.010 | 0.227 | 0.002 | 0.000 | 0.000 | 0.000 | 0.055 | 0.000 | 0.000 | 361 | 11.4 |
| 4.8 | 0.005 | 0.139 | 0.001 | 0.000 | 0.000 | 0.000 | 0.017 | 0.000 | 0.000 | 213 | 6.58 |
| 5.0 | 0.001 | 0.035 | 0.000 | 0.000 | 0.000 | 0.000 | 0.003 | 0.000 | 0.000 | 93 | 2.81 |
| 5.2 | 0.000 | 0.002 | 0.000 | 0.000 | 0.000 | 0.000 | 0.000 | 0.000 | 0.000 | 27 | 0.807 |
| 7.8 | 0.003 | 0.002 | 0.000 | 0.000 | 0.000 | 0.011 | 0.000 | 0.000 | 0.000 | 52 | 3.13 |
| 8.0 | 0.018 | 0.017 | 0.001 | 0.000 | 0.000 | 0.084 | 0.000 | 0.000 | 0.000 | 114 | 6.83 |
| 8.2 | 0.028 | 0.027 | 0.001 | 0.000 | 0.000 | 0.132 | 0.000 | 0.000 | 0.000 | 152 | 9.13 |
| 8.4 | 0.016 | 0.014 | 0.001 | 0.000 | 0.001 | 0.063 | 0.000 | 0.000 | 0.000 | 164 | 9.72 |
| 8.6 | 0.037 | 0.027 | 0.002 | 0.000 | 0.003 | 0.101 | 0.000 | 0.000 | 0.000 | 195 | 11.4 |
| 8.8 | 0.056 | 0.042 | 0.002 | 0.000 | 0.004 | 0.155 | 0.000 | 0.000 | 0.000 | 219 | 12.4 |
| 9.0 | 0.029 | 0.022 | 0.001 | 0.000 | 0.004 | 0.080 | 0.000 | 0.000 | 0.000 | 229 | 11 |
| 9.2 | 0.004 | 0.003 | 0.000 | 0.000 | 0.074 | 0.011 | 0.000 | 0.000 | 0.000 | 381 | 13.1 |
| 9.4 | 0.001 | 0.001 | 0.000 | 0.000 | 0.531 | 0.002 | 0.000 | 0.000 | 0.000 | 728 | 22 |
| 9.6 | 0.002 | 0.002 | 0.000 | 0.000 | 0.944 | 0.003 | 0.000 | 0.000 | 0.000 | 931 | 27.6 |
| 9.8 | 0.001 | 0.001 | 0.000 | 0.000 | 0.525 | 0.001 | 0.000 | 0.000 | 0.000 | 712 | 21 |
| 10.0 | 0.000 | 0.000 | 0.000 | 0.000 | 0.082 | 0.000 | 0.000 | 0.000 | 0.000 | 320 | 9.47 |
| 10.2 | 0.000 | 0.000 | 0.000 | 0.000 | 0.003 | 0.000 | 0.000 | 0.000 | 0.000 | 84 | 2.48 |
| 12.6 | 0.008 | 0.000 | 0.000 | 0.000 | 0.000 | 0.000 | 0.000 | 0.000 | 0.000 | 43.8 | 2.63 |
| 12.8 | 0.072 | 0.001 | 0.000 | 0.000 | 0.000 | 0.000 | 0.000 | 0.000 | 0.000 | 109 | 6.55 |
| 13.0 | 0.147 | 0.002 | 0.000 | 0.000 | 0.000 | 0.000 | 0.000 | 0.000 | 0.000 | 167 | 10 |
| 13.2 | 0.142 | 0.002 | 0.000 | 0.000 | 0.000 | 0.000 | 0.000 | 0.000 | 0.000 | 176 | 10.5 |
| 13.4 | 0.063 | 0.001 | 0.000 | 0.000 | 0.000 | 0.000 | 0.000 | 0.000 | 0.000 | 192 | 11.4 |
| 13.6 | 0.101 | 0.000 | 0.000 | 0.000 | 0.000 | 0.000 | 0.000 | 0.001 | 0.000 | 388 | 23 |
| 13.8 | 0.522 | 0.001 | 0.000 | 0.000 | 0.000 | 0.000 | 0.003 | 0.004 | 0.000 | 837 | 49.6 |
| 14.0 | 1.080 | 0.002 | 0.000 | 0.000 | 0.000 | 0.001 | 0.010 | 0.008 | 0.001 | 1270 | 75.7 |
| 14.2 | 1.027 | 0.003 | 0.000 | 0.000 | 0.000 | 0.001 | 0.016 | 0.004 | 0.001 | 1380 | 82.1 |
| 14.4 | 0.827 | 0.003 | 0.000 | 0.000 | 0.001 | 0.004 | 0.016 | 0.001 | 0.001 | 1150 | 68.5 |
| 14.6 | 0.480 | 0.003 | 0.000 | 0.000 | 0.000 | 0.015 | 0.009 | 0.000 | 0.001 | 773 | 46.4 |
| 14.8 | 0.213 | 0.002 | 0.000 | 0.000 | 0.000 | 0.016 | 0.003 | 0.000 | 0.000 | 450 | 27.1 |
| 15.0 | 0.105 | 0.002 | 0.000 | 0.000 | 0.000 | 0.015 | 0.000 | 0.000 | 0.000 | 302 | 18.2 |
| 15.2 | 0.215 | 0.004 | 0.000 | 0.000 | 0.000 | 0.037 | 0.000 | 0.000 | 0.000 | 291 | 17.6 |
| 15.4 | 0.188 | 0.004 | 0.000 | 0.000 | 0.000 | 0.030 | 0.000 | 0.000 | 0.000 | 280 | 16.9 |
| 15.6 | 0.129 | 0.003 | 0.001 | 0.000 | 0.000 | 0.007 | 0.000 | 0.000 | 0.000 | 239 | 14.4 |
| 15.8 | 0.152 | 0.004 | 0.001 | 0.000 | 0.000 | 0.001 | 0.000 | 0.000 | 0.000 | 200 | 12 |
| 16.0 | 0.114 | 0.003 | 0.001 | 0.000 | 0.000 | 0.000 | 0.000 | 0.000 | 0.000 | 144 | 8.6 |
| 16.2 | 0.026 | 0.001 | 0.000 | 0.000 | 0.000 | 0.000 | 0.000 | 0.000 | 0.000 | 71.4 | 4.26 |
| 16.4 | 0.001 | 0.000 | 0.000 | 0.000 | 0.000 | 0.000 | 0.000 | 0.000 | 0.000 | 21.5 | 1.28 |
| 25.6 | 0.000 | 0.000 | 0.000 | 0.012 | 0.000 | 0.000 | 0.000 | 0.000 | 0.000 | 94.3 | 5.85 |
| 25.8 | 0.000 | 0.000 | 0.000 | 0.125 | 0.000 | 0.000 | 0.000 | 0.000 | 0.000 | 246 | 15.3 |
| 26.0 | 0.000 | 0.000 | 0.000 | 0.315 | 0.000 | 0.000 | 0.000 | 0.000 | 0.000 | 375 | 23.3 |
| 26.2 | 0.000 | 0.000 | 0.000 | 0.252 | 0.000 | 0.000 | 0.000 | 0.000 | 0.000 | 340 | 21.1 |
| 26.4 | 0.000 | 0.000 | 0.000 | 0.066 | 0.000 | 0.000 | 0.000 | 0.000 | 0.000 | 184 | 11.4 |
| 26.6 | 0.000 | 0.000 | 0.000 | 0.004 | 0.000 | 0.000 | 0.000 | 0.000 | 0.000 | 58.6 | 3.64 |
| 29.0 | 0.000 | 0.000 | 0.000 | 0.000 | 0.000 | 0.000 | 0.000 | 0.017 | 0.000 | 713 | 9.82 |
| 29.2 | 0.000 | 0.000 | 0.000 | 0.000 | 0.000 | 0.000 | 0.000 | 0.334 | 0.000 | 2120 | 29.3 |
| 29.4 | 0.000 | 0.000 | 0.000 | 0.000 | 0.000 | 0.000 | 0.000 | 1.284 | 0.000 | 3480 | 48 |
| 29.6 | 0.000 | 0.000 | 0.000 | 0.000 | 0.000 | 0.000 | 0.000 | 0.966 | 0.000 | 3170 | 43.7 |
| 29.8 | 0.000 | 0.000 | 0.000 | 0.000 | 0.000 | 0.000 | 0.000 | 0.144 | 0.000 | 1860 | 25.6 |
| 30.0 | 0.000 | 0.000 | 0.000 | 0.000 | 0.000 | 0.000 | 0.000 | 0.080 | 0.000 | 1790 | 24.6 |
| 30.2 | 0.000 | 0.000 | 0.000 | 0.000 | 0.000 | 0.000 | 0.000 | 0.734 | 0.000 | 3540 | 48.8 |
| 30.4 | 0.001 | 0.000 | 0.000 | 0.000 | 0.000 | 0.000 | 0.000 | 1.827 | 0.000 | 5120 | 70.6 |
| 30.6 | 0.000 | 0.000 | 0.000 | 0.000 | 0.000 | 0.000 | 0.000 | 1.263 | 0.000 | 4350 | 59.9 |
| 30.8 | 0.000 | 0.000 | 0.000 | 0.000 | 0.000 | 0.000 | 0.000 | 0.209 | 0.000 | 2120 | 29.2 |
| 31.0 | 0.000 | 0.000 | 0.000 | 0.000 | 0.000 | 0.000 | 0.000 | 0.007 | 0.000 | 585 | 8.06 |

The peaks at 1.5 keV are below. A peak's place in LAK is the energy that has the same share of the electrons above it.

| Phase | Binding energy (eV) | In LAK (eV) | Height (b/eV per atom) | Made of |
| --- | --- | --- | --- | --- |
| S1 | 0.9 ± <0.1 | 0.9 | 1330 | Br p 97% |
| S1 | 4.3 ± 0.1 | 4.2 | 491 | Br p 74%, Sb p 21% |
| S1 | 9.6 ± <0.1 | 9.6 | 931 | Rb p 99% |
| S1 | 14.2 ± <0.1 | 14.2 | 1380 | Br s 97% |
| S1 | 26.1 ± 0.1 | 26.2 | 381 | Rb s 100% |
| S1 | 29.5 ± 0.2 | 29.7 | 3570 | Sb d 100% |
| S1 | 30.4 ± 0.2 | 30.6 | 5120 | Sb d 100% |

### RbSbBr6, a competing phase

In r²SCAN, on a 5×5×2 mesh, the highest filled level is at -0.0663 eV. The settings and the last cycles are below, and then, as a sample of VASP's projections, those of the highest filled band at the first k-point. The atoms are 12 Br, 2 Rb, 2 Sb, in that order.

```
ENCUT = 500
ISMEAR = 0
SIGMA = 0.03
METAGGA = R2SCAN
LORBIT = 1
RWIGS = 1.2 1.45 1.39

       N       E                     dE             d eps       ncg     rms          rms(c)
DAV:   6    -0.257409539158E+03    0.26565E-05   -0.11747E-03  5096   0.320E-01    0.365E-01
DAV:   7    -0.257409538672E+03    0.48522E-06   -0.13855E-04  3296   0.693E-02
   1 F= -.25740954E+03 E0= -.25740954E+03  d E =-.664660E-31

band    66 # energy   -0.08213821 # occ.  2.00000000
ion      s     py     pz     px    dxy    dyz    dz2    dxz  x2-y2  fy3x2   fxyz   fyz2    fz3   fxz2   fzx2    fx3    tot
    1  0.000  0.001  0.035  0.024  0.000  0.000  0.000  0.000  0.000  0.000  0.000  0.000  0.000  0.000  0.000  0.000  0.061
    2  0.000  0.001  0.035  0.024  0.000  0.000  0.000  0.000  0.000  0.000  0.000  0.000  0.000  0.000  0.000  0.000  0.061
    3  0.000  0.001  0.035  0.024  0.000  0.000  0.000  0.000  0.000  0.000  0.000  0.000  0.000  0.000  0.000  0.000  0.061
    4  0.000  0.001  0.035  0.024  0.000  0.000  0.000  0.000  0.000  0.000  0.000  0.000  0.000  0.000  0.000  0.000  0.061
    5  0.000  0.004  0.016  0.059  0.000  0.000  0.000  0.000  0.000  0.000  0.000  0.000  0.000  0.000  0.000  0.000  0.079
    6  0.000  0.004  0.016  0.059  0.000  0.000  0.000  0.000  0.000  0.000  0.000  0.000  0.000  0.000  0.000  0.000  0.079
    7  0.000  0.004  0.016  0.059  0.000  0.000  0.000  0.000  0.000  0.000  0.000  0.000  0.000  0.000  0.000  0.000  0.079
    8  0.000  0.004  0.016  0.059  0.000  0.000  0.000  0.000  0.000  0.000  0.000  0.000  0.000  0.000  0.000  0.000  0.079
    9  0.000  0.000  0.020  0.002  0.000  0.000  0.000  0.000  0.000  0.000  0.000  0.000  0.000  0.000  0.000  0.000  0.023
   10  0.000  0.000  0.020  0.002  0.000  0.000  0.000  0.000  0.000  0.000  0.000  0.000  0.000  0.000  0.000  0.000  0.023
   11  0.000  0.000  0.020  0.002  0.000  0.000  0.000  0.000  0.000  0.000  0.000  0.000  0.000  0.000  0.000  0.000  0.023
   12  0.000  0.000  0.020  0.002  0.000  0.000  0.000  0.000  0.000  0.000  0.000  0.000  0.000  0.000  0.000  0.000  0.023
   13 -0.000  0.000  0.000  0.000  0.000  0.000  0.000  0.000  0.000  0.000  0.000  0.000  0.000  0.000  0.000  0.000  0.000
   14 -0.000  0.000  0.000  0.000  0.000  0.000  0.000  0.000  0.000  0.000  0.000  0.000  0.000  0.000  0.000  0.000  0.000
   15  0.000  0.000  0.000  0.000  0.000  0.000  0.000  0.000  0.000  0.000  0.000  0.000  0.000  0.000  0.000  0.000  0.000
   16  0.000  0.000  0.000  0.000  0.000  0.000  0.000  0.000  0.000  0.000  0.000  0.000  0.000  0.000  0.000  0.000  0.000
tot    0.001  0.023  0.286  0.343  0.000  0.000  0.000  0.000  0.000  0.000  0.000  0.000  0.000  0.000  0.000  0.000  0.654
```

In LAK, on a 5×5×2 mesh, the highest filled level is at -0.0368 eV. The settings and the last cycles are below, and then, as a sample of VASP's projections, those of the highest filled band at the first k-point. The atoms are 12 Br, 2 Rb, 2 Sb, in that order.

```
ENCUT = 500
ISMEAR = 0
SIGMA = 0.03
METAGGA = LAK
LORBIT = 1
RWIGS = 1.2 1.45 1.39

       N       E                     dE             d eps       ncg     rms          rms(c)
DAV:  18     0.288200173287E+03    0.27694E-04   -0.56873E-04  2744   0.724E-02    0.447E-01
DAV:  19     0.288200188079E+03    0.14792E-04   -0.44306E-05  2192   0.627E-02
   1 F= 0.28820019E+03 E0= 0.28820019E+03  d E =-.242252E-24

band    66 # energy   -0.05641349 # occ.  2.00000000
ion      s     py     pz     px    dxy    dyz    dz2    dxz  x2-y2  fy3x2   fxyz   fyz2    fz3   fxz2   fzx2    fx3    tot
    1  0.000  0.001  0.035  0.024  0.000  0.000  0.000  0.000  0.000  0.000  0.000  0.000  0.000  0.000  0.000  0.000  0.061
    2  0.000  0.001  0.035  0.024  0.000  0.000  0.000  0.000  0.000  0.000  0.000  0.000  0.000  0.000  0.000  0.000  0.061
    3  0.000  0.001  0.035  0.024  0.000  0.000  0.000  0.000  0.000  0.000  0.000  0.000  0.000  0.000  0.000  0.000  0.061
    4  0.000  0.001  0.035  0.024  0.000  0.000  0.000  0.000  0.000  0.000  0.000  0.000  0.000  0.000  0.000  0.000  0.061
    5  0.000  0.004  0.015  0.059  0.000  0.000  0.000  0.000  0.000  0.000  0.000  0.000  0.000  0.000  0.000  0.000  0.079
    6  0.000  0.004  0.015  0.059  0.000  0.000  0.000  0.000  0.000  0.000  0.000  0.000  0.000  0.000  0.000  0.000  0.079
    7  0.000  0.004  0.015  0.059  0.000  0.000  0.000  0.000  0.000  0.000  0.000  0.000  0.000  0.000  0.000  0.000  0.079
    8  0.000  0.004  0.015  0.059  0.000  0.000  0.000  0.000  0.000  0.000  0.000  0.000  0.000  0.000  0.000  0.000  0.079
    9  0.000  0.000  0.020  0.002  0.000  0.000  0.000  0.000  0.000  0.000  0.000  0.000  0.000  0.000  0.000  0.000  0.023
   10  0.000  0.000  0.020  0.002  0.000  0.000  0.000  0.000  0.000  0.000  0.000  0.000  0.000  0.000  0.000  0.000  0.023
   11  0.000  0.000  0.020  0.002  0.000  0.000  0.000  0.000  0.000  0.000  0.000  0.000  0.000  0.000  0.000  0.000  0.023
   12  0.000  0.000  0.020  0.002  0.000  0.000  0.000  0.000  0.000  0.000  0.000  0.000  0.000  0.000  0.000  0.000  0.023
   13  0.000  0.000  0.000  0.000  0.000  0.000  0.000  0.000  0.000  0.000  0.000  0.000  0.000  0.000  0.000  0.000  0.000
   14  0.000  0.000  0.000  0.000  0.000  0.000  0.000  0.000  0.000  0.000  0.000  0.000  0.000  0.000  0.000  0.000  0.000
   15  0.000  0.000  0.000  0.000  0.000  0.000  0.000  0.000  0.000  0.000  0.000  0.000  0.000  0.000  0.000  0.000  0.000
   16  0.000  0.000  0.000  0.000  0.000  0.000  0.000  0.000  0.000  0.000  0.000  0.000  0.000  0.000  0.000  0.000  0.000
tot    0.000  0.023  0.283  0.343  0.000  0.000  0.000  0.000  0.000  0.000  0.000  0.000  0.000  0.000  0.000  0.000  0.651
```

The filled states of r²SCAN, per eV and atom, summed from VASP's projections with a Gaussian of standard deviation 0.15 eV, and the two spectra in barns per eV and atom, are below. Rows with next to no filled states are left out.

| Binding energy (eV) | Br s | Br p | Br d | Rb s | Rb p | Sb s | Sb p | Sb d | Sb f | At 1.5 keV | At 6 keV |
| --- | --- | --- | --- | --- | --- | --- | --- | --- | --- | --- | --- |
| -0.4 | 0.000 | 0.003 | 0.000 | 0.000 | 0.000 | 0.000 | 0.000 | 0.000 | 0.000 | 61.2 | 1.66 |
| -0.2 | 0.000 | 0.067 | 0.000 | 0.000 | 0.000 | 0.000 | 0.000 | 0.000 | 0.000 | 245 | 6.62 |
| 0.0 | 0.000 | 0.429 | 0.000 | 0.000 | 0.000 | 0.000 | 0.001 | 0.001 | 0.001 | 611 | 16.5 |
| 0.2 | 0.001 | 0.924 | 0.000 | 0.000 | 0.001 | 0.000 | 0.002 | 0.002 | 0.002 | 1030 | 27.8 |
| 0.4 | 0.001 | 1.085 | 0.001 | 0.000 | 0.001 | 0.001 | 0.004 | 0.004 | 0.003 | 1290 | 35 |
| 0.6 | 0.002 | 1.095 | 0.001 | 0.000 | 0.002 | 0.001 | 0.006 | 0.006 | 0.005 | 1370 | 36.9 |
| 0.8 | 0.002 | 0.996 | 0.001 | 0.000 | 0.002 | 0.001 | 0.006 | 0.008 | 0.005 | 1340 | 36 |
| 1.0 | 0.003 | 0.971 | 0.001 | 0.000 | 0.003 | 0.002 | 0.006 | 0.012 | 0.005 | 1280 | 34.3 |
| 1.2 | 0.004 | 0.897 | 0.001 | 0.000 | 0.004 | 0.002 | 0.005 | 0.014 | 0.004 | 1180 | 31.6 |
| 1.4 | 0.004 | 0.758 | 0.001 | 0.001 | 0.003 | 0.002 | 0.005 | 0.015 | 0.003 | 1040 | 27.7 |
| 1.6 | 0.004 | 0.611 | 0.001 | 0.001 | 0.003 | 0.001 | 0.005 | 0.015 | 0.002 | 895 | 23.7 |
| 1.8 | 0.003 | 0.530 | 0.001 | 0.000 | 0.003 | 0.001 | 0.004 | 0.014 | 0.001 | 801 | 21.2 |
| 2.0 | 0.003 | 0.537 | 0.001 | 0.000 | 0.004 | 0.001 | 0.004 | 0.014 | 0.001 | 763 | 20.2 |
| 2.2 | 0.003 | 0.574 | 0.001 | 0.001 | 0.004 | 0.001 | 0.003 | 0.015 | 0.000 | 697 | 18.4 |
| 2.4 | 0.002 | 0.417 | 0.001 | 0.001 | 0.003 | 0.000 | 0.002 | 0.010 | 0.000 | 508 | 13.4 |
| 2.6 | 0.000 | 0.107 | 0.000 | 0.000 | 0.001 | 0.000 | 0.000 | 0.003 | 0.000 | 254 | 6.72 |
| 2.8 | 0.000 | 0.007 | 0.000 | 0.000 | 0.000 | 0.000 | 0.000 | 0.000 | 0.000 | 79.3 | 2.1 |
| 3.4 | 0.000 | 0.005 | 0.000 | 0.000 | 0.000 | 0.000 | 0.002 | 0.000 | 0.000 | 82.2 | 2.73 |
| 3.6 | 0.005 | 0.082 | 0.001 | 0.000 | 0.000 | 0.000 | 0.036 | 0.000 | 0.000 | 271 | 9 |
| 3.8 | 0.022 | 0.342 | 0.005 | 0.000 | 0.001 | 0.000 | 0.148 | 0.000 | 0.001 | 553 | 18.3 |
| 4.0 | 0.033 | 0.543 | 0.007 | 0.000 | 0.001 | 0.000 | 0.228 | 0.000 | 0.002 | 708 | 23.4 |
| 4.2 | 0.022 | 0.380 | 0.005 | 0.000 | 0.001 | 0.000 | 0.155 | 0.000 | 0.001 | 573 | 18.9 |
| 4.4 | 0.005 | 0.090 | 0.001 | 0.000 | 0.000 | 0.000 | 0.036 | 0.000 | 0.000 | 288 | 9.47 |
| 4.6 | 0.000 | 0.006 | 0.000 | 0.000 | 0.000 | 0.000 | 0.002 | 0.000 | 0.000 | 87.7 | 2.88 |
| 8.0 | 0.001 | 0.001 | 0.000 | 0.000 | 0.000 | 0.002 | 0.000 | 0.000 | 0.000 | 53.5 | 3.11 |
| 8.2 | 0.019 | 0.013 | 0.001 | 0.000 | 0.002 | 0.050 | 0.000 | 0.000 | 0.000 | 171 | 9.93 |
| 8.4 | 0.087 | 0.062 | 0.004 | 0.000 | 0.008 | 0.231 | 0.000 | 0.000 | 0.000 | 303 | 17.5 |
| 8.6 | 0.078 | 0.058 | 0.003 | 0.000 | 0.007 | 0.213 | 0.000 | 0.000 | 0.000 | 317 | 17.7 |
| 8.8 | 0.015 | 0.012 | 0.001 | 0.000 | 0.005 | 0.043 | 0.000 | 0.000 | 0.000 | 325 | 14.1 |
| 9.0 | 0.001 | 0.001 | 0.000 | 0.000 | 0.144 | 0.003 | 0.000 | 0.000 | 0.000 | 678 | 21.4 |
| 9.2 | 0.002 | 0.002 | 0.000 | 0.000 | 1.147 | 0.004 | 0.000 | 0.000 | 0.000 | 1310 | 38.8 |
| 9.4 | 0.003 | 0.003 | 0.000 | 0.000 | 1.568 | 0.005 | 0.000 | 0.000 | 0.000 | 1450 | 42.8 |
| 9.6 | 0.001 | 0.001 | 0.000 | 0.000 | 0.366 | 0.001 | 0.000 | 0.000 | 0.000 | 872 | 25.8 |
| 9.8 | 0.000 | 0.000 | 0.000 | 0.000 | 0.015 | 0.000 | 0.000 | 0.000 | 0.000 | 284 | 8.41 |
| 13.2 | 0.008 | 0.000 | 0.000 | 0.000 | 0.000 | 0.000 | 0.000 | 0.000 | 0.000 | 167 | 9.87 |
| 13.4 | 0.198 | 0.000 | 0.000 | 0.000 | 0.000 | 0.000 | 0.000 | 0.002 | 0.000 | 563 | 33.3 |
| 13.6 | 0.906 | 0.001 | 0.000 | 0.000 | 0.000 | 0.000 | 0.002 | 0.009 | 0.000 | 1150 | 68.4 |
| 13.8 | 1.184 | 0.002 | 0.000 | 0.000 | 0.001 | 0.000 | 0.012 | 0.007 | 0.001 | 1600 | 95.1 |
| 14.0 | 1.360 | 0.005 | 0.000 | 0.000 | 0.001 | 0.001 | 0.029 | 0.001 | 0.003 | 1610 | 96.1 |
| 14.2 | 0.836 | 0.003 | 0.000 | 0.000 | 0.001 | 0.001 | 0.019 | 0.000 | 0.002 | 1140 | 68.3 |
| 14.4 | 0.145 | 0.001 | 0.000 | 0.000 | 0.000 | 0.000 | 0.003 | 0.000 | 0.000 | 544 | 32.6 |
| 14.6 | 0.023 | 0.000 | 0.000 | 0.000 | 0.000 | 0.003 | 0.000 | 0.000 | 0.000 | 262 | 15.8 |
| 14.8 | 0.181 | 0.004 | 0.000 | 0.000 | 0.000 | 0.033 | 0.000 | 0.000 | 0.000 | 311 | 18.9 |
| 15.0 | 0.372 | 0.007 | 0.001 | 0.000 | 0.000 | 0.067 | 0.000 | 0.000 | 0.000 | 381 | 23.1 |
| 15.2 | 0.157 | 0.003 | 0.000 | 0.000 | 0.000 | 0.028 | 0.000 | 0.000 | 0.000 | 275 | 16.7 |
| 15.4 | 0.014 | 0.000 | 0.000 | 0.000 | 0.000 | 0.003 | 0.000 | 0.000 | 0.000 | 111 | 6.72 |
| 25.4 | 0.000 | 0.000 | 0.000 | 0.017 | 0.000 | 0.000 | 0.000 | 0.000 | 0.000 | 179 | 11.1 |
| 25.6 | 0.000 | 0.000 | 0.000 | 0.247 | 0.000 | 0.000 | 0.000 | 0.000 | 0.000 | 456 | 28.3 |
| 25.8 | 0.000 | 0.000 | 0.000 | 0.618 | 0.000 | 0.000 | 0.000 | 0.000 | 0.000 | 626 | 38.9 |
| 26.0 | 0.000 | 0.000 | 0.000 | 0.261 | 0.000 | 0.000 | 0.000 | 0.000 | 0.000 | 464 | 28.8 |
| 26.2 | 0.000 | 0.000 | 0.000 | 0.019 | 0.000 | 0.000 | 0.000 | 0.000 | 0.000 | 186 | 11.5 |
| 29.6 | 0.000 | 0.000 | 0.000 | 0.000 | 0.000 | 0.000 | 0.000 | 0.002 | 0.000 | 609 | 8.4 |
| 29.8 | 0.000 | 0.000 | 0.000 | 0.000 | 0.000 | 0.000 | 0.000 | 0.136 | 0.000 | 2660 | 36.7 |
| 30.0 | 0.000 | 0.000 | 0.000 | 0.000 | 0.000 | 0.000 | 0.000 | 1.569 | 0.000 | 6310 | 87 |
| 30.2 | 0.001 | 0.001 | 0.000 | 0.000 | 0.000 | 0.000 | 0.000 | 3.218 | 0.000 | 8140 | 112 |
| 30.4 | 0.001 | 0.000 | 0.000 | 0.000 | 0.000 | 0.000 | 0.000 | 1.175 | 0.000 | 5700 | 78.6 |
| 30.6 | 0.000 | 0.000 | 0.000 | 0.000 | 0.000 | 0.000 | 0.000 | 0.077 | 0.000 | 2170 | 29.9 |
| 30.8 | 0.000 | 0.000 | 0.000 | 0.000 | 0.000 | 0.000 | 0.000 | 0.001 | 0.000 | 449 | 6.19 |

The peaks at 1.5 keV are below. A peak's place in LAK is the energy that has the same share of the electrons above it.

| Phase | Binding energy (eV) | In LAK (eV) | Height (b/eV per atom) | Made of |
| --- | --- | --- | --- | --- |
| RbSbBr6 | 0.6 ± <0.1 | 0.6 | 1370 | Br p 97% |
| RbSbBr6 | 4.0 ± 0.1 | 3.9 | 708 | Br p 71%, Sb p 24% |
| RbSbBr6 | 9.3 ± <0.1 | 9.3 | 1480 | Rb p 99% |
| RbSbBr6 | 13.9 ± <0.1 | 13.9 | 1670 | Br s 98% |
| RbSbBr6 | 15.0 ± <0.1 | 15.0 | 381 | Br s 88%, Sb s 11% |
| RbSbBr6 | 25.8 ± 0.1 | 25.9 | 626 | Rb s 100% |
| RbSbBr6 | 30.2 ± 0.2 | 30.4 | 8140 | Sb d 100% |

### SbBr3, a competing phase

In r²SCAN, on a 5×4×3 mesh, the highest filled level is at 0.0732 eV. The settings and the last cycles are below, and then, as a sample of VASP's projections, those of the highest filled band at the first k-point. The atoms are 12 Br, 4 Sb, in that order.

```
ENCUT = 500
ISMEAR = 0
SIGMA = 0.03
METAGGA = R2SCAN
LORBIT = 1
RWIGS = 1.2 1.39

       N       E                     dE             d eps       ncg     rms          rms(c)
DAV:   6    -0.273000079775E+03   -0.61450E-04   -0.95774E-05  3712   0.202E-01    0.239E-02
DAV:   7    -0.273000064321E+03    0.15454E-04   -0.10739E-04  3880   0.877E-02
   1 F= -.27300006E+03 E0= -.27300006E+03  d E =-.208250E-20

band    72 # energy   -0.09465182 # occ.  2.00000000
ion      s     py     pz     px    dxy    dyz    dz2    dxz  x2-y2  fy3x2   fxyz   fyz2    fz3   fxz2   fzx2    fx3    tot
    1  0.000  0.040  0.020  0.002  0.000  0.000  0.000  0.000  0.000  0.000  0.000  0.000  0.000  0.000  0.000  0.000  0.062
    2  0.000  0.016  0.001  0.004  0.000  0.000  0.000  0.000  0.000  0.000  0.000  0.000  0.000  0.000  0.000  0.000  0.022
    3  0.000  0.044  0.014  0.001  0.000  0.000  0.000  0.000  0.000  0.000  0.000  0.000  0.000  0.000  0.000  0.000  0.059
    4  0.000  0.044  0.014  0.001  0.000  0.000  0.000  0.000  0.000  0.000  0.000  0.000  0.000  0.000  0.000  0.000  0.059
    5  0.000  0.016  0.001  0.004  0.000  0.000  0.000  0.000  0.000  0.000  0.000  0.000  0.000  0.000  0.000  0.000  0.022
    6  0.000  0.040  0.020  0.002  0.000  0.000  0.000  0.000  0.000  0.000  0.000  0.000  0.000  0.000  0.000  0.000  0.062
    7  0.000  0.040  0.020  0.002  0.000  0.000  0.000  0.000  0.000  0.000  0.000  0.000  0.000  0.000  0.000  0.000  0.062
    8  0.000  0.016  0.001  0.004  0.000  0.000  0.000  0.000  0.000  0.000  0.000  0.000  0.000  0.000  0.000  0.000  0.022
    9  0.000  0.044  0.014  0.001  0.000  0.000  0.000  0.000  0.000  0.000  0.000  0.000  0.000  0.000  0.000  0.000  0.059
   10  0.000  0.044  0.014  0.001  0.000  0.000  0.000  0.000  0.000  0.000  0.000  0.000  0.000  0.000  0.000  0.000  0.059
   11  0.000  0.016  0.001  0.004  0.000  0.000  0.000  0.000  0.000  0.000  0.000  0.000  0.000  0.000  0.000  0.000  0.022
   12  0.000  0.040  0.020  0.002  0.000  0.000  0.000  0.000  0.000  0.000  0.000  0.000  0.000  0.000  0.000  0.000  0.062
   13  0.008  0.008  0.002  0.000  0.000  0.000  0.001  0.000  0.000  0.000  0.000  0.000  0.000  0.000  0.000  0.000  0.019
   14  0.008  0.008  0.002  0.000  0.000  0.000  0.001  0.000  0.000  0.000  0.000  0.000  0.000  0.000  0.000  0.000  0.019
   15  0.008  0.008  0.002  0.000  0.000  0.000  0.001  0.000  0.000  0.000  0.000  0.000  0.000  0.000  0.000  0.000  0.019
   16  0.008  0.008  0.002  0.000  0.000  0.000  0.001  0.000  0.000  0.000  0.000  0.000  0.000  0.000  0.000  0.000  0.019
tot    0.034  0.430  0.149  0.027  0.000  0.001  0.002  0.001  0.001  0.000  0.000  0.001  0.000  0.000  0.000  0.001  0.647
```

In LAK, on a 5×4×3 mesh, the highest filled level is at 0.2202 eV. The settings and the last cycles are below, and then, as a sample of VASP's projections, those of the highest filled band at the first k-point. The atoms are 12 Br, 4 Sb, in that order.

```
ENCUT = 500
ISMEAR = 0
SIGMA = 0.03
METAGGA = LAK
LORBIT = 1
RWIGS = 1.2 1.39

       N       E                     dE             d eps       ncg     rms          rms(c)
DAV:   9     0.313759701079E+03   -0.82593E-04   -0.18395E-05  2416   0.626E-02    0.296E-03
DAV:  10     0.313759696126E+03   -0.49524E-05   -0.13595E-05  2376   0.136E-01
   1 F= 0.31375970E+03 E0= 0.31375970E+03  d E =-.548538E-28

band    72 # energy    0.02332399 # occ.  2.00000000
ion      s     py     pz     px    dxy    dyz    dz2    dxz  x2-y2  fy3x2   fxyz   fyz2    fz3   fxz2   fzx2    fx3    tot
    1  0.000  0.033  0.025  0.003  0.000  0.000  0.000  0.000  0.000  0.000  0.000  0.000  0.000  0.000  0.000  0.000  0.060
    2  0.000  0.015  0.001  0.005  0.000  0.000  0.000  0.000  0.000  0.000  0.000  0.000  0.000  0.000  0.000  0.000  0.021
    3  0.000  0.038  0.018  0.000  0.000  0.000  0.000  0.000  0.000  0.000  0.000  0.000  0.000  0.000  0.000  0.000  0.056
    4  0.000  0.038  0.018  0.000  0.000  0.000  0.000  0.000  0.000  0.000  0.000  0.000  0.000  0.000  0.000  0.000  0.056
    5  0.000  0.015  0.001  0.005  0.000  0.000  0.000  0.000  0.000  0.000  0.000  0.000  0.000  0.000  0.000  0.000  0.021
    6  0.000  0.033  0.025  0.003  0.000  0.000  0.000  0.000  0.000  0.000  0.000  0.000  0.000  0.000  0.000  0.000  0.060
    7  0.000  0.033  0.025  0.003  0.000  0.000  0.000  0.000  0.000  0.000  0.000  0.000  0.000  0.000  0.000  0.000  0.060
    8  0.000  0.015  0.001  0.005  0.000  0.000  0.000  0.000  0.000  0.000  0.000  0.000  0.000  0.000  0.000  0.000  0.021
    9  0.000  0.038  0.018  0.000  0.000  0.000  0.000  0.000  0.000  0.000  0.000  0.000  0.000  0.000  0.000  0.000  0.056
   10  0.000  0.038  0.018  0.000  0.000  0.000  0.000  0.000  0.000  0.000  0.000  0.000  0.000  0.000  0.000  0.000  0.056
   11  0.000  0.015  0.001  0.005  0.000  0.000  0.000  0.000  0.000  0.000  0.000  0.000  0.000  0.000  0.000  0.000  0.021
   12  0.000  0.033  0.025  0.003  0.000  0.000  0.000  0.000  0.000  0.000  0.000  0.000  0.000  0.000  0.000  0.000  0.060
   13  0.011  0.009  0.003  0.000  0.000  0.000  0.001  0.000  0.000  0.000  0.000  0.000  0.000  0.000  0.000  0.000  0.025
   14  0.011  0.009  0.003  0.000  0.000  0.000  0.001  0.000  0.000  0.000  0.000  0.000  0.000  0.000  0.000  0.000  0.025
   15  0.011  0.009  0.003  0.000  0.000  0.000  0.001  0.000  0.000  0.000  0.000  0.000  0.000  0.000  0.000  0.000  0.025
   16  0.011  0.009  0.003  0.000  0.000  0.000  0.001  0.000  0.000  0.000  0.000  0.000  0.000  0.000  0.000  0.000  0.025
tot    0.047  0.377  0.184  0.030  0.000  0.001  0.003  0.001  0.001  0.000  0.000  0.001  0.000  0.000  0.000  0.001  0.646
```

The filled states of r²SCAN, per eV and atom, summed from VASP's projections with a Gaussian of standard deviation 0.15 eV, and the two spectra in barns per eV and atom, are below. Rows with next to no filled states are left out.

| Binding energy (eV) | Br s | Br p | Br d | Sb s | Sb p | Sb d | Sb f | At 1.5 keV | At 6 keV |
| --- | --- | --- | --- | --- | --- | --- | --- | --- | --- |
| -0.4 | 0.000 | 0.001 | 0.000 | 0.000 | 0.000 | 0.000 | 0.000 | 41.8 | 1.28 |
| -0.2 | 0.000 | 0.035 | 0.000 | 0.004 | 0.002 | 0.000 | 0.000 | 180 | 5.49 |
| 0.0 | 0.000 | 0.272 | 0.000 | 0.029 | 0.018 | 0.002 | 0.001 | 483 | 14.6 |
| 0.2 | 0.001 | 0.655 | 0.000 | 0.063 | 0.040 | 0.003 | 0.003 | 881 | 26.3 |
| 0.4 | 0.001 | 0.942 | 0.001 | 0.060 | 0.042 | 0.004 | 0.004 | 1210 | 35.4 |
| 0.6 | 0.002 | 1.089 | 0.001 | 0.035 | 0.031 | 0.005 | 0.004 | 1380 | 39.3 |
| 0.8 | 0.002 | 1.061 | 0.001 | 0.022 | 0.028 | 0.007 | 0.004 | 1400 | 39.2 |
| 1.0 | 0.003 | 0.998 | 0.001 | 0.017 | 0.026 | 0.009 | 0.004 | 1330 | 36.8 |
| 1.2 | 0.003 | 0.908 | 0.001 | 0.012 | 0.019 | 0.010 | 0.003 | 1220 | 33.5 |
| 1.4 | 0.003 | 0.799 | 0.001 | 0.009 | 0.017 | 0.011 | 0.003 | 1090 | 29.8 |
| 1.6 | 0.003 | 0.705 | 0.001 | 0.009 | 0.017 | 0.011 | 0.002 | 929 | 25.4 |
| 1.8 | 0.003 | 0.552 | 0.001 | 0.007 | 0.014 | 0.009 | 0.002 | 710 | 19.4 |
| 2.0 | 0.002 | 0.277 | 0.000 | 0.004 | 0.008 | 0.005 | 0.001 | 469 | 13 |
| 2.2 | 0.001 | 0.129 | 0.001 | 0.003 | 0.018 | 0.002 | 0.000 | 336 | 9.75 |
| 2.4 | 0.003 | 0.210 | 0.002 | 0.008 | 0.057 | 0.003 | 0.001 | 357 | 10.9 |
| 2.6 | 0.005 | 0.279 | 0.002 | 0.009 | 0.079 | 0.004 | 0.001 | 443 | 13.7 |
| 2.8 | 0.006 | 0.290 | 0.002 | 0.006 | 0.087 | 0.005 | 0.001 | 538 | 16.7 |
| 3.0 | 0.010 | 0.382 | 0.003 | 0.005 | 0.122 | 0.006 | 0.001 | 657 | 20.4 |
| 3.2 | 0.015 | 0.492 | 0.004 | 0.004 | 0.161 | 0.007 | 0.001 | 753 | 23.4 |
| 3.4 | 0.013 | 0.467 | 0.003 | 0.003 | 0.150 | 0.007 | 0.001 | 752 | 23.4 |
| 3.6 | 0.011 | 0.409 | 0.003 | 0.002 | 0.132 | 0.005 | 0.000 | 646 | 20.1 |
| 3.8 | 0.008 | 0.291 | 0.002 | 0.002 | 0.098 | 0.003 | 0.000 | 457 | 14.2 |
| 4.0 | 0.003 | 0.104 | 0.001 | 0.001 | 0.036 | 0.001 | 0.000 | 241 | 7.51 |
| 4.2 | 0.000 | 0.014 | 0.000 | 0.000 | 0.005 | 0.000 | 0.000 | 85.9 | 2.69 |
| 4.4 | 0.000 | 0.001 | 0.000 | 0.000 | 0.000 | 0.000 | 0.000 | 19.6 | 0.615 |
| 7.4 | 0.000 | 0.000 | 0.000 | 0.002 | 0.000 | 0.000 | 0.000 | 31.4 | 1.91 |
| 7.6 | 0.007 | 0.006 | 0.000 | 0.031 | 0.000 | 0.000 | 0.000 | 117 | 7.11 |
| 7.8 | 0.038 | 0.031 | 0.001 | 0.168 | 0.001 | 0.000 | 0.000 | 278 | 16.8 |
| 8.0 | 0.069 | 0.062 | 0.003 | 0.331 | 0.001 | 0.000 | 0.000 | 443 | 26.9 |
| 8.2 | 0.077 | 0.080 | 0.004 | 0.426 | 0.001 | 0.000 | 0.000 | 486 | 29.5 |
| 8.4 | 0.045 | 0.050 | 0.003 | 0.264 | 0.001 | 0.000 | 0.000 | 353 | 21.4 |
| 8.6 | 0.006 | 0.007 | 0.000 | 0.038 | 0.000 | 0.000 | 0.000 | 158 | 9.56 |
| 8.8 | 0.000 | 0.000 | 0.000 | 0.001 | 0.000 | 0.000 | 0.000 | 41 | 2.49 |
| 13.4 | 0.007 | 0.000 | 0.000 | 0.000 | 0.000 | 0.000 | 0.000 | 181 | 10.7 |
| 13.6 | 0.184 | 0.001 | 0.000 | 0.000 | 0.002 | 0.001 | 0.000 | 654 | 38.8 |
| 13.8 | 1.086 | 0.003 | 0.000 | 0.003 | 0.014 | 0.007 | 0.001 | 1360 | 80.8 |
| 14.0 | 1.619 | 0.004 | 0.000 | 0.005 | 0.020 | 0.009 | 0.001 | 1680 | 100 |
| 14.2 | 0.776 | 0.002 | 0.000 | 0.007 | 0.010 | 0.004 | 0.001 | 1370 | 81.9 |
| 14.4 | 0.463 | 0.004 | 0.000 | 0.029 | 0.006 | 0.000 | 0.001 | 999 | 59.9 |
| 14.6 | 0.650 | 0.006 | 0.000 | 0.052 | 0.008 | 0.000 | 0.001 | 827 | 49.9 |
| 14.8 | 0.434 | 0.004 | 0.000 | 0.039 | 0.004 | 0.000 | 0.001 | 612 | 37 |
| 15.0 | 0.136 | 0.001 | 0.000 | 0.013 | 0.001 | 0.000 | 0.000 | 317 | 19.2 |
| 15.2 | 0.014 | 0.000 | 0.000 | 0.001 | 0.000 | 0.000 | 0.000 | 107 | 6.45 |
| 28.8 | 0.000 | 0.000 | 0.000 | 0.000 | 0.000 | 0.003 | 0.000 | 1020 | 14 |
| 29.0 | 0.000 | 0.000 | 0.000 | 0.000 | 0.000 | 0.203 | 0.000 | 4680 | 64.5 |
| 29.2 | 0.000 | 0.000 | 0.000 | 0.000 | 0.000 | 2.628 | 0.000 | 11800 | 162 |
| 29.4 | 0.001 | 0.000 | 0.000 | 0.000 | 0.000 | 6.363 | 0.000 | 16200 | 223 |
| 29.6 | 0.001 | 0.000 | 0.000 | 0.000 | 0.000 | 2.908 | 0.000 | 12200 | 168 |
| 29.8 | 0.000 | 0.000 | 0.000 | 0.000 | 0.000 | 0.249 | 0.000 | 5040 | 69.4 |
| 30.0 | 0.000 | 0.000 | 0.000 | 0.000 | 0.000 | 0.004 | 0.000 | 1140 | 15.7 |

The peaks at 1.5 keV are below. A peak's place in LAK is the energy that has the same share of the electrons above it.

| Phase | Binding energy (eV) | In LAK (eV) | Height (b/eV per atom) | Made of |
| --- | --- | --- | --- | --- |
| SbBr3 | 0.7 ± 0.1 | 0.8 | 1400 | Br p 93% |
| SbBr3 | 3.3 ± <0.1 | 3.3 | 767 | Br p 74%, Sb p 19% |
| SbBr3 | 8.1 ± <0.1 | 8.1 | 487 | Sb s 66%, Br s 18%, Br p 16% |
| SbBr3 | 14.0 ± 0.1 | 14.1 | 1680 | Br s 97% |
| SbBr3 | 29.4 ± 0.3 | 29.7 | 16200 | Sb d 100% |

### Br2, a competing phase

In r²SCAN, on a 8×8×3 mesh, the highest filled level is at 0.1083 eV. The settings and the last cycles are below, and then, as a sample of VASP's projections, those of the highest filled band at the first k-point. The atoms are 4 Br, in that order.

```
ENCUT = 500
ISMEAR = 0
SIGMA = 0.03
METAGGA = R2SCAN
LORBIT = 1
RWIGS = 1.2

       N       E                     dE             d eps       ncg     rms          rms(c)
DAV:   5    -0.530253043672E+02   -0.22282E-04   -0.49833E-05  2496   0.466E-02    0.681E-03
DAV:   6    -0.530253043114E+02    0.55825E-07   -0.19007E-06  1792   0.756E-03
   1 F= -.53025304E+02 E0= -.53025304E+02  d E =-.202965E-25

band    14 # energy    0.10834090 # occ.  2.00000000
ion      s     py     pz     px    dxy    dyz    dz2    dxz  x2-y2    tot
    1  0.000  0.000  0.000  0.167  0.000  0.000  0.000  0.000  0.000  0.168
    2  0.000  0.000  0.000  0.167  0.000  0.000  0.000  0.000  0.000  0.168
    3  0.000  0.000  0.000  0.167  0.000  0.000  0.000  0.000  0.000  0.168
    4  0.000  0.000  0.000  0.167  0.000  0.000  0.000  0.000  0.000  0.168
tot    0.000  0.000  0.000  0.670  0.001  0.000  0.000  0.001  0.000  0.671
```

In LAK, on a 8×8×3 mesh, the highest filled level is at 0.1355 eV. The settings and the last cycles are below, and then, as a sample of VASP's projections, those of the highest filled band at the first k-point. The atoms are 4 Br, in that order.

```
ENCUT = 500
ISMEAR = 0
SIGMA = 0.03
METAGGA = LAK
LORBIT = 1
RWIGS = 1.2

       N       E                     dE             d eps       ncg     rms          rms(c)
DAV:   6     0.699731044924E+02   -0.10313E-04   -0.11850E-05  2576   0.223E-02    0.489E-03
DAV:   7     0.699731006811E+02   -0.38113E-05   -0.26019E-06  1448   0.103E-02
   1 F= 0.69973101E+02 E0= 0.69973101E+02  d E =-.620337E-14

band    14 # energy    0.13549993 # occ.  2.00000000
ion      s     py     pz     px    dxy    dyz    dz2    dxz  x2-y2    tot
    1  0.000  0.000  0.000  0.167  0.000  0.000  0.000  0.000  0.000  0.167
    2  0.000  0.000  0.000  0.167  0.000  0.000  0.000  0.000  0.000  0.167
    3  0.000  0.000  0.000  0.167  0.000  0.000  0.000  0.000  0.000  0.167
    4  0.000  0.000  0.000  0.167  0.000  0.000  0.000  0.000  0.000  0.167
tot    0.000  0.000  0.000  0.667  0.001  0.000  0.000  0.001  0.000  0.668
```

The filled states of r²SCAN, per eV and atom, summed from VASP's projections with a Gaussian of standard deviation 0.15 eV, and the two spectra in barns per eV and atom, are below. Rows with next to no filled states are left out.

| Binding energy (eV) | Br s | Br p | Br d | At 1.5 keV | At 6 keV |
| --- | --- | --- | --- | --- | --- |
| -0.4 | 0.000 | 0.001 | 0.000 | 29.9 | 0.818 |
| -0.2 | 0.000 | 0.022 | 0.000 | 149 | 4.06 |
| 0.0 | 0.001 | 0.227 | 0.001 | 456 | 12.5 |
| 0.2 | 0.005 | 0.785 | 0.005 | 901 | 24.6 |
| 0.4 | 0.007 | 1.156 | 0.007 | 1220 | 33.4 |
| 0.6 | 0.007 | 1.029 | 0.008 | 1260 | 34.4 |
| 0.8 | 0.009 | 0.862 | 0.008 | 1120 | 30.9 |
| 1.0 | 0.010 | 0.750 | 0.008 | 965 | 26.6 |
| 1.2 | 0.011 | 0.635 | 0.008 | 800 | 22.1 |
| 1.4 | 0.008 | 0.472 | 0.005 | 638 | 17.6 |
| 1.6 | 0.004 | 0.327 | 0.003 | 556 | 15.3 |
| 1.8 | 0.003 | 0.434 | 0.004 | 632 | 17.3 |
| 2.0 | 0.005 | 0.689 | 0.007 | 792 | 21.7 |
| 2.2 | 0.006 | 0.754 | 0.008 | 878 | 24 |
| 2.4 | 0.007 | 0.668 | 0.008 | 845 | 23.2 |
| 2.6 | 0.008 | 0.581 | 0.007 | 763 | 21 |
| 2.8 | 0.009 | 0.515 | 0.007 | 693 | 19.2 |
| 3.0 | 0.011 | 0.514 | 0.006 | 641 | 17.8 |
| 3.2 | 0.009 | 0.441 | 0.005 | 583 | 16.2 |
| 3.4 | 0.008 | 0.417 | 0.004 | 506 | 14.1 |
| 3.6 | 0.006 | 0.319 | 0.003 | 400 | 11.1 |
| 3.8 | 0.006 | 0.187 | 0.002 | 290 | 8.17 |
| 4.0 | 0.007 | 0.135 | 0.001 | 236 | 6.8 |
| 4.2 | 0.011 | 0.164 | 0.002 | 266 | 7.78 |
| 4.4 | 0.018 | 0.279 | 0.003 | 345 | 10.1 |
| 4.6 | 0.017 | 0.291 | 0.003 | 445 | 12.9 |
| 4.8 | 0.018 | 0.399 | 0.005 | 593 | 17 |
| 5.0 | 0.025 | 0.682 | 0.008 | 724 | 20.5 |
| 5.2 | 0.018 | 0.628 | 0.008 | 662 | 18.7 |
| 5.4 | 0.006 | 0.279 | 0.003 | 412 | 11.6 |
| 5.6 | 0.001 | 0.050 | 0.001 | 167 | 4.67 |
| 5.8 | 0.000 | 0.002 | 0.000 | 42.9 | 1.19 |
| 12.6 | 0.007 | 0.000 | 0.000 | 63.6 | 3.82 |
| 12.8 | 0.081 | 0.001 | 0.000 | 214 | 12.9 |
| 13.0 | 0.300 | 0.003 | 0.000 | 490 | 29.4 |
| 13.2 | 0.602 | 0.007 | 0.001 | 824 | 49.5 |
| 13.4 | 0.778 | 0.010 | 0.001 | 1100 | 65.7 |
| 13.6 | 0.963 | 0.014 | 0.001 | 1170 | 70.4 |
| 13.8 | 0.743 | 0.012 | 0.001 | 955 | 57.2 |
| 14.0 | 0.296 | 0.005 | 0.000 | 555 | 33.2 |
| 14.2 | 0.079 | 0.001 | 0.000 | 227 | 13.6 |
| 14.4 | 0.009 | 0.000 | 0.000 | 65.6 | 3.92 |
| 15.4 | 0.001 | 0.000 | 0.000 | 68.4 | 4.06 |
| 15.6 | 0.048 | 0.002 | 0.000 | 308 | 18.3 |
| 15.8 | 0.450 | 0.016 | 0.003 | 821 | 48.8 |
| 16.0 | 1.208 | 0.039 | 0.007 | 1330 | 78.9 |
| 16.2 | 1.122 | 0.033 | 0.007 | 1350 | 80.4 |
| 16.4 | 0.575 | 0.015 | 0.003 | 916 | 54.6 |
| 16.6 | 0.185 | 0.004 | 0.001 | 431 | 25.7 |
| 16.8 | 0.024 | 0.001 | 0.000 | 141 | 8.39 |
| 17.0 | 0.001 | 0.000 | 0.000 | 30.4 | 1.82 |

The peaks at 1.5 keV are below. A peak's place in LAK is the energy that has the same share of the electrons above it.

| Phase | Binding energy (eV) | In LAK (eV) | Height (b/eV per atom) | Made of |
| --- | --- | --- | --- | --- |
| Br2 | 0.5 ± <0.1 | 0.5 | 1270 | Br p 99% |
| Br2 | 2.2 ± <0.1 | 2.2 | 878 | Br p 99% |
| Br2 | 5.0 ± 0.1 | 4.9 | 724 | Br p 96% |
| Br2 | 13.6 ± 0.1 | 13.5 | 1170 | Br s 99% |
| Br2 | 16.1 ± 0.1 | 16.0 | 1410 | Br s 97% |

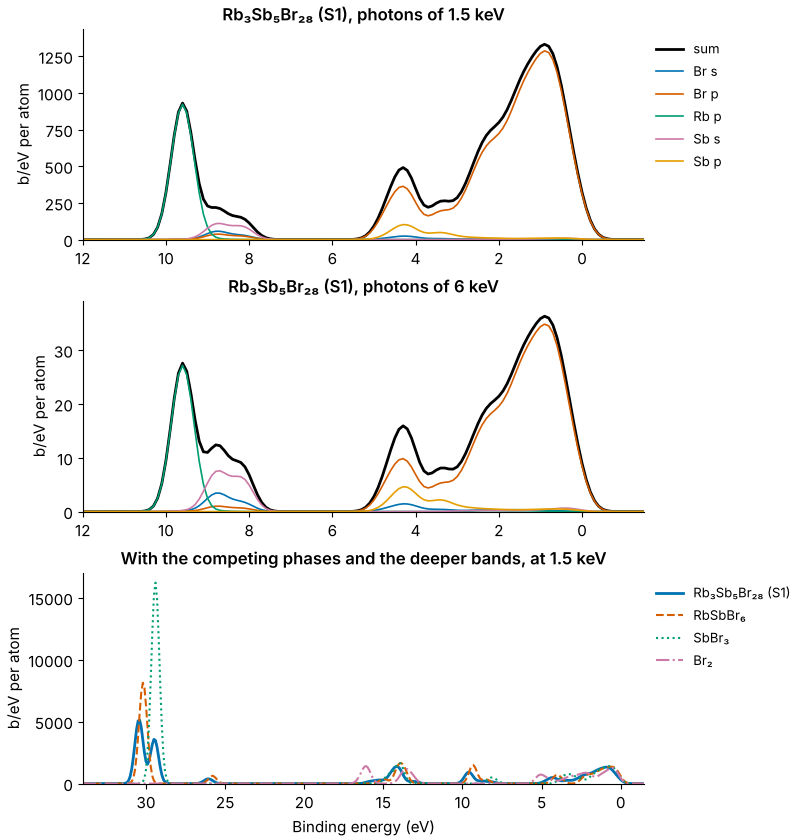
The valence photoemission of Rb3Sb5Br28 (S1) in r²SCAN without spin–orbit coupling, by orbital at two photon energies, and beside its competing phases. Each crystal's energies are counted from its own valence top, or Fermi level if it has no gap, and lines are drawn 0.6 eV wide. The first two panels are scaled to the upper band, so a deeper peak may run off them.

### Wall times

Each is the whole time from the start to the converged result. Like runs can differ several times over from one machine to another.

```
VASP, r²SCAN, valence states, Rb3Sb5Br28 (S1), 36 atoms, 500 eV, 3×3×3 k-points: 21.4 min on 16 virtual CPU cores (AMD EPYC)
VASP, LAK, valence states, Rb3Sb5Br28 (S1), 36 atoms, 500 eV, 3×3×3 k-points: 191.5 min on 16 virtual CPU cores (Intel(R) Xeon(R) Processor @ 2.80GHz)
VASP, r²SCAN, valence states, RbSbBr6, 16 atoms, 500 eV, 5×5×2 k-points: 1.7 min on 16 virtual CPU cores (AMD EPYC)
VASP, LAK, valence states, RbSbBr6, 16 atoms, 500 eV, 5×5×2 k-points: 4.3 min on 16 virtual CPU cores (AMD EPYC)
VASP, r²SCAN, valence states, SbBr3, 16 atoms, 500 eV, 5×4×3 k-points: 3.0 min on 16 virtual CPU cores (AMD EPYC)
VASP, LAK, valence states, SbBr3, 16 atoms, 500 eV, 5×4×3 k-points: 3.2 min on 16 virtual CPU cores (AMD EPYC)
VASP, r²SCAN, valence states, Br2, 4 atoms, 500 eV, 8×8×3 k-points: 0.15 min on 16 virtual CPU cores (AMD EPYC)
VASP, LAK, valence states, Br2, 4 atoms, 500 eV, 8×8×3 k-points: 0.18 min on 16 virtual CPU cores (AMD EPYC)
```

## X-ray absorption at the K edges of Rb3Sb5Br28, polymorph S1

At a K edge an X-ray lifts a 1s electron into the empty states that have p character at the same atom. The edge's place follows the atom's charge, and its shape the neighbours' arrangement, so it is a fingerprint of the site that needs no long-range order. An electron-loss spectrum at small angles has the same shape.

The hole pulls those states down, so it is put in. For each absorbing site a supercell is converged in r²SCAN at a cutoff of 450 eV, with the atoms held and one electron taken from that atom's 1s shell. With that density held, many more bands are found on a mesh at least as fine, and VASP sums the dipole transitions into the imaginary permittivity ε₂. It prints that multiplied by the factor CH_AMPLIFICATION, and the cross-section is σ = ωε₂V/c, with V the supercell's volume.

A transition's energy is the cost of making the hole, plus the empty level's own energy, which in a metal is counted from the Fermi level. That holds a constant of the absorber's PAW file, so only differences between crystals have meaning. The absorbing atom can have a fuller PAW file than the others, with its hole or without, so one supercell's energy and count of electrons can differ from one absorbing element to the next. The holes are made on sites that are picked to differ in the ground state's core levels and in neighbours, and each stands for the sites that are most like it in both. Quadrupole transitions, spin–orbit coupling, vibrations, multiplets and the hole's lifetime are left out.

Polymorph S1 has the space group P1 and 36 atoms in its cell.

For reference, RbSbBr6, SbBr3 and Br2 are relaxed in the same way and put through the same calculation. They made up the lowest mixture of competing phases at 0 K in the learned potential of the structure search. DFT may favour another mixture, so a sample that split could hold other phases, with other spectra.

### Rb3Sb5Br28, polymorph S1

Within 0.02 Å its space group is P1, and its cell of 36 atoms has these vectors in Å, which fix x, y and z: a₁ = (9.0806, 0.0127, -0.0245); a₂ = (4.3693, 12.0983, 0.0353); a₃ = (3.7205, 4.5782, 11.3544). Each atom's number in VASP's tables for this cell (a supercell has its own), its site and its fractional coordinates are:

(This output is printed above, under “Core-level photoemission of Rb3Sb5Br28, polymorph S1”.)

(This table is printed above, under “Core-level photoemission of Rb3Sb5Br28, polymorph S1”.)

Its holes are made in a supercell of 72 atoms, in which a hole's images lie at least 13.0 Å away. The electron leaves the cell, whose charge a uniform background cancels.

With this electronic permittivity, from r²SCAN for independent particles, the images' energy is 0.299 eV.

```
  frequency dependent      REAL DIELECTRIC FUNCTION (independent particle, no local field effects) density-density
     E(ev)        X           Y           Z
  ------------------------------------------------
    0.000000    5.221427    4.619011    5.127299
```

Only the diagonal is shown and used.

A hole in Br1's 1s shell, on a 2×2×2 mesh. The settings with the hole are below, and then the last cycles without it and with it.

```
ENCUT = 450
LREAL = Auto
NBANDS = 253
ISMEAR = 0
SIGMA = 0.03
METAGGA = R2SCAN
ICORELEVEL = 2
CLNT = 1
CLN = 1
CLL = 0
CLZ = 1
NELECT = 484.0

       N       E                     dE             d eps       ncg     rms          rms(c)
DAV:   6    -0.113627494910E+04    0.20863E-03   -0.17908E-03  4320   0.619E-02    0.999E-02
DAV:   7    -0.113627495535E+04   -0.62435E-05   -0.18443E-04  2730   0.286E-02
   1 F= -.11362750E+04 E0= -.11362750E+04  d E =-.490426E-18
the core state eigenenergies are
   1-  1s -13387.4819  2s  -1752.9768  2p  -1549.9869  3s   -243.0910  3p   -177.7398
       3d    -69.1537

       N       E                     dE             d eps       ncg     rms          rms(c)
DAV:  15    -0.842686642286E+03    0.89647E-04   -0.15411E-03  4395   0.783E-02    0.792E-02
DAV:  16    -0.842686596916E+03    0.45369E-04   -0.32948E-04  3930   0.346E-02
   1 F= -.84268660E+03 E0= -.84268660E+03  d E =-.119663E-08
```

The transitions use 1680 bands on a 3×3×2 mesh, and are amplified 7e+06 times. These are VASP's rows round the strongest, with the energy in eV on its own scale and ε₂ along xx, yy and zz, cut of the off-diagonal columns, which aren't used:

```
  13316.099926853272      0.000003475276      0.000174706327      0.001143773753
  13316.124311052372      0.000036145528      0.001903654254      0.012524700059
  13316.148695251472      0.000242477859      0.013247525090      0.087316166574
  13316.173079450573      0.001033273007      0.058552625625      0.386570567565
  13316.197463649672      0.002795741992      0.164236042901      1.086033166130
  13316.221847848774      0.004801933715      0.292162798640      1.935003035144
  13316.246232047873      0.005235609856      0.329485189444      2.185660624116
  13316.270616246975      0.003624670279      0.235517371272      1.564880457782
  13316.295000446074      0.001594234452      0.106706168962      0.710210809462
  13316.319384645174      0.000445779741      0.030646631297      0.204337359407
  13316.343768844275      0.000079299470      0.005580122296      0.037273179265
  13316.368153043375      0.000008978512      0.000644103668      0.004310260347
  13316.392537242476      0.000000647058      0.000047119411      0.000315888027
```

In the strongest row the mean of xx, yy and zz is 0.84, so before any further broadening σ = 13316.2 eV × (0.84/7e+06) × 2492 Å³/(ħc = 1973.3 eV Å) = 0.202 Mb, as 1 Å² is 100 Mb. The table's scale differs from the bands' by a constant, and on theirs that row is at -0.11 eV.

With the PAW file's arbitrary constant, the hole changes the energy by (-842.687) − (-1136.275) = 293.588 eV, and the lowest empty level is at -0.136 eV. So on the scale with that constant, which isn't the photon's energy, the transitions begin at 293.453 eV. This site stands for Br1.

A hole in Br3's 1s shell, on a 2×2×2 mesh. The settings with the hole are below, and then the last cycles without it and with it.

```
ENCUT = 450
LREAL = Auto
NBANDS = 253
ISMEAR = 0
SIGMA = 0.03
METAGGA = R2SCAN
ICORELEVEL = 2
CLNT = 1
CLN = 1
CLL = 0
CLZ = 1
NELECT = 484.0

       N       E                     dE             d eps       ncg     rms          rms(c)
DAV:   6    -0.113627578028E+04    0.22146E-03   -0.18691E-03  4290   0.630E-02    0.101E-01
DAV:   7    -0.113627578835E+04   -0.80671E-05   -0.19396E-04  2745   0.290E-02
   1 F= -.11362758E+04 E0= -.11362758E+04  d E =-.487153E-18
the core state eigenenergies are
   1-  1s -13387.0235  2s  -1752.5287  2p  -1549.5374  3s   -242.6568  3p   -177.3060
       3d    -68.7214

       N       E                     dE             d eps       ncg     rms          rms(c)
DAV:  14    -0.843031867044E+03    0.86777E-04   -0.17593E-03  4575   0.829E-02    0.611E-02
DAV:  15    -0.843031805049E+03    0.61995E-04   -0.26477E-04  3675   0.434E-02
   1 F= -.84303181E+03 E0= -.84303181E+03  d E =-.400857E-11
```

The transitions use 1680 bands on a 3×3×2 mesh, and are amplified 7e+06 times. These are VASP's rows round the strongest, with the energy in eV on its own scale and ε₂ along xx, yy and zz, cut of the off-diagonal columns, which aren't used:

```
  13316.289712287189      0.000000209434      0.000199258858      0.001698520959
  13316.314094157005      0.000002045262      0.002006165879      0.017055192475
  13316.338476026822      0.000012593386      0.012830711285      0.108769518557
  13316.362857896640      0.000048977072      0.052173970549      0.441000711703
  13316.387239766456      0.000120514635      0.134909970358      1.136987734064
  13316.411621636273      0.000187905567      0.221703306046      1.863119323614
  13316.436003506091      0.000185866463      0.231269378744      1.938207392110
  13316.460385375907      0.000116715461      0.152886270134      1.278021884204
  13316.484767245724      0.000046535597      0.063930147548      0.533144739338
  13316.509149115542      0.000011775707      0.016876791399      0.140436776774
  13316.533530985358      0.000001889401      0.002807506447      0.023315237481
  13316.557912855174      0.000000191960      0.000293816697      0.002435521517
  13316.582294724993      0.000000012330      0.000019316625      0.000159846219
```

In the strongest row the mean of xx, yy and zz is 0.723, so before any further broadening σ = 13316.4 eV × (0.723/7e+06) × 2492 Å³/(ħc = 1973.3 eV Å) = 0.174 Mb, as 1 Å² is 100 Mb. The table's scale differs from the bands' by a constant, and on theirs that row is at 0.08 eV.

With the PAW file's arbitrary constant, the hole changes the energy by (-843.032) − (-1136.276) = 293.244 eV, and the lowest empty level is at 0.054 eV. So on the scale with that constant, which isn't the photon's energy, the transitions begin at 293.298 eV. This site stands for Br2, Br3, Br5, Br7, Br13, Br22.

A hole in Br6's 1s shell, on a 2×2×2 mesh. The settings with the hole are below, and then the last cycles without it and with it.

```
ENCUT = 450
LREAL = Auto
NBANDS = 253
ISMEAR = 0
SIGMA = 0.03
METAGGA = R2SCAN
ICORELEVEL = 2
CLNT = 1
CLN = 1
CLL = 0
CLZ = 1
NELECT = 484.0

       N       E                     dE             d eps       ncg     rms          rms(c)
DAV:   6    -0.113627560949E+04    0.21229E-03   -0.18196E-03  4320   0.622E-02    0.101E-01
DAV:   7    -0.113627561641E+04   -0.69200E-05   -0.18663E-04  2745   0.287E-02
   1 F= -.11362756E+04 E0= -.11362756E+04  d E =-.483526E-18
the core state eigenenergies are
   1-  1s -13387.2594  2s  -1752.7623  2p  -1549.7713  3s   -242.8889  3p   -177.5381
       3d    -68.9533

       N       E                     dE             d eps       ncg     rms          rms(c)
DAV:  16    -0.842860559610E+03    0.99824E-04   -0.40973E-04  3975   0.545E-02    0.399E-02
DAV:  17    -0.842860574653E+03   -0.15043E-04   -0.29144E-04  3465   0.296E-02
   1 F= -.84286057E+03 E0= -.84286057E+03  d E =-.488480E-17
```

The transitions use 1680 bands on a 3×3×2 mesh, and are amplified 7e+06 times. These are VASP's rows round the strongest, with the energy in eV on its own scale and ε₂ along xx, yy and zz, cut of the off-diagonal columns, which aren't used:

```
  13316.334974711810      0.000299719802      0.000239112883      0.000014612831
  13316.359358303371      0.003631800672      0.002900705949      0.000176410269
  13316.383741894933      0.027960250231      0.022362119058      0.001353448526
  13316.408125486494      0.137104472542      0.109833957631      0.006617100416
  13316.432509078055      0.429265202281      0.344563175631      0.020671812357
  13316.456892669616      0.860180723867      0.692064624392      0.041371037090
  13316.481276261176      1.105516276832      0.891832903629      0.053163496085
  13316.505659852737      0.912817696923      0.738551091787      0.043943267052
  13316.530043444298      0.484716158168      0.393392197188      0.023385859690
  13316.554427035860      0.165550095913      0.134773624172      0.008012692312
  13316.578810627421      0.036334425402      0.029665776354      0.001765485955
  13316.603194218982      0.005114732115      0.004186847085      0.000249602432
  13316.627577810543      0.000460519863      0.000377802593      0.000022574130
```

In the strongest row the mean of xx, yy and zz is 0.684, so before any further broadening σ = 13316.5 eV × (0.684/7e+06) × 2492 Å³/(ħc = 1973.3 eV Å) = 0.164 Mb, as 1 Å² is 100 Mb. The table's scale differs from the bands' by a constant, and on theirs that row is at 0.12 eV.

With the PAW file's arbitrary constant, the hole changes the energy by (-842.861) − (-1136.276) = 293.415 eV, and the lowest empty level is at 0.110 eV. So on the scale with that constant, which isn't the photon's energy, the transitions begin at 293.525 eV. This site stands for Br6.

A hole in Br11's 1s shell, on a 2×2×2 mesh. The settings with the hole are below, and then the last cycles without it and with it.

```
ENCUT = 450
LREAL = Auto
NBANDS = 253
ISMEAR = 0
SIGMA = 0.03
METAGGA = R2SCAN
ICORELEVEL = 2
CLNT = 1
CLN = 1
CLL = 0
CLZ = 1
NELECT = 484.0

       N       E                     dE             d eps       ncg     rms          rms(c)
DAV:   6    -0.113627461111E+04    0.23381E-03   -0.19380E-03  4290   0.638E-02    0.102E-01
DAV:   7    -0.113627462069E+04   -0.95747E-05   -0.20279E-04  2865   0.294E-02
   1 F= -.11362746E+04 E0= -.11362746E+04  d E =-.470976E-18
the core state eigenenergies are
   1-  1s -13386.8261  2s  -1752.3309  2p  -1549.3396  3s   -242.4600  3p   -177.1092
       3d    -68.5246

       N       E                     dE             d eps       ncg     rms          rms(c)
DAV:  15    -0.843046063966E+03   -0.93507E-04   -0.22260E-03  4320   0.814E-02    0.829E-02
DAV:  16    -0.843046075948E+03   -0.11982E-04   -0.14581E-04  3000   0.241E-02
   1 F= -.84304608E+03 E0= -.84304608E+03  d E =-.533185E-20
```

The transitions use 1680 bands on a 3×3×2 mesh, and are amplified 7e+06 times. These are VASP's rows round the strongest, with the energy in eV on its own scale and ε₂ along xx, yy and zz, cut of the off-diagonal columns, which aren't used:

```
  13316.189410727273      0.000011990572      0.000126555939      0.000880026708
  13316.213793885803      0.000137564953      0.001447855409      0.010037123081
  13316.238177044335      0.001007700507      0.010578630777      0.073103112713
  13316.262560202866      0.004718608451      0.049423596922      0.340464800683
  13316.286943361398      0.014126361366      0.147685714055      1.014321619932
  13316.311326519928      0.027017372693      0.282041000254      1.931819481304
  13316.335709678460      0.032959494001      0.343697868383      2.348549516403
  13316.360092836991      0.025594740843      0.266699768703      1.818781696969
  13316.384475995523      0.012622911467      0.131471656132      0.895137642526
  13316.408859154053      0.003944633967      0.041075313792      0.279311732808
  13316.433242312585      0.000779381379      0.008115302482      0.055130736912
  13316.457625471116      0.000097171343      0.001011891800      0.006869278522
  13316.482008629648      0.000007631686      0.000079488437      0.000539329043
```

In the strongest row the mean of xx, yy and zz is 0.908, so before any further broadening σ = 13316.3 eV × (0.908/7e+06) × 2492 Å³/(ħc = 1973.3 eV Å) = 0.218 Mb, as 1 Å² is 100 Mb. The table's scale differs from the bands' by a constant, and on theirs that row is at -0.02 eV.

With the PAW file's arbitrary constant, the hole changes the energy by (-843.046) − (-1136.275) = 293.229 eV, and the lowest empty level is at -0.040 eV. So on the scale with that constant, which isn't the photon's energy, the transitions begin at 293.188 eV. This site stands for Br10, Br11, Br15, Br17, Br18.

A hole in Br19's 1s shell, on a 2×2×2 mesh. The settings with the hole are below, and then the last cycles without it and with it.

```
ENCUT = 450
LREAL = Auto
NBANDS = 253
ISMEAR = 0
SIGMA = 0.03
METAGGA = R2SCAN
ICORELEVEL = 2
CLNT = 1
CLN = 1
CLL = 0
CLZ = 1
NELECT = 484.0

       N       E                     dE             d eps       ncg     rms          rms(c)
DAV:   6    -0.113627504445E+04    0.19827E-03   -0.17518E-03  4365   0.614E-02    0.993E-02
DAV:   7    -0.113627504990E+04   -0.54515E-05   -0.17962E-04  2745   0.284E-02
   1 F= -.11362750E+04 E0= -.11362750E+04  d E =-.460829E-18
the core state eigenenergies are
   1-  1s -13387.4404  2s  -1752.9139  2p  -1549.9266  3s   -242.9992  3p   -177.6468
       3d    -69.0563

       N       E                     dE             d eps       ncg     rms          rms(c)
DAV:  17    -0.842626509152E+03   -0.18587E-04   -0.13400E-03  4575   0.854E-02    0.958E-02
DAV:  18    -0.842626466863E+03    0.42289E-04   -0.36574E-04  3975   0.361E-02
   1 F= -.84262647E+03 E0= -.84262647E+03  d E =-.109531E-07
```

The transitions use 1680 bands on a 3×3×2 mesh, and are amplified 7e+06 times. These are VASP's rows round the strongest, with the energy in eV on its own scale and ε₂ along xx, yy and zz, cut of the off-diagonal columns, which aren't used:

```
  13316.053724139247      0.001201042419      0.000435340112      0.000751945254
  13316.078105705948      0.006041922079      0.001501274125      0.002437259816
  13316.102487272650      0.059988577093      0.014640565941      0.023675528072
  13316.126868839352      0.380335298847      0.092788566382      0.150064930359
  13316.151250406054      1.500752736581      0.366072204280      0.592129474815
  13316.175631972754      3.684381540757      0.898572885706      1.453676599409
  13316.200013539456      5.627687168627      1.372303473162      2.220384655950
  13316.224395106157      5.348147123751      1.303933876299      2.110066242479
  13316.248776672859      3.162151596495      0.770845847525      1.247582664969
  13316.273158239561      1.163230021263      0.283520074320      0.458929102160
  13316.297539806263      0.266225390703      0.064878662791      0.105032159458
  13316.321921372963      0.037908049518      0.009236746259      0.014955350128
  13316.346302939664      0.003358214337      0.000818148615      0.001324846023
```

In the strongest row the mean of xx, yy and zz is 3.07, so before any further broadening σ = 13316.2 eV × (3.07/7e+06) × 2492 Å³/(ħc = 1973.3 eV Å) = 0.738 Mb, as 1 Å² is 100 Mb. The table's scale differs from the bands' by a constant, and on theirs that row is at -0.16 eV.

With the PAW file's arbitrary constant, the hole changes the energy by (-842.626) − (-1136.275) = 293.649 eV, and the lowest empty level is at -0.152 eV. So on the scale with that constant, which isn't the photon's energy, the transitions begin at 293.497 eV. This site stands for Br19.

A hole in Br20's 1s shell, on a 2×2×2 mesh. The settings with the hole are below, and then the last cycles without it and with it.

```
ENCUT = 450
LREAL = Auto
NBANDS = 253
ISMEAR = 0
SIGMA = 0.03
METAGGA = R2SCAN
ICORELEVEL = 2
CLNT = 1
CLN = 1
CLL = 0
CLZ = 1
NELECT = 484.0

       N       E                     dE             d eps       ncg     rms          rms(c)
DAV:   6    -0.113627622393E+04    0.23476E-03   -0.19576E-03  4290   0.645E-02    0.103E-01
DAV:   7    -0.113627623335E+04   -0.94170E-05   -0.20904E-04  2955   0.296E-02
   1 F= -.11362762E+04 E0= -.11362762E+04  d E =-.520433E-18
the core state eigenenergies are
   1-  1s -13387.8378  2s  -1753.2972  2p  -1550.3115  3s   -243.3718  3p   -178.0191
       3d    -69.4261

       N       E                     dE             d eps       ncg     rms          rms(c)
DAV:  20    -0.841987052236E+03   -0.10377E-03   -0.28368E-03  4425   0.838E-02    0.203E-01
DAV:  21    -0.841987003149E+03    0.49087E-04   -0.21215E-04  3345   0.266E-02
   1 F= -.84198700E+03 E0= -.84198668E+03  d E =-.647119E-03
```

The transitions use 1680 bands on a 3×3×2 mesh, and are amplified 7e+06 times. These are VASP's rows round the strongest, with the energy in eV on its own scale and ε₂ along xx, yy and zz, cut of the off-diagonal columns, which aren't used:

```
  13315.891714546446      0.029823129893      0.009861070197      0.013268934527
  13315.916102972275      0.074327681787      0.024626403871      0.033403845679
  13315.940491398103      0.181921802904      0.060205107419      0.084303549239
  13315.964879823932      0.622727658549      0.205549581728      0.296989395313
  13315.989268249759      2.046817590866      0.675191500480      0.984249484825
  13316.013656675588      4.619840577418      1.524386233468      2.225357944011
  13316.038045101417      6.616346290659      2.184187722949      3.189000420423
  13316.062433527246      5.935898772357      1.960553941344      2.862265846966
  13316.086821953075      3.329001887163      1.100097610583      1.605865589679
  13316.111210378904      1.166458942631      0.385667415794      0.562897915710
  13316.135598804731      0.255281962567      0.084448172198      0.123236683639
  13316.159987230560      0.034885770854      0.011546348558      0.016847008851
  13316.184375656389      0.002976052136      0.000985512365      0.001437688171
```

In the strongest row the mean of xx, yy and zz is 4, so before any further broadening σ = 13316.0 eV × (4/7e+06) × 2492 Å³/(ħc = 1973.3 eV Å) = 0.96 Mb, as 1 Å² is 100 Mb. The table's scale differs from the bands' by a constant, and on theirs that row is at -0.32 eV.

With the PAW file's arbitrary constant, the hole changes the energy by (-841.987) − (-1136.276) = 294.290 eV, and the lowest empty level is at -0.322 eV. So on the scale with that constant, which isn't the photon's energy, the transitions begin at 293.968 eV. This site stands for Br20.

A hole in Br21's 1s shell, on a 2×2×2 mesh. The settings with the hole are below, and then the last cycles without it and with it.

```
ENCUT = 450
LREAL = Auto
NBANDS = 253
ISMEAR = 0
SIGMA = 0.03
METAGGA = R2SCAN
ICORELEVEL = 2
CLNT = 1
CLN = 1
CLL = 0
CLZ = 1
NELECT = 484.0

       N       E                     dE             d eps       ncg     rms          rms(c)
DAV:   6    -0.113627486162E+04    0.22082E-03   -0.18651E-03  4290   0.629E-02    0.101E-01
DAV:   7    -0.113627486977E+04   -0.81590E-05   -0.19294E-04  2745   0.290E-02
   1 F= -.11362749E+04 E0= -.11362749E+04  d E =-.483959E-18
the core state eigenenergies are
   1-  1s -13387.1342  2s  -1752.6407  2p  -1549.6492  3s   -242.7711  3p   -177.4204
       3d    -68.8361

       N       E                     dE             d eps       ncg     rms          rms(c)
DAV:  17    -0.842697428603E+03    0.15529E-03   -0.77196E-04  4770   0.742E-02    0.632E-02
DAV:  18    -0.842697455547E+03   -0.26943E-04   -0.37967E-04  4170   0.316E-02
   1 F= -.84269746E+03 E0= -.84269746E+03  d E =-.619869E-08
```

The transitions use 1680 bands on a 3×3×2 mesh, and are amplified 7e+06 times. These are VASP's rows round the strongest, with the energy in eV on its own scale and ε₂ along xx, yy and zz, cut of the off-diagonal columns, which aren't used:

```
  13319.188026330572      0.000423536734      0.000411190751      0.000020900727
  13319.212417947650      0.004404316242      0.004272465157      0.000218885443
  13319.236809564729      0.029866070095      0.028938187034      0.001497492790
  13319.261201181807      0.133353327175      0.129010557980      0.006758516348
  13319.285592798886      0.395288578557      0.381694307851      0.020281258407
  13319.309984415962      0.781577820632      0.753102559651      0.040627259721
  13319.334376033041      1.030721222715      0.991001476565      0.054264990451
  13319.358767650119      0.902123928367      0.865549317951      0.048041508148
  13319.383159267198      0.519592523580      0.497592921403      0.027937551440
  13319.407550884276      0.194996208992      0.186447059270      0.010597543334
  13319.431942501355      0.047428588589      0.045352936233      0.002933107707
  13319.456334118433      0.008826252380      0.008816238714      0.002670410174
  13319.480725735511      0.007374460245      0.008445190637      0.009098729858
```

In the strongest row the mean of xx, yy and zz is 0.692, so before any further broadening σ = 13319.3 eV × (0.692/7e+06) × 2492 Å³/(ħc = 1973.3 eV Å) = 0.166 Mb, as 1 Å² is 100 Mb. The table's scale differs from the bands' by a constant, and on theirs that row is at 2.98 eV.

With the PAW file's arbitrary constant, the hole changes the energy by (-842.697) − (-1136.275) = 293.577 eV, and the lowest empty level is at -0.094 eV. So on the scale with that constant, which isn't the photon's energy, the transitions begin at 293.483 eV. This site stands for Br4, Br8, Br9, Br12, Br14, Br16, Br21, Br23, Br24, Br25, Br27.

A hole in Br26's 1s shell, on a 2×2×2 mesh. The hole pulls an empty level down to the valence top or below it, and the gap, which is negative if an empty level of one spin lies under a filled one of the other, goes from 0.89 to 0.04 eV. Electrons flow into that level, and the charge may spread. The settings with the hole are below, and then the last cycles without it and with it.

```
ENCUT = 450
LREAL = Auto
NBANDS = 253
ISMEAR = 0
SIGMA = 0.03
METAGGA = R2SCAN
ICORELEVEL = 2
CLNT = 1
CLN = 1
CLL = 0
CLZ = 1
NELECT = 484.0

       N       E                     dE             d eps       ncg     rms          rms(c)
DAV:   6    -0.113627638918E+04    0.21238E-03   -0.17988E-03  4320   0.621E-02    0.101E-01
DAV:   7    -0.113627639505E+04   -0.58698E-05   -0.18660E-04  2730   0.287E-02
   1 F= -.11362764E+04 E0= -.11362764E+04  d E =-.525911E-18
the core state eigenenergies are
   1-  1s -13387.9721  2s  -1753.4314  2p  -1550.4459  3s   -243.5032  3p   -178.1505
       3d    -69.5573

       N       E                     dE             d eps       ncg     rms          rms(c)
DAV:  27    -0.841905019757E+03   -0.22654E-03   -0.21574E-04  3195   0.289E-02    0.862E-02
DAV:  28    -0.841905025868E+03   -0.61116E-05   -0.12317E-05  2400   0.657E-03
   1 F= -.84190503E+03 E0= -.84190075E+03  d E =-.854808E-02
```

The transitions use 1680 bands on a 3×3×2 mesh, and are amplified 7e+06 times. These are VASP's rows round the strongest, with the energy in eV on its own scale and ε₂ along xx, yy and zz, cut of the off-diagonal columns, which aren't used:

```
  13315.813793473499      0.022472423637      0.000100211859      0.000050733950
  13315.838176897889      0.089042242114      0.000260570143      0.000161818026
  13315.862560322279      0.387854817594      0.000489008247      0.000652504692
  13315.886943746671      1.563272696807      0.000743871587      0.002647387229
  13315.911327171061      4.665325148920      0.001141109250      0.007963513932
  13315.935710595453      9.372314750029      0.001792108504      0.016006283252
  13315.960094019843     12.348797735072      0.002283412880      0.021029764847
  13315.984477444235     10.600041363794      0.002015762178      0.017981605045
  13316.008860868626      5.903024352682      0.001165936363      0.009974198326
  13316.033244293016      2.120744487140      0.000433230095      0.003570615801
  13316.057627717408      0.488174041471      0.000102384940      0.000819471511
  13316.082011141798      0.071501290872      0.000015286442      0.000119741214
  13316.106394566190      0.006622688909      0.000001434825      0.000011070646
```

In the strongest row the mean of xx, yy and zz is 4.12, so before any further broadening σ = 13316.0 eV × (4.12/7e+06) × 2492 Å³/(ħc = 1973.3 eV Å) = 0.991 Mb, as 1 Å² is 100 Mb. The table's scale differs from the bands' by a constant, and on theirs that row is at -0.40 eV.

With the PAW file's arbitrary constant, the hole changes the energy by (-841.901) − (-1136.276) = 294.376 eV, and the lowest empty level is at -0.408 eV. So on the scale with that constant, which isn't the photon's energy, the transitions begin at 293.968 eV. This site stands for Br26, Br28.

A hole in Rb1's 1s shell, on a 2×2×2 mesh. The settings with the hole are below, and then the last cycles without it and with it.

```
ENCUT = 450
LREAL = Auto
NBANDS = 254
ISMEAR = 0
SIGMA = 0.03
NELECT = 486.0
METAGGA = R2SCAN
ICORELEVEL = 2
CLNT = 2
CLN = 1
CLL = 0
CLZ = 1

       N       E                     dE             d eps       ncg     rms          rms(c)
DAV:   8    -0.113854336817E+04    0.15421E-03   -0.80269E-04  4860   0.527E-02    0.615E-02
DAV:   9    -0.113854333046E+04    0.37710E-04   -0.29850E-04  3525   0.390E-02
   1 F= -.11385433E+04 E0= -.11385433E+04  d E =-.190098E-21
the core state eigenenergies are
  57-  1s -15108.1781  2s  -2030.2419  2p  -1803.9317  3s   -304.0985  3p   -230.2331
       3d   -107.6536

       N       E                     dE             d eps       ncg     rms          rms(c)
DAV:  30    -0.867685267834E+03    0.27238E-03   -0.96827E-04  5385   0.905E-02    0.153E+00
DAV:  31    -0.867685205237E+03    0.62597E-04   -0.52993E-04  4440   0.423E-02
   1 F= -.86768521E+03 E0= -.86768521E+03  d E =-.301902E-33
```

The transitions use 1680 bands on a 3×3×2 mesh, and are amplified 9e+06 times. These are VASP's rows round the strongest, with the energy in eV on its own scale and ε₂ along xx, yy and zz, cut of the off-diagonal columns, which aren't used:

```
  15039.825464283587      0.215599914329      0.271668947417      0.137176346981
  15039.850227186304      0.256447040744      0.183185571590      0.189391824532
  15039.874990089018      0.370000370084      0.165977619506      0.287350587135
  15039.899752991734      0.554378900932      0.207950349862      0.402801420554
  15039.924515894449      0.768644227878      0.267227458381      0.510733461043
  15039.949278797163      0.928675882884      0.301495050233      0.589284414358
  15039.974041699879      0.904323779758      0.303838318814      0.614005981184
  15039.998804602594      0.715123973866      0.301245051579      0.591213760142
  15040.023567505310      0.539992546815      0.300745167172      0.525696168323
  15040.048330408024      0.468503571494      0.297055941365      0.408158547398
  15040.073093310741      0.461911162416      0.303577200387      0.269854554320
  15040.097856213455      0.462929954008      0.313566804010      0.175574947548
  15040.122619116171      0.453462725541      0.302518808689      0.161840510904
```

In the strongest row the mean of xx, yy and zz is 0.607, so before any further broadening σ = 15040.0 eV × (0.607/9e+06) × 2492 Å³/(ħc = 1973.3 eV Å) = 0.128 Mb, as 1 Å² is 100 Mb. The table's scale differs from the bands' by a constant, and on theirs that row is at 6.69 eV.

With the PAW file's arbitrary constant, the hole changes the energy by (-867.685) − (-1138.543) = 270.858 eV, and the lowest empty level is at 0.502 eV. So on the scale with that constant, which isn't the photon's energy, the transitions begin at 271.360 eV. This site stands for Rb1.

A hole in Rb2's 1s shell, on a 2×2×2 mesh. The settings with the hole are below, and then the last cycles without it and with it.

```
ENCUT = 450
LREAL = Auto
NBANDS = 254
ISMEAR = 0
SIGMA = 0.03
NELECT = 486.0
METAGGA = R2SCAN
ICORELEVEL = 2
CLNT = 2
CLN = 1
CLL = 0
CLZ = 1

       N       E                     dE             d eps       ncg     rms          rms(c)
DAV:   8    -0.113853901915E+04    0.93420E-04   -0.58417E-04  4455   0.440E-02    0.488E-02
DAV:   9    -0.113853898474E+04    0.34415E-04   -0.16414E-04  2655   0.342E-02
   1 F= -.11385390E+04 E0= -.11385390E+04  d E =-.123891E-17
the core state eigenenergies are
  57-  1s -15108.4505  2s  -2030.5120  2p  -1804.2022  3s   -304.3633  3p   -230.4978
       3d   -107.9183

       N       E                     dE             d eps       ncg     rms          rms(c)
DAV:   4    -0.867295000873E+03   -0.19055E-04   -0.11356E-05  2520   0.673E-03    0.128E-01
DAV:   5    -0.867295003454E+03   -0.25816E-05   -0.33155E-06  2400   0.319E-03
   1 F= -.86729500E+03 E0= -.86729500E+03  d E =-.205914E-16
```

The transitions use 1680 bands on a 3×3×2 mesh, and are amplified 9e+06 times. These are VASP's rows round the strongest, with the energy in eV on its own scale and ε₂ along xx, yy and zz, cut of the off-diagonal columns, which aren't used:

```
  15039.218445897724      0.341555960765      0.047815453279      0.593469192332
  15039.243217533434      0.440782701534      0.068151222144      0.837824790076
  15039.267989169144      0.467849628602      0.073331386382      0.925604076354
  15039.292760804852      0.385585831507      0.072683831971      0.835672053631
  15039.317532440562      0.267944738744      0.108827798423      0.789073883565
  15039.342304076272      0.198176880310      0.210354975172      0.924034754945
  15039.367075711982      0.162961402239      0.340713771153      1.054635302240
  15039.391847347692      0.123613597750      0.400959159528      0.954788671202
  15039.416618983400      0.081815999063      0.331028672032      0.657470385226
  15039.441390619109      0.061251604106      0.204976597062      0.382924587768
  15039.466162254819      0.071880273643      0.135586484328      0.281325041605
  15039.490933890529      0.086373954189      0.126787770963      0.282557232500
  15039.515705526239      0.072906889582      0.111844372678      0.236287738194
```

In the strongest row the mean of xx, yy and zz is 0.519, so before any further broadening σ = 15039.4 eV × (0.519/9e+06) × 2492 Å³/(ħc = 1973.3 eV Å) = 0.11 Mb, as 1 Å² is 100 Mb. The table's scale differs from the bands' by a constant, and on theirs that row is at 6.08 eV.

With the PAW file's arbitrary constant, the hole changes the energy by (-867.295) − (-1138.539) = 271.244 eV, and the lowest empty level is at 0.523 eV. So on the scale with that constant, which isn't the photon's energy, the transitions begin at 271.767 eV. This site stands for Rb2.

A hole in Rb3's 1s shell, on a 2×2×2 mesh. The settings with the hole are below, and then the last cycles without it and with it.

```
ENCUT = 450
LREAL = Auto
NBANDS = 254
ISMEAR = 0
SIGMA = 0.03
NELECT = 486.0
METAGGA = R2SCAN
ICORELEVEL = 2
CLNT = 2
CLN = 1
CLL = 0
CLZ = 1

       N       E                     dE             d eps       ncg     rms          rms(c)
DAV:   8    -0.113854089078E+04    0.13095E-03   -0.70676E-04  4590   0.489E-02    0.529E-02
DAV:   9    -0.113854085271E+04    0.38075E-04   -0.29278E-04  3405   0.395E-02
   1 F= -.11385409E+04 E0= -.11385409E+04  d E =-.290654E-23
the core state eigenenergies are
  57-  1s -15108.2971  2s  -2030.3597  2p  -1804.0497  3s   -304.2137  3p   -230.3483
       3d   -107.7687

       N       E                     dE             d eps       ncg     rms          rms(c)
DAV:  75    -0.867511445573E+03   -0.84815E-04   -0.25173E-03  5565   0.128E-01    0.103E+00
DAV:  76    -0.867511481912E+03   -0.36339E-04   -0.39998E-04  4065   0.556E-02
   1 F= -.86751148E+03 E0= -.86751148E+03  d E =-.142688E-28
```

The transitions use 1680 bands on a 3×3×2 mesh, and are amplified 9e+06 times. These are VASP's rows round the strongest, with the energy in eV on its own scale and ε₂ along xx, yy and zz, cut of the off-diagonal columns, which aren't used:

```
  15039.844230697794      0.277949740007      0.080573171018      0.039042036046
  15039.868997564037      0.362818972885      0.121414295504      0.044152369970
  15039.893764430282      0.517315918499      0.187993116880      0.058366704915
  15039.918531296526      0.703791735481      0.261695086246      0.079178393997
  15039.943298162769      0.898924364713      0.318667089515      0.105913390712
  15039.968065029012      1.068054006470      0.338866280775      0.129068137608
  15039.992831895255      1.162143841777      0.311565050483      0.127908620906
  15040.017598761498      1.094281242567      0.244503792209      0.098551261501
  15040.042365627743      0.827667696731      0.179995585383      0.063473706838
  15040.067132493987      0.520500256419      0.188578219486      0.045692695051
  15040.091899360230      0.341350299410      0.310710975155      0.051441397921
  15040.116666226473      0.280142510230      0.486784861209      0.070187277465
  15040.141433092716      0.258272843157      0.576174948055      0.081272996700
```

In the strongest row the mean of xx, yy and zz is 0.534, so before any further broadening σ = 15040.0 eV × (0.534/9e+06) × 2492 Å³/(ħc = 1973.3 eV Å) = 0.113 Mb, as 1 Å² is 100 Mb. The table's scale differs from the bands' by a constant, and on theirs that row is at 6.71 eV.

With the PAW file's arbitrary constant, the hole changes the energy by (-867.511) − (-1138.541) = 271.029 eV, and the lowest empty level is at 0.509 eV. So on the scale with that constant, which isn't the photon's energy, the transitions begin at 271.538 eV. This site stands for Rb3.

The K edge of Sb1 gave nothing, since it stopped with an error.

The K edge of Sb3 gave nothing, since it stopped with an error.

The K edge of Sb5 gave nothing, since it ran out of time.

### RbSbBr6, a competing phase

Within 0.02 Å its space group is C2/c, and its cell of 16 atoms has these vectors in Å, which fix x, y and z: a₁ = (0.0000, -6.6171, 0.0000); a₂ = (-6.3184, 3.3086, -0.0296); a₃ = (2.2538, 0.0000, -12.3885). Each atom's number in VASP's tables for this cell (a supercell has its own), its site and its fractional coordinates are:

(This output is printed above, under “Core-level photoemission of Rb3Sb5Br28, polymorph S1”.)

(This table is printed above, under “Core-level photoemission of Rb3Sb5Br28, polymorph S1”.)

Its holes are made in a supercell of 48 atoms, in which a hole's images lie at least 11.8 Å away. The electron leaves the cell, whose charge a uniform background cancels.

With this electronic permittivity, from r²SCAN for independent particles, the images' energy is 0.364 eV.

(This output is printed above, under “Core-level photoemission of Rb3Sb5Br28, polymorph S1”.)

A hole in Br1's 1s shell, on a 2×2×2 mesh. The settings with the hole are below, and then the last cycles without it and with it.

```
ENCUT = 450
LREAL = Auto
NBANDS = 170
ISMEAR = 0
SIGMA = 0.03
METAGGA = R2SCAN
ICORELEVEL = 2
CLNT = 1
CLN = 1
CLL = 0
CLZ = 1
NELECT = 324.0

       N       E                     dE             d eps       ncg     rms          rms(c)
DAV:   6    -0.758433484887E+03    0.96898E-04   -0.62663E-04  2865   0.468E-02    0.453E-02
DAV:   7    -0.758433523995E+03   -0.39108E-04   -0.88709E-05  2085   0.181E-02
   1 F= -.75843352E+03 E0= -.75843352E+03  d E =-.260591E-16
the core state eigenenergies are
   1-  1s -13386.8122  2s  -1752.3169  2p  -1549.3256  3s   -242.4436  3p   -177.0927
       3d    -68.5081

       N       E                     dE             d eps       ncg     rms          rms(c)
DAV:  13    -0.465329001765E+03   -0.49345E-04   -0.75215E-04  3150   0.580E-02    0.963E-02
DAV:  14    -0.465328993715E+03    0.80505E-05   -0.81299E-05  2400   0.173E-02
   1 F= -.46532899E+03 E0= -.46532899E+03  d E =-.580893E-12
```

The transitions use 1080 bands on a 3×3×2 mesh, and are amplified 7e+06 times. These are VASP's rows round the strongest, with the energy in eV on its own scale and ε₂ along xx, yy and zz, cut of the off-diagonal columns, which aren't used:

```
  13319.808950643504      0.000929657376      0.000186903003      0.000423929574
  13319.833339344952      0.010807838956      0.002168061392      0.004934520033
  13319.857728046400      0.079815399747      0.015973527072      0.036496270651
  13319.882116747849      0.376175792375      0.075095015095      0.172319907232
  13319.906505449297      1.137615724240      0.226473870887      0.522207757484
  13319.930894150744      2.220551293077      0.440703201071      1.021657073908
  13319.955282852192      2.814006996984      0.556550375384      1.297802865685
  13319.979671553641      2.326670235864      0.458389836791      1.075545778467
  13320.004060255089      1.258981595304      0.247005174369      0.583199736032
  13320.028448956537      0.446042424271      0.087136263530      0.206969913411
  13320.052837657986      0.103232558748      0.020083319570      0.047959726904
  13320.077226359434      0.015538381163      0.003011526628      0.007224243483
  13320.101615060881      0.001512429120      0.000292186470      0.000703419609
```

In the strongest row the mean of xx, yy and zz is 1.56, so before any further broadening σ = 13320.0 eV × (1.56/7e+06) × 1555 Å³/(ħc = 1973.3 eV Å) = 0.233 Mb, as 1 Å² is 100 Mb. The table's scale differs from the bands' by a constant, and on theirs that row is at 3.60 eV.

With the PAW file's arbitrary constant, the hole changes the energy by (-465.329) − (-758.434) = 293.105 eV, and the lowest empty level is at 0.246 eV. So on the scale with that constant, which isn't the photon's energy, the transitions begin at 293.351 eV. This site stands for Br1, Br2, Br3.

A hole in Rb1's 1s shell, on a 2×2×2 mesh. The settings with the hole are below, and then the last cycles without it and with it.

```
ENCUT = 450
LREAL = Auto
NBANDS = 171
ISMEAR = 0
SIGMA = 0.03
NELECT = 326.0
METAGGA = R2SCAN
ICORELEVEL = 2
CLNT = 2
CLN = 1
CLL = 0
CLZ = 1

       N       E                     dE             d eps       ncg     rms          rms(c)
DAV:   7    -0.760696997618E+03    0.16339E-03   -0.72545E-04  3120   0.574E-02    0.139E-01
DAV:   8    -0.760696977770E+03    0.19847E-04   -0.11842E-04  2400   0.273E-02
   1 F= -.76069698E+03 E0= -.76069698E+03  d E =-.801464E-19
the core state eigenenergies are
  37-  1s -15108.0186  2s  -2030.0790  2p  -1803.7693  3s   -303.9286  3p   -230.0631
       3d   -107.4835

       N       E                     dE             d eps       ncg     rms          rms(c)
DAV:  23    -0.490018709106E+03   -0.52087E-04   -0.29890E-04  3360   0.374E-02    0.798E-01
DAV:  24    -0.490018715997E+03   -0.68909E-05   -0.13232E-05  1800   0.892E-03
   1 F= -.49001872E+03 E0= -.49001872E+03  d E =-.196757E-31
```

The transitions use 1080 bands on a 3×3×2 mesh, and are amplified 9e+06 times. These are VASP's rows round the strongest, with the energy in eV on its own scale and ε₂ along xx, yy and zz, cut of the off-diagonal columns, which aren't used:

```
  15040.365767205891      0.587646756916      0.277353635019      0.612588638702
  15040.390534095621      0.593291087743      0.361345548978      0.688484314317
  15040.415300985351      0.598329137765      0.438776949360      0.728710644997
  15040.440067875081      0.518500910875      0.516189710044      0.723883229633
  15040.464834764811      0.431607424231      0.680596489031      0.829313285057
  15040.489601654541      0.415471292866      0.897734868154      1.127827828651
  15040.514368544271      0.415719632528      0.980069198163      1.400026000184
  15040.539135434001      0.385581461262      0.857925986475      1.436347777859
  15040.563902323731      0.335150361305      0.637688831511      1.234938426439
  15040.588669213459      0.257736074565      0.437366971427      0.884816631474
  15040.613436103189      0.177777229679      0.353827550485      0.583344856015
  15040.638202992919      0.169420492215      0.446758204901      0.476661418314
  15040.662969882649      0.279691968916      0.659044546183      0.474225416428
```

In the strongest row the mean of xx, yy and zz is 0.932, so before any further broadening σ = 15040.5 eV × (0.932/9e+06) × 1555 Å³/(ħc = 1973.3 eV Å) = 0.123 Mb, as 1 Å² is 100 Mb. The table's scale differs from the bands' by a constant, and on theirs that row is at 7.23 eV.

With the PAW file's arbitrary constant, the hole changes the energy by (-490.019) − (-760.697) = 270.678 eV, and the lowest empty level is at 1.039 eV. So on the scale with that constant, which isn't the photon's energy, the transitions begin at 271.718 eV. This site stands for Rb1.

The K edge of Sb1 gave nothing, since it stopped with an error.

### SbBr3, a competing phase

Within 0.02 Å its space group is P21/c, and its cell of 16 atoms has these vectors in Å, which fix x, y and z: a₁ = (-6.7113, 0.0000, -0.0617); a₂ = (2.9505, 0.0000, -7.9734); a₃ = (0.0000, -9.8455, 0.0000). Each atom's number in VASP's tables for this cell (a supercell has its own), its site and its fractional coordinates are:

(This output is printed above, under “Core-level photoemission of Rb3Sb5Br28, polymorph S1”.)

(This table is printed above, under “Core-level photoemission of Rb3Sb5Br28, polymorph S1”.)

Its holes are made in a supercell of 48 atoms, in which a hole's images lie at least 11.9 Å away. The electron leaves the cell, whose charge a uniform background cancels.

With this electronic permittivity, from r²SCAN for independent particles, the images' energy is 0.345 eV.

(This output is printed above, under “Core-level photoemission of Rb3Sb5Br28, polymorph S1”.)

A hole in Br2's 1s shell, on a 2×2×2 mesh. The settings with the hole are below, and then the last cycles without it and with it.

```
ENCUT = 450
LREAL = Auto
NBANDS = 164
ISMEAR = 0
SIGMA = 0.03
METAGGA = R2SCAN
ICORELEVEL = 2
CLNT = 1
CLN = 1
CLL = 0
CLZ = 1
NELECT = 312.0

       N       E                     dE             d eps       ncg     rms          rms(c)
DAV:   6    -0.818491072488E+03    0.28012E-03   -0.12721E-03  2760   0.662E-02    0.685E-02
DAV:   7    -0.818491109818E+03   -0.37330E-04   -0.28149E-04  2130   0.296E-02
   1 F= -.81849111E+03 E0= -.81849111E+03  d E =-.185669E-12
the core state eigenenergies are
   1-  1s -13386.1503  2s  -1751.6520  2p  -1548.6611  3s   -241.7753  3p   -176.4243
       3d    -67.8394

       N       E                     dE             d eps       ncg     rms          rms(c)
DAV:  15    -0.526034504764E+03   -0.25691E-03   -0.98908E-04  3660   0.742E-02    0.778E-02
DAV:  16    -0.526034469622E+03    0.35141E-04   -0.15408E-04  1965   0.342E-02
   1 F= -.52603447E+03 E0= -.52603447E+03  d E =-.498826E-13
```

The transitions use 1080 bands on a 3×3×2 mesh, and are amplified 7e+06 times. These are VASP's rows round the strongest, with the energy in eV on its own scale and ε₂ along xx, yy and zz, cut of the off-diagonal columns, which aren't used:

```
  13318.852881139986      0.000141667113      0.000518903085      0.000000743327
  13318.877256383901      0.002223330700      0.008140274875      0.000011557996
  13318.901631627816      0.021801218603      0.079788462201      0.000112330606
  13318.926006871730      0.133562321644      0.488624689394      0.000682357293
  13318.950382115645      0.511198817810      1.869486400838      0.002590589827
  13318.974757359560      1.222268027654      4.468376259571      0.006146440118
  13318.999132603474      1.825467980763      6.671427805179      0.009112614853
  13319.023507847389      1.702811714590      6.221332595388      0.008441215889
  13319.047883091303      0.991952716609      3.623190421354      0.004884848161
  13319.072258335216      0.360818796332      1.317601141427      0.001765699920
  13319.096633579131      0.081940487893      0.299156922178      0.000398596555
  13319.121008823045      0.011615899153      0.042400387256      0.000056186042
  13319.145384066960      0.001027739053      0.003750823816      0.000004944546
```

In the strongest row the mean of xx, yy and zz is 2.84, so before any further broadening σ = 13319.0 eV × (2.84/7e+06) × 1586 Å³/(ħc = 1973.3 eV Å) = 0.434 Mb, as 1 Å² is 100 Mb. The table's scale differs from the bands' by a constant, and on theirs that row is at 2.64 eV.

With the PAW file's arbitrary constant, the hole changes the energy by (-526.034) − (-818.491) = 292.457 eV, and the lowest empty level is at 2.642 eV. So on the scale with that constant, which isn't the photon's energy, the transitions begin at 295.098 eV. This site stands for Br2.

A hole in Br3's 1s shell, on a 2×2×2 mesh. The settings with the hole are below, and then the last cycles without it and with it.

```
ENCUT = 450
LREAL = Auto
NBANDS = 164
ISMEAR = 0
SIGMA = 0.03
METAGGA = R2SCAN
ICORELEVEL = 2
CLNT = 1
CLN = 1
CLL = 0
CLZ = 1
NELECT = 312.0

       N       E                     dE             d eps       ncg     rms          rms(c)
DAV:   6    -0.818491490779E+03    0.28227E-03   -0.12758E-03  2745   0.663E-02    0.679E-02
DAV:   7    -0.818491528080E+03   -0.37301E-04   -0.28353E-04  2130   0.298E-02
   1 F= -.81849153E+03 E0= -.81849153E+03  d E =-.212687E-12
the core state eigenenergies are
   1-  1s -13385.8657  2s  -1751.3680  2p  -1548.3770  3s   -241.4927  3p   -176.1418
       3d    -67.5570

       N       E                     dE             d eps       ncg     rms          rms(c)
DAV:  14    -0.526246045590E+03   -0.26452E-03   -0.43330E-04  2910   0.601E-02    0.573E-02
DAV:  15    -0.526246057933E+03   -0.12343E-04   -0.22509E-04  2490   0.443E-02
   1 F= -.52624606E+03 E0= -.52624606E+03  d E =-.897598E-16
```

The transitions use 1080 bands on a 3×3×2 mesh, and are amplified 7e+06 times. These are VASP's rows round the strongest, with the energy in eV on its own scale and ε₂ along xx, yy and zz, cut of the off-diagonal columns, which aren't used:

```
  13319.044836718826      0.000662884514      0.000161234842      0.000112874700
  13319.069210126092      0.009657083437      0.002345256116      0.001641143385
  13319.093583533357      0.088376016875      0.021422457154      0.014984052233
  13319.117956940623      0.509252694548      0.123166517860      0.086107595081
  13319.142330347888      1.852928727814      0.446937141395      0.312298408488
  13319.166703755154      4.270307319866      1.026740074468      0.717044403595
  13319.191077162419      6.253269796730      1.497992137693      1.045559138567
  13319.215450569685      5.834943111352      1.392061149359      0.971063445714
  13319.239823976950      3.476573197747      0.825796292385      0.575725937552
  13319.264197384215      1.323905359331      0.313072747680      0.218148362778
  13319.288570791481      0.322086767297      0.075838470513      0.052817297460
  13319.312944198746      0.049975856518      0.011720626734      0.008159004119
  13319.337317606012      0.004932342605      0.001152714902      0.000802100651
```

In the strongest row the mean of xx, yy and zz is 2.93, so before any further broadening σ = 13319.2 eV × (2.93/7e+06) × 1586 Å³/(ħc = 1973.3 eV Å) = 0.448 Mb, as 1 Å² is 100 Mb. The table's scale differs from the bands' by a constant, and on theirs that row is at 2.83 eV.

With the PAW file's arbitrary constant, the hole changes the energy by (-526.246) − (-818.492) = 292.245 eV, and the lowest empty level is at 2.831 eV. So on the scale with that constant, which isn't the photon's energy, the transitions begin at 295.076 eV. This site stands for Br1, Br3.

A hole in Sb1's 1s shell, on a 2×2×2 mesh. The settings with the hole are below, and then the last cycles without it and with it.

```
ENCUT = 450
LREAL = Auto
NBANDS = 169
ISMEAR = 0
SIGMA = 0.03
NELECT = 322.0
METAGGA = R2SCAN
ICORELEVEL = 2
CLNT = 2
CLN = 1
CLL = 0
CLZ = 1

       N       E                     dE             d eps       ncg     rms          rms(c)
DAV:   6    -0.818516414120E+03    0.33684E-03   -0.10248E-03  3945   0.893E-02    0.616E-02
DAV:   7    -0.818516429998E+03   -0.15877E-04   -0.41593E-04  3180   0.455E-02
   1 F= -.81851643E+03 E0= -.81851643E+03  d E =-.158450E-22
the core state eigenenergies are
  37-  1s -30414.4795  2s  -4649.8905  2p  -4180.2144  3s   -918.7794  3p   -764.4688
       3d   -529.1207  4s   -151.7817  4p   -104.0271

       N       E                     dE             d eps       ncg     rms          rms(c)
DAV:  13    -0.582555072186E+03   -0.50654E-04   -0.57653E-04  3960   0.676E-02    0.467E-02
DAV:  14    -0.582555065112E+03    0.70735E-05   -0.36805E-05  2160   0.214E-02
   1 F= -.58255507E+03 E0= -.58255507E+03  d E =-.579856E-14
```

The transitions use 1080 bands on a 3×3×2 mesh, and are amplified 4e+07 times. These are VASP's rows round the strongest, with the energy in eV on its own scale and ε₂ along xx, yy and zz, cut of the off-diagonal columns, which aren't used:

```
  30300.332382047771      0.000148089029      0.000764112178      0.000210669201
  30300.357265486175      0.002681390975      0.013837994285      0.003780872691
  30300.382148924575      0.029769298434      0.153666800837      0.041603438634
  30300.407032362975      0.202652446589      1.046377634484      0.280715803779
  30300.431915801375      0.845835543983      4.368987074115      1.161533330929
  30300.456799239775      2.164314839987     11.184383013374      2.947281807026
  30300.481682678175      3.394539213258     17.551407344279      4.585707408471
  30300.506566116575      3.262681986008     16.880598570934      4.374542821951
  30300.531449554976      1.921933505047      9.947854856777      2.559357051568
  30300.556332993379      0.704340759706      3.591359894175      0.938356548350
  30300.581216431779      0.266344324517      0.798081993630      0.415622289885
  30300.606099870180      0.709064833799      0.134361050618      1.327190874629
  30300.630983308580      2.563291118688      0.111754213891      4.833543574395
```

In the strongest row the mean of xx, yy and zz is 8.51, so before any further broadening σ = 30300.5 eV × (8.51/4e+07) × 1586 Å³/(ħc = 1973.3 eV Å) = 0.518 Mb, as 1 Å² is 100 Mb. The table's scale differs from the bands' by a constant, and on theirs that row is at 2.06 eV.

With the PAW file's arbitrary constant, the hole changes the energy by (-582.555) − (-818.516) = 235.961 eV, and the lowest empty level is at 2.059 eV. So on the scale with that constant, which isn't the photon's energy, the transitions begin at 238.020 eV. This site stands for Sb1.

### Br2, a competing phase

Within 0.02 Å its space group is Cmce, and its cell of 4 atoms has these vectors in Å, which fix x, y and z: a₁ = (3.3916, -2.0860, 0.0000); a₂ = (3.3916, 2.0860, 0.0000); a₃ = (0.0000, 0.0000, 8.6746). Each atom's number in VASP's tables for this cell (a supercell has its own), its site and its fractional coordinates are:

```
  1 Br1   0.35510 0.64490 0.61668
  2 Br1   0.14490 0.85510 0.11668
  3 Br1   0.64490 0.35510 0.38332
  4 Br1   0.85510 0.14490 0.88332
```

| Site | Atoms in the cell | Neighbours (within 1.2 times either atom's nearest, as they are or scaled by covalent radii, with no atom but hydrogen between; a cation among anions lists only those) |
| --- | --- | --- |
| Br1 | 4 | 1 Br at 2.36 Å |

Its holes are made in a supercell of 32 atoms, in which a hole's images lie at least 10.8 Å away. The electron leaves the cell, whose charge a uniform background cancels.

With this electronic permittivity, from r²SCAN for independent particles, the images' energy is 0.326 eV.

(This output is printed above, under “Core-level photoemission of Rb3Sb5Br28, polymorph S1”.)

A hole in Br1's 1s shell, on a 3×3×3 mesh. The settings with the hole are below, and then the last cycles without it and with it.

```
ENCUT = 450
LREAL = Auto
NBANDS = 120
ISMEAR = 0
SIGMA = 0.03
METAGGA = R2SCAN
ICORELEVEL = 2
CLNT = 1
CLN = 1
CLL = 0
CLZ = 1
NELECT = 224.0

       N       E                     dE             d eps       ncg     rms          rms(c)
DAV:   5    -0.424059147775E+03   -0.33755E-04   -0.34685E-04  3152   0.376E-02    0.754E-02
DAV:   6    -0.424059160792E+03   -0.13017E-04   -0.54060E-05  1456   0.240E-02
   1 F= -.42405916E+03 E0= -.42405916E+03  d E =-.143277E-16
the core state eigenenergies are
   1-  1s -13387.6323  2s  -1753.0949  2p  -1550.1090  3s   -243.1690  3p   -177.8163
       3d    -69.2241

       N       E                     dE             d eps       ncg     rms          rms(c)
DAV:  13    -0.130474191597E+03   -0.93175E-04   -0.74358E-04  3128   0.734E-02    0.575E-02
DAV:  14    -0.130474196713E+03   -0.51169E-05   -0.73342E-05  1544   0.337E-02
   1 F= -.13047420E+03 E0= -.13047420E+03  d E =-.120901E-05
```

The transitions use 672 bands on a 3×3×3 mesh, and are amplified 7e+06 times. These are VASP's rows round the strongest, with the energy in eV on its own scale and ε₂ along xx, yy and zz, cut of the off-diagonal columns, which aren't used:

```
  13316.553493438181      0.001610633496      0.002246362181      0.006151737755
  13316.577874334413      0.000581049299      0.023850256090      0.065301697643
  13316.602255230642      0.000136495714      0.161778770937      0.444433186634
  13316.626636126872      0.000032092894      0.701351258223      1.934326701577
  13316.651017023103      0.000036835776      1.959236329277      5.427924404248
  13316.675397919333      0.000063597658      3.564009941907      9.922724616876
  13316.699778815562      0.000077895871      4.283733360447     11.985235975473
  13316.724159711794      0.000065968601      3.531422312417      9.907504673410
  13316.748540608023      0.000040489731      2.378055741043      6.613828778050
  13316.772921504253      0.000023070500      2.098839198434      5.688184818926
  13316.797302400482      0.000018647455      2.471589085405      6.616008785423
  13316.821683296714      0.000016658871      2.351004925095      6.294322422178
  13316.846064192943      0.000010745978      1.474811886788      3.958703267969
```

In the strongest row the mean of xx, yy and zz is 5.42, so before any further broadening σ = 13316.7 eV × (5.42/7e+06) × 982 Å³/(ħc = 1973.3 eV Å) = 0.513 Mb, as 1 Å² is 100 Mb. The table's scale differs from the bands' by a constant, and on theirs that row is at 0.34 eV.

With the PAW file's arbitrary constant, the hole changes the energy by (-130.474) − (-424.059) = 293.585 eV, and the lowest empty level is at 0.324 eV. So on the scale with that constant, which isn't the photon's energy, the transitions begin at 293.909 eV. This site stands for Br1.

### The spectra

Each is the mean over directions and sites, broadened by a Gaussian of 0.7 eV and a Lorentzian of 0.4 eV. Energies are counted from where the reference's curve first reaches half its greatest height. Two crystals' maxima need not be the same features. So the reference's whole curve is moved, in steps of 0.01 eV up to 4 either way, and scaled, until it fits the other best by least squares, leaving out the last 4 eV. The misfit is the root mean square of what is left, as a share of the curve's own, and the shift is given only where that is under 15%. Transitions are kept up to 20 eV above the lowest empty level, or until bands run out, so an edge with weak low states ends soon after its main peak. A charged cell's images would raise a tightly bound final state by their energy and lower a free one by as much, so they aren't corrected for. The error bar is the largest of the difference between two crystals' image energies, the fit's own uncertainty, taken as half the range of shifts whose misfit is within a tenth of the best, and the spectra's step of 0.05 eV. Sb's edge in Rb3Sb5Br28 has no result. In S1 these sites' edges stand in for their element's other sites: Br1, Br3, Br6, Br11, Br19, Br20, Br21 and Br26 (of 28 sites). A hole on Br closes or all but closes the gap in Rb3Sb5Br28, so its charge may spread there.

#### Br

The curves' zero, the half height of RbSbBr6's, lies at 293.20 eV on the scale with the file's constant. The cross-sections are in Mb per atom.

| Energy (eV) | Rb3Sb5Br28 (S1) | RbSbBr6 | SbBr3 | Br2 |
| --- | --- | --- | --- | --- |
| -3.00 | 0.000162 | 0.000116 | 0.000124 | 0.000372 |
| -2.75 | 0.000192 | 0.000137 | 0.000144 | 0.000428 |
| -2.50 | 0.000239 | 0.000179 | 0.000167 | 0.000497 |
| -2.25 | 0.000298 | 0.000237 | 0.000193 | 0.000584 |
| -2.00 | 0.000378 | 0.000297 | 0.000222 | 0.000696 |
| -1.75 | 0.000481 | 0.000378 | 0.000255 | 0.000844 |
| -1.50 | 0.00063 | 0.000499 | 0.000294 | 0.00105 |
| -1.25 | 0.000869 | 0.0007 | 0.000342 | 0.00134 |
| -1.00 | 0.00131 | 0.00108 | 0.000402 | 0.00177 |
| -0.75 | 0.00229 | 0.00192 | 0.00048 | 0.00249 |
| -0.50 | 0.00452 | 0.00398 | 0.000583 | 0.0038 |
| -0.25 | 0.00873 | 0.00814 | 0.000726 | 0.00667 |
| +0.00 | 0.014 | 0.0131 | 0.000933 | 0.0138 |
| +0.25 | 0.0175 | 0.0146 | 0.00125 | 0.0294 |
| +0.50 | 0.0178 | 0.0111 | 0.00178 | 0.0514 |
| +0.75 | 0.0154 | 0.00654 | 0.00282 | 0.0634 |
| +1.00 | 0.0113 | 0.00389 | 0.00525 | 0.0527 |
| +1.25 | 0.00709 | 0.00265 | 0.0111 | 0.0311 |
| +1.50 | 0.00434 | 0.00192 | 0.0223 | 0.0159 |
| +1.75 | 0.00304 | 0.0015 | 0.0341 | 0.0102 |
| +2.00 | 0.00251 | 0.00142 | 0.0361 | 0.00956 |
| +2.25 | 0.00247 | 0.0017 | 0.0275 | 0.00992 |
| +2.50 | 0.00303 | 0.00254 | 0.0183 | 0.00909 |
| +2.75 | 0.00481 | 0.00475 | 0.0136 | 0.00711 |
| +3.00 | 0.00842 | 0.00959 | 0.012 | 0.00488 |
| +3.25 | 0.0131 | 0.0163 | 0.0114 | 0.00304 |
| +3.50 | 0.0165 | 0.02 | 0.0103 | 0.00186 |
| +3.75 | 0.0171 | 0.0174 | 0.00848 | 0.00124 |
| +4.00 | 0.015 | 0.0126 | 0.00645 | 0.000935 |
| +4.25 | 0.0117 | 0.01 | 0.00459 | 0.00077 |
| +4.50 | 0.0086 | 0.00946 | 0.00309 | 0.000675 |
| +4.75 | 0.00627 | 0.00891 | 0.00207 | 0.000617 |
| +5.00 | 0.00461 | 0.00738 | 0.00151 | 0.000584 |
| +5.25 | 0.0036 | 0.00533 | 0.00127 | 0.000571 |
| +5.50 | 0.00325 | 0.0039 | 0.00123 | 0.000576 |
| +5.75 | 0.00355 | 0.00374 | 0.00131 | 0.000597 |
| +6.00 | 0.00451 | 0.00485 | 0.00156 | 0.000636 |
| +6.25 | 0.00617 | 0.00703 | 0.00212 | 0.000698 |
| +6.50 | 0.00855 | 0.00973 | 0.00336 | 0.000785 |
| +6.75 | 0.0115 | 0.0122 | 0.00575 | 0.0009 |
| +7.00 | 0.0146 | 0.0145 | 0.00927 | 0.00118 |
| +7.25 | 0.0173 | 0.017 | 0.0131 | 0.00179 |
| +7.50 | 0.0189 | 0.0196 | 0.0165 | 0.00284 |
| +7.75 | 0.0196 | 0.0218 | 0.019 | 0.00453 |
| +8.00 | 0.0198 | 0.0233 | 0.0205 | 0.00692 |
| +8.25 | 0.0198 | 0.0245 | 0.0214 | 0.00966 |
| +8.50 | 0.0196 | 0.025 | 0.0219 | 0.0122 |
| +8.75 | 0.0195 | 0.0245 | 0.0221 | 0.0143 |
| +9.00 | 0.0195 | 0.0232 | 0.0219 | 0.0167 |
| +9.25 | 0.0199 | 0.0219 | 0.0215 | 0.0193 |
| +9.50 | 0.0204 | 0.0213 | 0.0215 | 0.0215 |
| +9.75 | 0.0209 | 0.0212 | 0.0219 | 0.0226 |
| +10.00 | 0.0213 | 0.0214 | 0.0223 | 0.0225 |
| +10.25 | 0.0213 | 0.0217 | 0.0221 | 0.022 |
| +10.50 | 0.021 | 0.0219 | 0.0216 | 0.0215 |
| +10.75 | 0.0206 | 0.0217 | 0.0208 | 0.0212 |
| +11.00 | 0.0199 | 0.0213 | 0.0199 | 0.0211 |
| +11.25 | 0.0191 | 0.0205 | 0.0189 | 0.0208 |
| +11.50 | 0.0181 | 0.019 | 0.0181 | 0.0201 |
| +11.75 | 0.0172 | 0.0172 | 0.0176 | 0.0192 |
| +12.00 | 0.0163 | 0.0154 | 0.0173 | 0.0184 |
| +12.25 | 0.0155 | 0.0138 | 0.017 | 0.0175 |
| +12.50 | 0.015 | 0.0125 | 0.0167 | 0.0167 |
| +12.75 | 0.0147 | 0.0115 | 0.0165 | 0.0161 |
| +13.00 | 0.0145 | 0.011 | 0.0165 | 0.016 |
| +13.25 | 0.0145 | 0.0111 | 0.0164 | 0.0161 |
| +13.50 | 0.0145 | 0.0117 | 0.0162 | 0.0156 |
| +13.75 | 0.0145 | 0.0128 | 0.016 | 0.0145 |
| +14.00 | 0.0145 | 0.0139 | 0.0159 | 0.0139 |
| +14.25 | 0.0146 | 0.0149 | 0.0157 | 0.0141 |
| +14.50 | 0.0148 | 0.0156 | 0.0155 | 0.0147 |
| +14.75 | 0.0151 | 0.0161 | 0.0152 | 0.0149 |
| +15.00 | 0.0154 | 0.0167 | 0.0148 | 0.015 |
| +15.25 | 0.0156 | 0.0172 | 0.0147 | 0.0155 |
| +15.50 | 0.0156 | 0.0173 | 0.0148 | 0.0161 |
| +15.75 | 0.0157 | 0.0169 | 0.0151 | 0.0167 |
| +16.00 | 0.016 | 0.0162 | 0.0154 | 0.0168 |
| +16.25 | 0.0164 | 0.0156 | 0.0156 | 0.0164 |
| +16.50 | 0.0166 | 0.0154 | 0.0158 | 0.016 |
| +16.75 | 0.0168 | 0.0154 | 0.0161 | 0.0162 |
| +17.00 | 0.0169 | 0.0152 | 0.0163 | 0.0172 |
| +17.25 | 0.0171 | 0.0149 | 0.0165 | 0.0184 |
| +17.50 | 0.0173 | 0.0147 | 0.0169 | 0.0195 |
| +17.75 | 0.0176 | 0.015 | 0.0174 | 0.0203 |
| +18.00 | 0.0179 | 0.0154 | 0.018 | 0.0201 |
| +18.25 | 0.0181 | 0.016 | 0.0184 | 0.0191 |
| +18.50 | 0.0183 | 0.0165 | 0.0188 | 0.0182 |
| +18.75 | 0.0184 | 0.0171 | 0.0191 | 0.0183 |
| +19.00 |  | 0.0177 | 0.0193 | 0.0193 |
| +19.25 |  |  | 0.0193 | 0.0203 |
| +19.50 |  |  | 0.0192 | 0.0207 |
| +19.75 |  |  | 0.0194 |  |
| +20.00 |  |  | 0.0199 |  |
| +20.25 |  |  | 0.0205 |  |
| +20.50 |  |  | 0.0208 |  |
| +20.75 |  |  | 0.0206 |  |

#### Rb

The curves' zero, the half height of RbSbBr6's, lies at 277.28 eV on the scale with the file's constant. The cross-sections are in Mb per atom.

| Energy (eV) | Rb3Sb5Br28 (S1) | RbSbBr6 |
| --- | --- | --- |
| -8.90 | 0 | 0 |
| -8.65 | 0 | 0 |
| -8.40 | 0 | 0 |
| -8.15 | 0 | 0 |
| -7.90 | 0 | 0 |
| -7.65 | 0 | 0 |
| -7.40 | 0 | 0 |
| -7.15 | 0 | 0 |
| -6.90 | 0 | 0 |
| -6.65 | 0 | 0 |
| -6.40 | 0 | 0 |
| -6.15 | 0 | 0 |
| -5.90 | 0.0000651 | 0.0000614 |
| -5.65 | 0.000104 | 0.000113 |
| -5.40 | 0.000145 | 0.000178 |
| -5.15 | 0.000178 | 0.000217 |
| -4.90 | 0.000205 | 0.000228 |
| -4.65 | 0.000236 | 0.000232 |
| -4.40 | 0.000272 | 0.000252 |
| -4.15 | 0.000315 | 0.000285 |
| -3.90 | 0.000366 | 0.00033 |
| -3.65 | 0.000437 | 0.000387 |
| -3.40 | 0.000546 | 0.000461 |
| -3.15 | 0.000711 | 0.000569 |
| -2.90 | 0.000946 | 0.000752 |
| -2.65 | 0.00128 | 0.00109 |
| -2.40 | 0.00174 | 0.00165 |
| -2.15 | 0.00227 | 0.00239 |
| -1.90 | 0.00278 | 0.00311 |
| -1.65 | 0.00321 | 0.00356 |
| -1.40 | 0.00366 | 0.00368 |
| -1.15 | 0.00437 | 0.0037 |
| -0.90 | 0.00605 | 0.00416 |
| -0.65 | 0.0102 | 0.00592 |
| -0.40 | 0.0181 | 0.0103 |
| -0.15 | 0.0292 | 0.0189 |
| +0.10 | 0.0395 | 0.0315 |
| +0.35 | 0.0448 | 0.0446 |
| +0.60 | 0.0437 | 0.0517 |
| +0.85 | 0.0377 | 0.0491 |
| +1.10 | 0.0307 | 0.0401 |
| +1.35 | 0.0251 | 0.0308 |
| +1.60 | 0.0214 | 0.0246 |
| +1.85 | 0.019 | 0.0208 |
| +2.10 | 0.0173 | 0.0183 |
| +2.35 | 0.0165 | 0.0165 |
| +2.60 | 0.0161 | 0.0153 |
| +2.85 | 0.0159 | 0.0149 |
| +3.10 | 0.0156 | 0.015 |
| +3.35 | 0.0152 | 0.0151 |
| +3.60 | 0.0147 | 0.0148 |
| +3.85 | 0.0139 | 0.0142 |
| +4.10 | 0.0131 | 0.0131 |
| +4.35 | 0.0124 | 0.0118 |
| +4.60 | 0.0117 | 0.0106 |
| +4.85 | 0.0112 | 0.00978 |
| +5.10 | 0.0108 | 0.0092 |
| +5.35 | 0.0104 | 0.00859 |
| +5.60 | 0.00999 | 0.00794 |
| +5.85 | 0.00963 | 0.00741 |
| +6.10 | 0.00936 | 0.0071 |
| +6.35 | 0.00921 | 0.007 |
| +6.60 | 0.00916 | 0.00713 |
| +6.85 | 0.00924 | 0.00752 |
| +7.10 | 0.00942 | 0.00813 |
| +7.35 | 0.00967 | 0.00895 |
| +7.60 | 0.00997 | 0.00995 |
| +7.85 | 0.0103 | 0.011 |
| +8.10 | 0.0108 | 0.0119 |
| +8.35 | 0.0114 | 0.013 |
| +8.60 | 0.0121 | 0.014 |
| +8.85 | 0.0128 | 0.0144 |
| +9.10 | 0.0134 | 0.0141 |
| +9.35 | 0.0139 | 0.0133 |
| +9.60 | 0.0143 | 0.0126 |
| +9.85 | 0.0147 | 0.0123 |
| +10.10 | 0.0149 | 0.0124 |
| +10.35 | 0.0151 | 0.0128 |
| +10.60 | 0.0154 | 0.0133 |
| +10.85 | 0.0157 | 0.0139 |
| +11.10 | 0.016 | 0.0147 |
| +11.35 | 0.0164 | 0.0157 |
| +11.60 | 0.0166 | 0.017 |
| +11.85 | 0.0166 | 0.0178 |
| +12.10 | 0.0164 | 0.0182 |
| +12.35 | 0.016 | 0.0184 |
| +12.60 | 0.0158 | 0.0188 |
| +12.85 | 0.0158 | 0.0194 |
| +13.10 |  | 0.0197 |

| Element | Phase | Fitted shift (eV) | The fit's uncertainty (eV) | Difference of image energies (eV) |
| --- | --- | --- | --- | --- |
| Rb | Rb3Sb5Br28 (S1) | -0.22 | 0.05 | 0.06 |

| Element | Phase | Reference | Up to five most prominent maxima, in eV (height in Mb) | Misfit to the reference (%) | Shift that aligns them (eV) |
| --- | --- | --- | --- | --- | --- |
| Br | Rb3Sb5Br28 (S1) | RbSbBr6 | +0.4 (0.0181), +3.7 (0.0173), +10.1 (0.0213) | 16.9 | shapes differ |
| Br | RbSbBr6 | RbSbBr6 | +0.2 (0.0147), +3.5 (0.02), +8.5 (0.025), +15.4 (0.0173) | the reference |  |
| Br | SbBr3 | RbSbBr6 | +1.9 (0.0369), +10.0 (0.0223) | 50.9 | shapes differ |
| Br | Br2 | RbSbBr6 | +0.8 (0.0634), +9.8 (0.0227), +17.8 (0.0203) | 67.5 | shapes differ |
| Rb | Rb3Sb5Br28 (S1) | RbSbBr6 | +0.4 (0.0451) | 9.7 | -0.22 ± 0.06 |
| Rb | RbSbBr6 | RbSbBr6 | +0.6 (0.0519), +8.8 (0.0144) | the reference |  |

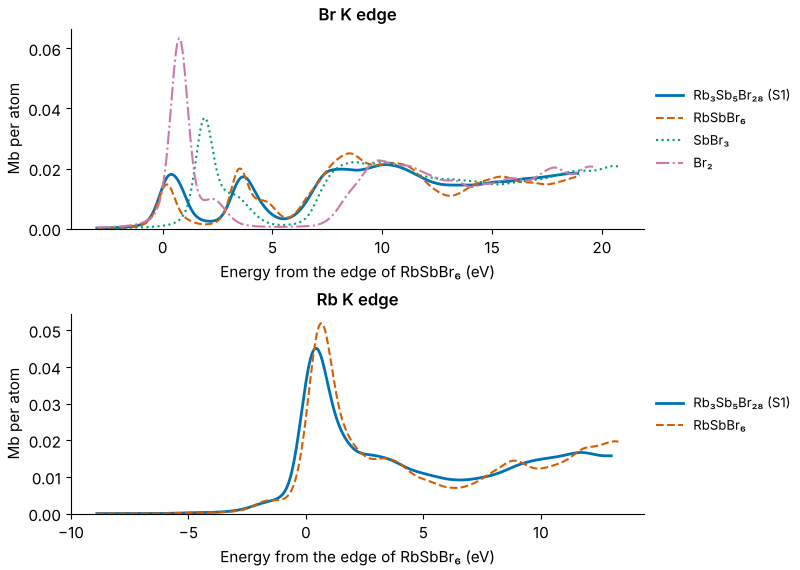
The K edges of a powder of Rb3Sb5Br28 (S1) and of its competing phases, with a whole core hole, in r²SCAN. Lines are broadened by a Gaussian of 0.7 eV and a Lorentzian of 0.4 eV. The hole's lifetime isn't included, and would blur a heavy element's edge much more.

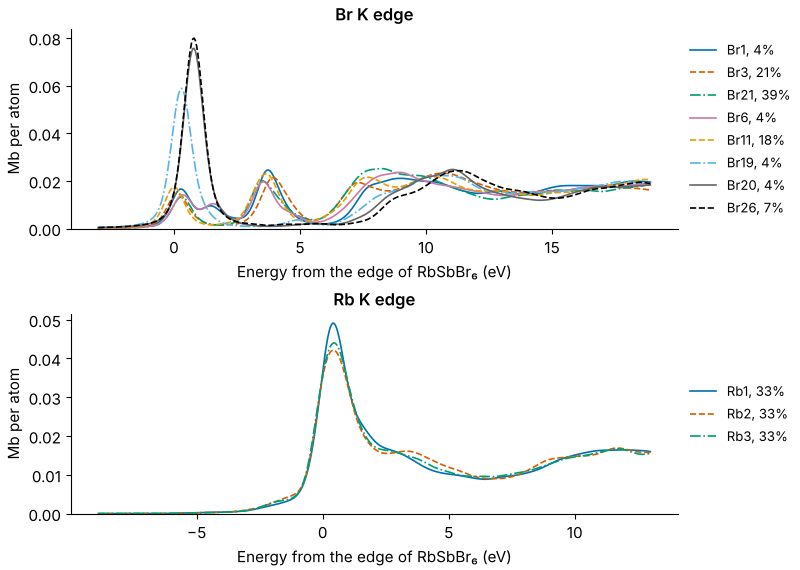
The K edges of single sites of Rb3Sb5Br28 (S1), each with the share of the element's atoms that it stands for.

### Wall times

Each is the whole time from the start to the converged result. Like runs can differ several times over from one machine to another.

```
VASP, r²SCAN, ground state, a hole in Br1's 1s and its K edge, Rb3Sb5Br28 (S1), 72 atoms, 450 eV, 2×2×2 k-points, then 1680 bands on 3×3×2: 73.6 min on 60 virtual CPU cores (AMD EPYC)
VASP, r²SCAN, ground state, a hole in Br3's 1s and its K edge, Rb3Sb5Br28 (S1), 72 atoms, 450 eV, 2×2×2 k-points, then 1680 bands on 3×3×2: 23.6 min on 60 virtual CPU cores (AMD EPYC)
VASP, r²SCAN, ground state, a hole in Br6's 1s and its K edge, Rb3Sb5Br28 (S1), 72 atoms, 450 eV, 2×2×2 k-points, then 1680 bands on 3×3×2: 27.8 min on 60 virtual CPU cores (AMD EPYC)
VASP, r²SCAN, ground state, a hole in Br11's 1s and its K edge, Rb3Sb5Br28 (S1), 72 atoms, 450 eV, 2×2×2 k-points, then 1680 bands on 3×3×2: 84.1 min on 60 virtual CPU cores (Intel(R) Xeon(R) Processor)
VASP, r²SCAN, ground state, a hole in Br19's 1s and its K edge, Rb3Sb5Br28 (S1), 72 atoms, 450 eV, 2×2×2 k-points, then 1680 bands on 3×3×2: 26.3 min on 60 virtual CPU cores (AMD EPYC)
VASP, r²SCAN, ground state, a hole in Br20's 1s and its K edge, Rb3Sb5Br28 (S1), 72 atoms, 450 eV, 2×2×2 k-points, then 1680 bands on 3×3×2: 42.5 min on 60 virtual CPU cores (Intel(R) Xeon(R) Processor)
VASP, r²SCAN, ground state, a hole in Br21's 1s and its K edge, Rb3Sb5Br28 (S1), 72 atoms, 450 eV, 2×2×2 k-points, then 1680 bands on 3×3×2: 22.2 min on 60 virtual CPU cores (AMD EPYC)
VASP, r²SCAN, ground state, a hole in Br26's 1s and its K edge, Rb3Sb5Br28 (S1), 72 atoms, 450 eV, 2×2×2 k-points, then 1680 bands on 3×3×2: 44.8 min on 60 virtual CPU cores (Intel(R) Xeon(R) Processor)
VASP, r²SCAN, ground state, a hole in Rb1's 1s and its K edge, Rb3Sb5Br28 (S1), 72 atoms, 450 eV, 2×2×2 k-points, then 1680 bands on 3×3×2: 78.6 min on 60 virtual CPU cores (AMD EPYC)
VASP, r²SCAN, ground state, a hole in Rb2's 1s and its K edge, Rb3Sb5Br28 (S1), 72 atoms, 450 eV, 2×2×2 k-points, then 1680 bands on 3×3×2: 153.2 min on 60 virtual CPU cores (AMD EPYC)
VASP, r²SCAN, ground state, a hole in Rb3's 1s and its K edge, Rb3Sb5Br28 (S1), 72 atoms, 450 eV, 2×2×2 k-points, then 1680 bands on 3×3×2: 91.5 min on 60 virtual CPU cores (AMD EPYC)
VASP, r²SCAN, ground state, a hole in Sb1's 1s and its K edge (the edge failed), Rb3Sb5Br28 (S1), 72 atoms, 450 eV, 2×2×2 k-points: 219.4 min on 60 virtual CPU cores (AMD EPYC)
VASP, r²SCAN, ground state, a hole in Sb3's 1s and its K edge (the edge failed), Rb3Sb5Br28 (S1), 72 atoms, 450 eV, 2×2×2 k-points: 342.8 min on 60 virtual CPU cores (Intel(R) Xeon(R) Processor)
VASP, r²SCAN, ground state, a hole in Br1's 1s and its K edge, RbSbBr6, 48 atoms, 450 eV, 2×2×2 k-points, then 1080 bands on 3×3×2: 22.9 min on 60 virtual CPU cores (Intel(R) Xeon(R) Processor)
VASP, r²SCAN, ground state, a hole in Rb1's 1s and its K edge, RbSbBr6, 48 atoms, 450 eV, 2×2×2 k-points, then 1080 bands on 3×3×2: 23.8 min on 60 virtual CPU cores (Intel(R) Xeon(R) Processor)
VASP, r²SCAN, ground state, a hole in Sb1's 1s and its K edge (the edge failed), RbSbBr6, 48 atoms, 450 eV, 2×2×2 k-points: 102.5 min on 60 virtual CPU cores (Intel(R) Xeon(R) Processor)
VASP, r²SCAN, ground state, a hole in Br2's 1s and its K edge, SbBr3, 48 atoms, 450 eV, 2×2×2 k-points, then 1080 bands on 3×3×2: 9.3 min on 60 virtual CPU cores (AMD EPYC)
VASP, r²SCAN, ground state, a hole in Br3's 1s and its K edge, SbBr3, 48 atoms, 450 eV, 2×2×2 k-points, then 1080 bands on 3×3×2: 25.6 min on 60 virtual CPU cores (AMD EPYC)
VASP, r²SCAN, ground state, a hole in Sb1's 1s and its K edge, SbBr3, 48 atoms, 450 eV, 2×2×2 k-points, then 1080 bands on 3×3×2: 47.2 min on 60 virtual CPU cores (AMD EPYC)
VASP, r²SCAN, ground state, a hole in Br1's 1s and its K edge, Br2, 32 atoms, 450 eV, 3×3×3 k-points, then 672 bands on 3×3×3: 12.2 min on 16 virtual CPU cores (AMD EPYC)
```

## Surface energies, cleavage and equilibrium shape of Rb₃Sb₅Br₂₈, polymorph S1

### Set-up

The slabs are cut from polymorph S1, as DFT relaxed it. Miller indices refer to the conventional P1 cell with a = 9.081, b = 12.795 and c = 12.863 Å, α = 64.0°, β = 70.1° and γ = 73.2°.

A face's energy γ is what it costs to make a unit of its area, found from a slab with two faces: γ = (E_slab − N e_crystal)/2A, where the slab has N atoms and A is the area of one side. It sets which faces a crystal shows, where it cleaves, and how much small particles or thin films pay for their surface.

The many faces and cuts are ranked first in PET-MAD, an open machine-learned potential trained on r²SCAN, with the D3 dispersion correction added. The faces tried are the lattice's densest planes and those whose planes of atoms lie furthest apart. Each is cut between every two planes of atoms, through a plane whose atoms can be shared between the two sides, and along the path that breaks the weakest bonds, which needn't be flat. Every slab has the crystal's own composition. The lowest cuts are relaxed with their middle held, first in their own symmetry and then after a random shake of 0.1 Å.

### The ranking in PET-MAD

| Face | Spacing of lattice planes (Å) | Widest empty space between planes of atoms (Å) | Faces of its kind, with their opposites |
| --- | --- | --- | --- |
| (010) | 11.35 | 1.23 | 2 |
| (001) | 11.20 | 1.72 | 2 |
| (011) | 10.10 | 0.78 | 2 |
| (100) | 8.42 | 0.66 | 2 |
| (111) | 8.12 | 0.71 | 2 |
| (101) | 7.72 | 0.64 | 2 |
| (110) | 7.37 | 0.49 | 2 |
| (0 1 −1) | 6.79 | 0.68 | 2 |
| (1 −1 0) | 6.28 | 0.69 | 2 |
| (021) | 6.07 | 1.06 | 2 |
| (−2 1 2) | 2.98 | 1.21 | 2 |
| (102) | 5.31 | 0.91 | 2 |

For the cuts that were relaxed the program returned the following, with energies in J/m². Each relaxation has at most 90 steps, and a shake is kept only if it gains over 0.02 J/m² and 4%. A result is rejected if an atom moves over 3 Å, atoms come too close, the slab swells by 2.4 Å or its surface energy falls below −0.03 J/m², which may also drop a real reconstruction. Broken bonds are counted for one surface cell, whose area is given. A bond's cutoff is put in the widest gap among that pair's distances in the crystal, between 1.15 and 1.4 times the shortest, which gives 3.12 Å for Br–Br, 4.23 Å for Rb–Br and 3.15 Å for Sb–Br.

| Face | Atoms | Area (Å²) | Like sides | Broken bonds | Largest move (Å) | As cut | Relaxed | Shaken |
| --- | --- | --- | --- | --- | --- | --- | --- | --- |
| (001) | 72 | 111.2 | no | 3 Rb–Br | 0.94 | 0.127 | 0.116 | 0.115 |
| (001) | 72 | 111.2 | no | 6 Rb–Br | 1.15 | 0.134 | 0.118 | 0.118 |
| (001) | 144 | 222.5 | no | 1 Br–Br, 6 Rb–Br | 1.69 | 0.139 | 0.120 | 0.120 |
| (010) | 72 | 109.8 | no | none | 0.33 | 0.129 | 0.123 | 0.123 |
| (001) | 72 | 111.2 | no | 1 Br–Br, 3 Rb–Br | 2.50 | 0.153 | 0.124 | 0.123 |
| (021) | 72 | 205.4 | no | 8 Rb–Br | 0.25 | 0.132 | 0.125 | 0.125 |
| (011) | 72 | 123.4 | no | 5 Rb–Br | 0.37 | 0.143 | 0.133 | 0.133 |
| (011) | 72 | 123.4 | no | 6 Rb–Br | 1.87 | 0.154 | 0.137 | 0.137 |
| (0 1 −1) | 72 | 183.4 | no | 3 Rb–Br, 1 Br–Br | 1.97 | 0.151 | 0.138 | 0.138 |
| (0 1 −1) | 72 | 183.4 | no | 3 Rb–Br | 0.74 | 0.149 | 0.140 | 0.140 |
| (110) | 72 | 169.1 | no | 7 Rb–Br | 1.35 | 0.163 | 0.144 | 0.144 |
| (110) | 72 | 169.1 | no | 1 Br–Br, 6 Rb–Br | 2.37 | 0.182 | 0.148 | 0.148 |
| (101) | 72 | 161.5 | no | 6 Rb–Br | 1.03 | 0.167 | 0.149 | 0.149 |
| (102) | 72 | 234.5 | no | 11 Rb–Br | 0.61 | 0.169 | 0.156 | 0.156 |
| (102) | 72 | 234.5 | no | 9 Rb–Br | 0.59 | 0.172 | 0.162 | 0.162 |
| (021) | 144 | 410.8 | no | 1 Sb–Br, 16 Rb–Br | 1.64 | 0.193 | 0.164 | 0.162 |
| (1 −1 0) | 72 | 198.3 | no | 9 Rb–Br, 1 Br–Br | 0.45 | 0.184 | 0.166 | 0.166 |
| (1 −1 0) | 72 | 198.3 | no | 12 Rb–Br | 2.58 | 0.202 | 0.166 | 0.166 |
| (011) | 72 | 123.4 | no | 3 Rb–Br | 2.16 | 0.185 | 0.168 | 0.168 |
| (011) | 72 | 123.4 | no | 6 Rb–Br, 2 Sb–Br | 2.91 | 0.355 | 0.168 | 0.168 |
| (010) | 72 | 109.8 | no | 1 Sb–Br, 1 Br–Br, 1 Rb–Br | 2.31 | 0.288 | 0.168 | 0.167 |
| (021) | 144 | 410.8 | no | 2 Sb–Br, 14 Rb–Br | 0.68 | 0.218 | 0.171 | 0.171 |
| (021) | 72 | 205.4 | no | 1 Sb–Br, 7 Rb–Br | 0.68 | 0.218 | 0.171 | 0.168 |
| (110) | 72 | 169.1 | no | 5 Rb–Br, 1 Sb–Br, 1 Br–Br | 1.61 | 0.221 | 0.172 | 0.172 |
| (100) | 72 | 148.0 | no | 9 Rb–Br | 1.23 | 0.197 | 0.172 | 0.172 |
| (100) | 72 | 148.0 | no | 6 Rb–Br, 1 Br–Br | 0.50 | 0.188 | 0.173 | 0.173 |
| (111) | 72 | 153.5 | no | 9 Rb–Br | 0.42 | 0.195 | 0.174 | 0.174 |
| (110) | 144 | 338.2 | no | 12 Rb–Br, 4 Sb–Br, 2 Br–Br | 1.62 | 0.290 | 0.176 | 0.176 |
| (−2 1 2) | 144 | 417.5 | no | 1 Br–Br, 26 Rb–Br | 1.56 | 0.206 | 0.177 | 0.177 |
| (100) | 72 | 148.0 | no | 9 Rb–Br | 0.70 | 0.204 | 0.179 | 0.179 |
| (101) | 72 | 161.5 | no | 1 Br–Br, 1 Sb–Br, 6 Rb–Br | 2.38 | 0.364 | 0.183 (cut to 40 steps, as more were rejected) | rejected |
| (111) | 72 | 153.5 | no | 8 Rb–Br, 2 Sb–Br, 1 Br–Br | 2.69 | 0.316 | 0.183 | rejected |
| (−2 1 2) | 144 | 417.5 | no | 30 Rb–Br | 2.39 | 0.218 | 0.185 | 0.185 |
| (100) | 72 | 148.0 | no | 5 Rb–Br, 1 Sb–Br | 1.73 | 0.228 | 0.188 | 0.182 |
| (011) | 72 | 123.4 | no | 2 Sb–Br, 5 Rb–Br | 1.95 | 0.366 | 0.191 | 0.191 |
| (010) | 144 | 219.6 | no | 6 Rb–Br, 3 Sb–Br | 2.15 | 0.317 | 0.197 | 0.196 |
| (010) | 144 | 219.6 | no | 6 Rb–Br, 3 Sb–Br | 1.85 | 0.318 | 0.200 | 0.200 |
| (111) | 144 | 306.9 | no | 16 Rb–Br, 5 Sb–Br, 2 Br–Br | 2.85 | 0.376 | 0.207 | rejected |
| (1 −1 0) | 144 | 396.6 | no | 2 Br–Br, 14 Rb–Br, 8 Sb–Br | 2.96 | 0.441 | 0.210 | rejected |
| (1 −1 0) | 72 | 198.3 | no | 1 Br–Br, 7 Rb–Br, 4 Sb–Br | 2.96 | 0.441 | 0.210 | rejected |
| (110) | 72 | 169.1 | no | 1 Br–Br, 7 Rb–Br | 1.14 | 0.261 | 0.210 | 0.210 |
| (101) | 144 | 322.9 | no | 11 Rb–Br, 5 Sb–Br | 2.13 | 0.392 | 0.251 (cut to 40 steps, as more were rejected) | 0.212 |
| (011) | 72 | 123.4 | no | 3 Sb–Br, 7 Rb–Br | 2.45 | 0.365 | 0.215 | 0.215 |
| (0 1 −1) | 72 | 183.4 | no | 7 Rb–Br, 2 Sb–Br, 2 Br–Br | 2.97 | 0.335 | 0.228 | 0.226 |
| (111) | 72 | 153.5 | no | 7 Rb–Br, 2 Sb–Br | 1.62 | 0.356 | 0.233 | 0.233 |
| (102) | 144 | 469.0 | no | 8 Sb–Br, 14 Rb–Br, 2 Br–Br | 2.82 | 0.391 | 0.235 | 0.235 |
| (102) | 72 | 234.5 | no | 4 Sb–Br, 7 Rb–Br, 1 Br–Br | 2.83 | 0.391 | 0.235 | 0.235 |
| (0 1 −1) | 144 | 366.8 | no | 6 Sb–Br, 10 Rb–Br, 4 Br–Br | 2.87 | 0.366 | 0.240 (cut to 40 steps, as more were rejected) | rejected |
| (0 1 −1) | 72 | 183.4 | no | 3 Sb–Br, 5 Rb–Br, 2 Br–Br | 2.87 | 0.366 | 0.240 (cut to 40 steps, as more were rejected) | rejected |
| (100) | 144 | 296.0 | no | 6 Sb–Br, 12 Rb–Br | 1.81 | 0.391 | 0.241 | 0.241 |
| (111) | 72 | 153.5 | no | 6 Rb–Br, 2 Sb–Br, 1 Br–Br | 2.27 | 0.371 | 0.245 | rejected |
| (102) | 144 | 469.0 | no | 8 Sb–Br, 2 Br–Br, 14 Rb–Br | 1.94 | 0.396 | 0.247 | rejected |
| (101) | 72 | 161.5 | no | 2 Sb–Br, 5 Rb–Br | 2.18 | 0.369 | 0.247 | 0.245 |
| (100) | 72 | 148.0 | no | 7 Rb–Br, 2 Sb–Br | 1.42 | 0.358 | 0.249 | 0.249 |
| (−2 1 2) | 144 | 417.5 | no | 8 Sb–Br, 1 Br–Br, 17 Rb–Br | 1.70 | 0.412 | 0.272 (cut to 40 steps, as more were rejected) | rejected |
| (−2 1 2) | 144 | 417.5 | no | 7 Sb–Br, 18 Rb–Br, 2 Br–Br | 2.30 | 0.399 | 0.284 | 0.273 |

A face's best cut is its lowest, though a tie within 5% goes to one with like sides, and then to the one with fewest atoms. The whole ranking took 18 minutes on a machine with 16 CPU cores.

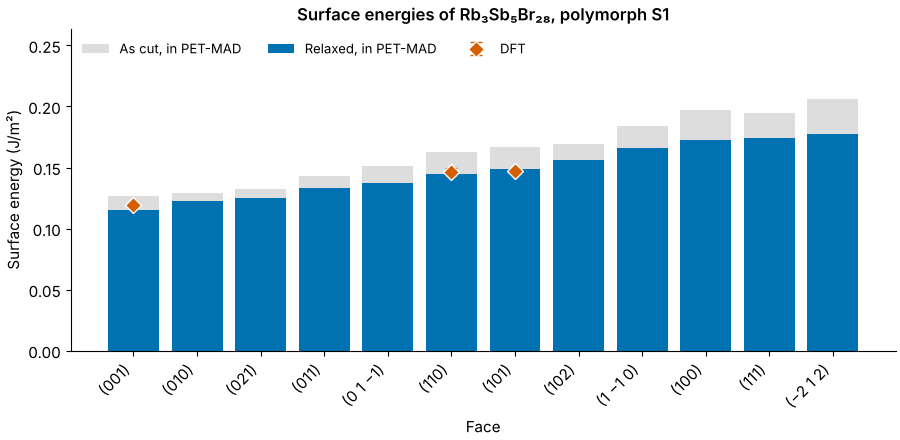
The energy of each face's best cut, before and after relaxing in PET-MAD, and in DFT for the faces that were run there, with their numerical errors where those are larger than the markers.

### The equilibrium shape

By Wulff's construction, the shape of least surface energy for its volume has each face at a distance from the centre in proportion to its γ. A face whose plane lies outside the others' doesn't appear. Where a slab's sides differ, both get their mean energy.

| Face | γ (J/m²) | Share of the area |
| --- | --- | --- |
| (001) | 0.116 | 22% |
| (010) | 0.123 | 13% |
| (021) | 0.125 | 12% |
| (011) | 0.133 | 10% |
| (0 1 −1) | 0.138 | 2% |
| (110) | 0.144 | 15% |
| (101) | 0.149 | 14% |
| (102) | 0.156 | under 1% |
| (1 −1 0) | 0.166 | 3% |
| (100) | 0.172 | 3% |
| (111) | 0.174 | 4% |
| (−2 1 2) | 0.177 | 1% |

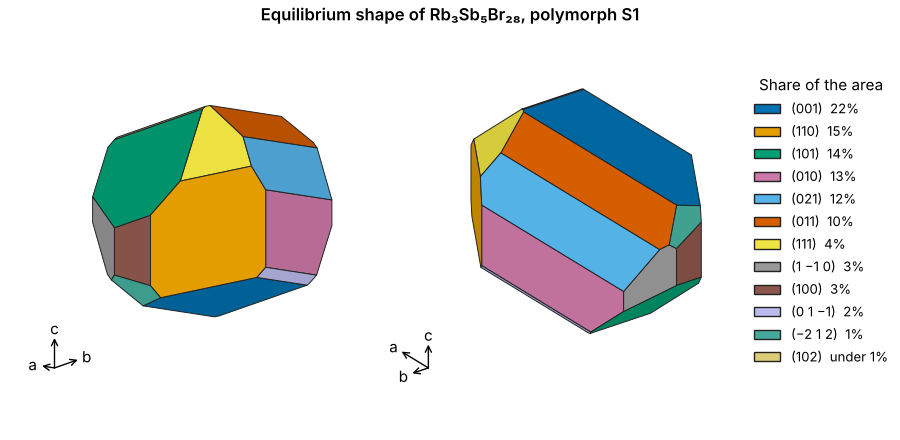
The equilibrium shape by Wulff's construction from PET-MAD's surface energies, seen from two directions. Faces that symmetry makes equal share a colour with their opposites, and the arrows are the cell's edges.

The mean over the area is Σ share × γ = 0.135 J/m², and the faces' spread about it is 13% of that. With the distances in units of γ, the shape has an area of 0.308 and a volume of 0.01389, so its shape factor A/V^(2/3) is 5.33, against (36π)^(1/3) = 4.84 for a sphere. The crystal has 34.61 Å³ an atom, so a particle whose volume is that of a cube of side L has a surface energy per atom of 8.44 meV/Å² × 5.33 × 34.61 Å³/L, which is 31 meV for 5 nm, 8 meV for 20 nm and 2 meV for 100 nm.

### Slabs in DFT

The faces (001), (110) and (101) are calculated in r²SCAN+rVV10, in VASP with a 600 eV cutoff. Each run starts from PET-MAD's slab. After each DFT point, the next geometry is the least of PET-MAD's energy with its slope corrected to DFT's forces, within 0.2 Å.

#### The (001) face

The slab has 72 atoms in 2 repeats of the crystal, and as cut is 20.7 Å thick between its outermost atoms, with 15.9 Å of vacuum. Its surface cell is 9.081 by 12.795 Å at 106.8°, with an area of 111.24 Å², and its k-mesh is 3×2×1. The cut breaks 3 Rb–Br bonds in each surface cell. For speed the projectors are applied in real space, here and in the crystal's run. Its two sides differ, so a dipole correction is applied, and the energy is the mean of the two. The 33 atoms nearest the middle are held.

The crystal itself is calculated first, in a cell with the same surface vectors and a 3×2×2 mesh, so that errors of the mesh cancel. VASP printed:

```
  FREE ENERGIE OF THE ION-ELECTRON SYSTEM (eV)
  ---------------------------------------------------
  free  energy   TOTEN  =      -566.40173236 eV

  energy  without entropy=     -566.40173236  energy(sigma->0) =     -566.40173236

 POSITION                                       TOTAL-FORCE (eV/Angst)
 -----------------------------------------------------------------------------------
     10.12997     -1.13578      9.86458         0.012779      0.027284      0.013118
      8.38113      0.60507      4.05556        -0.014621      0.002520      0.004212
      1.88627      5.58722      9.86562        -0.005441      0.010517      0.005618
      3.76033      9.96056      1.21506         0.014768      0.015313      0.001530
      2.08993      6.74599      0.86222        -0.005340     -0.008258     -0.001371
      8.99481      2.56918      9.57037         0.017284      0.000123      0.009194
      1.40794      0.40819      1.05481         0.012004      0.009326     -0.015428
      8.29959     -1.84608      6.71151         0.005523     -0.000439      0.004716
      6.46511      7.28423      6.36902        -0.002283     -0.010845      0.000194
      6.17098      5.45866      1.30857        -0.008179     -0.009868      0.010713
      1.63827      1.76513      6.45118         0.004898      0.003360      0.000531
      3.77757      7.56991      4.01405         0.017213      0.002033      0.000114
      5.48365     -1.64695      4.23573        -0.019336     -0.011662      0.018910
      9.14101      5.00756      6.86173         0.004685      0.015562     -0.007577
      4.97647      1.86888      2.20466         0.011039      0.012244     -0.030207
      4.60204      7.89619      9.41189         0.001716      0.009307      0.008103
      6.65588      4.13792      4.65898        -0.016533      0.004005     -0.010702
      1.16007      3.67782      2.98392         0.003080      0.004511      0.014113
      5.19912      0.95692      6.36235        -0.001661      0.012516     -0.012559
      7.00041      1.69633      7.67974        -0.021942     -0.028441     -0.011777
      0.09481      9.80086      1.08387        -0.020208      0.001907     -0.015343
      3.55480      2.38415      9.56422         0.006668      0.012169      0.010655
      0.11074      7.39972      3.87142         0.009379     -0.021368     -0.006206
      3.69869      4.82300      6.78092        -0.017530     -0.010479      0.005631
      2.87753     -1.83358      6.77360         0.004114     -0.006977      0.012869
      7.22807     -0.95154     10.33815         0.026619     -0.006598     -0.003210
      8.23410      7.97086      9.49283         0.001192     -0.006649      0.007135
      4.87787     -0.88982     10.32476        -0.043513      0.003827     -0.009241
      6.31586      4.80811      9.22504         0.003342     -0.006378     -0.002163
      6.55473      9.86696      3.55808        -0.007421      0.013983     -0.005351
      1.86971      8.06065      7.07349         0.000434      0.003428      0.000851
     10.10774     -3.04285      8.11535         0.003861      0.006225     -0.004404
      8.69375      1.98371      1.94564         0.007105     -0.000794      0.007705
      1.84020      3.62995      8.13879        -0.000051     -0.025786     -0.006759
      1.91794      8.68101      2.52773        -0.002653      0.000340      0.005337
      4.73085      4.25603      3.02099         0.019010     -0.015958      0.001046
 -----------------------------------------------------------------------------------
    total drift:                                0.025620     -0.019244      0.029618
```

Its 36 atoms have −566.4017 eV, or −15.73338 eV each, and its largest force is 0.045 eV/Å. Those leftover forces are taken off the slab's, and the work that they do is added back to its energy, so that only the face moves the atoms.

The slab's point 1:

```
       N       E                     dE             d eps       ncg     rms          rms(c)
DAV:   1    -0.113111872597E+04   -0.11311E+04   -0.11789E-01  5584   0.215E+00    0.131E+00
DAV:   2    -0.113111413244E+04    0.45935E-02   -0.48155E-02  4720   0.771E-01    0.968E-01
DAV:   3    -0.113110458468E+04    0.95478E-02   -0.24035E-02  5344   0.109E+00    0.163E-01
DAV:   4    -0.113110638177E+04   -0.17971E-02   -0.20742E-02  4608   0.290E-01    0.254E-01
DAV:   5    -0.113110600095E+04    0.38083E-03   -0.13617E-03  4496   0.392E-01    0.655E-02
DAV:   6    -0.113110609717E+04   -0.96223E-04   -0.10931E-03  4096   0.949E-02    0.453E-02
DAV:   7    -0.113110599763E+04    0.99541E-04   -0.30003E-05  2256   0.999E-02    0.272E-02
DAV:   8    -0.113110601058E+04   -0.12953E-04   -0.31440E-04  3824   0.622E-02    0.171E-02
DAV:   9    -0.113110601578E+04   -0.51930E-05   -0.58502E-05  2160   0.739E-02
   1 F= -.11311060E+04 E0= -.11311060E+04  d E =-.803633E-19

  FREE ENERGIE OF THE ION-ELECTRON SYSTEM (eV)
  ---------------------------------------------------
  free  energy   TOTEN  =     -1131.10601578 eV

  energy  without entropy=    -1131.10601578  energy(sigma->0) =    -1131.10601578

 dipolmoment           0.000000      0.000000     -0.399812 electrons x Angstroem

 POSITION                                       TOTAL-FORCE (eV/Angst)
 -----------------------------------------------------------------------------------
      2.16110      6.84018      7.84920        -0.045910      0.001878      0.025191
      1.07545      0.33268      7.81812        -0.104619      0.072269      0.074671
      0.13368      9.89809      8.22440         0.001746      0.003329      0.040349
      3.81392     10.04715      8.37723        -0.003584      0.038832      0.028940
      5.54882      4.83218      8.07185        -0.008186     -0.019192     -0.009437
      4.58794      1.56441      9.64508        -0.013771     -0.030265      0.023813
      0.84478      3.69905      9.54338         0.011438      0.003764     -0.013172
      0.17571      7.34746     10.88673        -0.019120     -0.016508      0.038774
      3.81962      7.51599     11.02938         0.034789     -0.022446      0.058205
      8.50235      0.58826     11.17797        -0.012531      0.006384      0.002747
      1.84001     10.52215     11.38120        -0.026567      0.008919      0.050367
      6.58182      4.14818     11.54928         0.026984      0.014344      0.010454
      5.22454      0.95289     13.42594         0.031894      0.031348      0.024185
      6.47328      7.28208     13.45565        -0.008915     -0.004744      0.039663
      1.66438      1.78008     13.52100        -0.013682      0.018908      0.016566
      4.60331     10.40388     13.79929         0.046930     -0.047172      0.037043
     -0.81875     10.41638     13.86139        -0.008407     -0.013934      0.035794
      3.69869      4.82300     13.86870         0.012232      0.013964      0.060468
      0.06041      5.00756     13.94951        -0.012343     -0.003010     -0.019694
      7.00041      1.69633     14.76753        -0.037679     -0.007210     -0.016716
      4.60204      7.89619     16.49968         0.000905      0.001492      0.024743
     -0.84650      7.97086     16.58061         0.013946     -0.015003      0.031203
      3.55480      2.38415     16.65200         0.006804      0.006099      0.027426
     -0.08579      2.56918     16.65815         0.084562      0.009755      0.016755
     -2.64691     11.11418     16.95236         0.003745      0.028873      0.038121
      1.88627      5.58722     16.95340         0.008955      0.023201      0.036418
      1.18159     11.36013     17.41254        -0.059998     -0.012169      0.014479
      3.53179     11.29842     17.42594         0.055279     -0.009875     -0.004376
      6.47604      2.18811     19.15037        -0.010422      0.020570      0.040512
      2.09777      8.10028     19.34296        -0.017584      0.032841      0.019084
      4.48092      5.24298     19.37202         0.006267     -0.006245      0.038240
     -0.93416      5.40268     19.50321        -0.005336      0.000311      0.030111
      1.47649      0.90078     19.59672        -0.027789     -0.019903      0.061243
      5.66630      9.56096     20.49281         0.011477      0.034662     -0.009369
      1.84990     11.36990     21.27208         0.023698      0.013056      0.037006
      4.49685      2.84185     22.15957        -0.007443     -0.012457      0.027367
      8.16368      3.01203     22.30221        -0.017478      0.035577      0.017829
     -0.00964      8.29715     22.34372        -0.002986     -0.033389      0.063867
      6.17349      6.04513     22.52388        -0.018652     -0.006824      0.047305
     -1.73489     11.83000     22.94714        -0.014800      0.025954      0.059818
      5.85789      8.65251     24.64537         0.049953      0.055560      0.039351
      1.70629      2.80960     24.65823         0.018501     -0.002980      0.029092
      2.17184      9.46994     24.86017        -0.002199      0.015071      0.032058
     -0.10695      5.93067     25.04492         0.009596     -0.032121      0.021356
      3.54825      5.90221     25.06106        -0.022183     -0.019363      0.030527
      7.95170      0.25022     25.03454        -0.033847     -0.034238      0.025726
      4.36871      0.49977     25.23177         0.017839      0.001874      0.006346
     -1.47995      9.41398     26.01516        -0.037515     -0.054194     -0.000450
     -0.13311      3.42081     27.72271         0.025488      0.030203     -0.021634
      3.49746      3.41160     27.75871        -0.025425      0.015414     -0.026034
      4.17236     10.07248     27.87629        -0.012190      0.021578     -0.028327
      0.49153     10.35395     28.00400         0.035237     -0.002763     -0.031360
      1.75993      6.63371     28.18077        -0.024501     -0.012001     -0.013659
      6.31400      1.07372     28.21068        -0.006648      0.007598      0.009354
      5.40846      6.78215     28.81605         0.082215      0.027513     -0.030939
     -1.34284      6.81157     28.78200        -0.038221     -0.025168     -0.035869
     -2.44949      9.79107     10.65477        -0.029882      0.016180     -0.040365
      1.86971      8.06065     14.16128         0.015362     -0.004062     -0.082108
      6.31585      4.80811     16.31282         0.007831     -0.008778     -0.038409
      1.86024      5.30909     21.84623        -0.010524      0.008983     -0.034775
      6.23145      3.54686     25.34863         0.012585     -0.000012     -0.013849
      1.48538      0.34623     27.25585         0.009668     -0.021968      0.015495
      8.40099      1.78446      8.96580         0.067932     -0.111015     -0.060439
      1.96757      8.68806      9.56481         0.010138     -0.003348     -0.179629
      4.44263      4.03370     10.18710        -0.033357      0.015964     -0.065354
     -2.66913      9.20710     15.20313        -0.000494     -0.018777     -0.159176
      1.84020      3.62995     15.22658        -0.012305     -0.010096     -0.086286
      0.30298      9.67579     20.23379         0.021993      0.021786     -0.123965
      6.30405      4.12313     20.81588         0.005422     -0.020371     -0.145452
      5.42068     11.94811     21.30914         0.001914      0.001266     -0.101500
      1.70282      4.73679     26.44162        -0.010437     -0.035671     -0.002521
      2.43551     11.35466     26.51104         0.024204      0.011952     -0.013204
 -----------------------------------------------------------------------------------
    total drift:                               -0.014524     -0.020092     -0.021468
```

The slab's point 2, which is its lowest:

```
       N       E                     dE             d eps       ncg     rms          rms(c)
DAV:   1    -0.113112963148E+04   -0.11311E+04   -0.53927E-05  2392   0.456E-02    0.229E-01
DAV:   2    -0.113112963490E+04   -0.34159E-05   -0.14250E-05  1896   0.478E-02    0.184E-01
DAV:   3    -0.113112965708E+04   -0.22181E-04   -0.32669E-05  2400   0.346E-02    0.643E-02
DAV:   4    -0.113112965651E+04    0.56388E-06   -0.11768E-05  1960   0.454E-02    0.421E-02
DAV:   5    -0.113112965718E+04   -0.66454E-06   -0.95265E-06  1984   0.237E-02
   1 F= -.11311297E+04 E0= -.11311297E+04  d E =-.223638E-18

  FREE ENERGIE OF THE ION-ELECTRON SYSTEM (eV)
  ---------------------------------------------------
  free  energy   TOTEN  =     -1131.12965718 eV

  energy  without entropy=    -1131.12965718  energy(sigma->0) =    -1131.12965718

 dipolmoment           0.000000      0.000000     -0.358877 electrons x Angstroem

 POSITION                                       TOTAL-FORCE (eV/Angst)
 -----------------------------------------------------------------------------------
      2.06482      6.85329      7.86199        -0.005234     -0.000522     -0.014323
      0.99802      0.26883      7.84324         0.013742      0.010912     -0.012857
      0.08409      9.94303      8.28217        -0.015714      0.006263     -0.035001
      3.75891     10.05743      8.38624        -0.004776      0.014562      0.023944
      5.45343      4.75289      7.97916        -0.004266     -0.007666     -0.028021
      4.52238      1.55071      9.70965        -0.031789     -0.001297      0.014389
      0.79020      3.67460      9.45234        -0.001512      0.008668     -0.012592
      0.13176      7.37477     10.92871         0.000686     -0.018133      0.010064
      3.77849      7.49745     11.03186         0.010098      0.011397      0.004690
      8.47692      0.61122     11.19848        -0.014084      0.005555      0.001208
      1.83599     10.52684     11.41185        -0.032827     -0.019987      0.026204
      6.53845      4.21213     11.47849        -0.014542     -0.003246      0.011325
      5.21910      0.96909     13.43334        -0.009809      0.010543     -0.016167
      6.46107      7.27589     13.46888         0.009066      0.003157     -0.002695
      1.65650      1.78023     13.52486         0.003840     -0.005136      0.003431
      4.60331     10.40388     13.79929         0.038254     -0.049538      0.034742
     -0.81875     10.41638     13.86139        -0.039417     -0.038676      0.024505
      3.69869      4.82300     13.86870         0.004152      0.001083      0.053095
      0.06041      5.00756     13.94951        -0.026547      0.000443     -0.031117
      7.00041      1.69633     14.76753        -0.009202      0.017712      0.014946
      4.60204      7.89619     16.49968        -0.009000      0.005698      0.035999
     -0.84650      7.97086     16.58061         0.014070     -0.017729      0.032173
      3.55480      2.38415     16.65200         0.005993      0.005754      0.028018
     -0.08579      2.56918     16.65815         0.091386      0.013687      0.024256
     -2.64691     11.11418     16.95236        -0.001182      0.029485      0.039234
      1.88627      5.58722     16.95340         0.007493      0.022886      0.033299
      1.18159     11.36013     17.41254        -0.062799     -0.012749      0.011674
      3.53179     11.29842     17.42594         0.056552     -0.010972     -0.005576
      6.47604      2.18811     19.15037        -0.011341      0.019855      0.040960
      2.09777      8.10028     19.34296        -0.015641      0.026360      0.014431
      4.48092      5.24298     19.37202         0.005228     -0.007222      0.039379
     -0.93416      5.40268     19.50321        -0.009058     -0.002754      0.031848
      1.47649      0.90078     19.59672        -0.028043     -0.018588      0.058511
      5.66630      9.56096     20.49281         0.009172      0.031750     -0.007156
      1.84990     11.36990     21.27208         0.026208      0.016476      0.040687
      4.49685      2.84185     22.15957        -0.005320     -0.012568      0.020470
      8.16368      3.01203     22.30221        -0.013040      0.022613      0.008595
     -0.00964      8.29715     22.34372        -0.001467     -0.030425      0.068127
      6.17349      6.04513     22.52388        -0.020071     -0.004556      0.050256
     -1.73489     11.83000     22.94714         0.002782      0.010036      0.067110
      5.88991      8.65257     24.68725        -0.006351      0.010631     -0.020609
      1.73634      2.76293     24.64174        -0.001311      0.000709      0.000652
      2.20387      9.46200     24.87079        -0.000174      0.001418     -0.013284
     -0.11226      5.87006     25.01025         0.012220      0.012091      0.008619
      3.53710      5.88404     25.04599         0.010939      0.003027      0.013922
      7.97833      0.24854     25.04438         0.001876      0.002169     -0.005263
      4.38941      0.48181     25.23656        -0.004434      0.017698     -0.005962
     -1.43464      9.39797     26.04242        -0.011651     -0.025072     -0.004945
     -0.12290      3.36673     27.68762         0.006954     -0.012976     -0.010103
      3.51030      3.40303     27.73815         0.013866     -0.010765      0.001594
      4.20660     10.07460     27.87177         0.005579      0.005169      0.012574
      0.53919     10.33301     28.00858         0.007015      0.009068      0.012792
      1.72519      6.58846     28.14998        -0.010597      0.010669      0.018016
      6.32449      1.06960     28.21991         0.003741     -0.001943     -0.003261
      5.48308      6.84507     28.77357        -0.028931     -0.002075     -0.020561
     -1.27195      6.76194     28.69130         0.033256     -0.008415     -0.017864
     -2.53611      9.76094     10.64648        -0.007362      0.023843      0.005871
      1.86971      8.06065     14.16128         0.011016     -0.008829     -0.069463
      6.31585      4.80811     16.31282         0.006497     -0.002797     -0.038917
      1.86024      5.30909     21.84623        -0.012006      0.006803     -0.039201
      6.23624      3.53044     25.32509        -0.002777      0.007731      0.003975
      1.52207      0.30748     27.28597        -0.002297     -0.000342     -0.007796
      8.33678      1.73989      8.95559         0.005998     -0.030604      0.018817
      1.91934      8.69921      9.57721         0.007306      0.000683      0.020765
      4.37875      4.04371     10.14041         0.005641     -0.015797      0.010199
     -2.66913      9.20710     15.20313         0.020024     -0.005826     -0.135193
      1.84020      3.62995     15.22658        -0.018542      0.007214     -0.066852
      0.30298      9.67579     20.23379         0.023822      0.007924     -0.108840
      6.30405      4.12313     20.81588         0.005799     -0.014862     -0.161341
      5.42068     11.94811     21.30914         0.007606     -0.006821     -0.109767
      1.70192      4.68865     26.41027         0.002773      0.007611      0.009873
      2.46699     11.35475     26.51280         0.002464     -0.020462     -0.000513
 -----------------------------------------------------------------------------------
    total drift:                                0.091679      0.070042      0.031187
```

The whole job in r²SCAN+rVV10, with the crystal's run, took 258 minutes on a machine with 16 CPU cores. For each point the relaxation's driver returned the following. Its force is the largest on a free atom, after the crystal's are taken off.

| Point | Energy (eV) | Work added back (eV) | Largest force (eV/Å) | Surface energy (J/m²) | Expected further fall (J/m²) | Electronic cycles |
| --- | --- | --- | --- | --- | --- | --- |
| 1 | −1131.1060 | −0.0090 | 0.185 | 0.1216 | 0.0021 | 9 |
| 2 | −1131.1297 | −0.0136 | 0.032 | 0.1196 | 0.0004 | 5 |

At the lowest point, γ = (E_slab + W − N e_crystal)/2A = (−1131.1297 + (−0.0136) − 72 × (−15.73338))/(2 × 111.24) = 0.00746 eV/Å², or 0.120 J/m². PET-MAD gave 0.116. The largest force on a held atom is 0.16 eV/Å. The relaxation ends here, since the forces on free atoms are under 0.04 eV/Å.

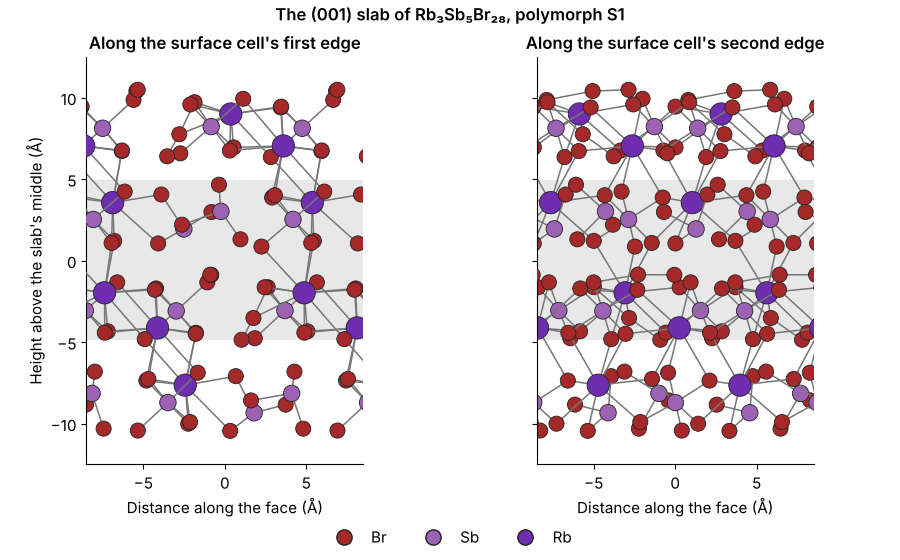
The (001) slab at its lowest point in DFT, seen edge on from two directions, with vacuum above and below. The grey band spans the atoms that were held where the crystal has them.

To test the thickness, the same cut is relaxed in PET-MAD with more repeats and a deeper skin of free atoms, in the cut's own symmetry. It returned:

| Atoms | Thickness (Å) | Energy (eV) | Crystal's energy per atom (eV) | γ (J/m²) |
| --- | --- | --- | --- | --- |
| 72 | 20.68 | −210.6536 | −2.948016 | 0.1155 |
| 108 | 31.88 | −316.7901 | −2.948016 | 0.1149 |

To test the mesh, the first point is run again on 4×3×1, with the crystal on 4×3×3. The crystal's energy and then the slab's:

```
  FREE ENERGIE OF THE ION-ELECTRON SYSTEM (eV)
  ---------------------------------------------------
  free  energy   TOTEN  =      -566.40153573 eV

  energy  without entropy=     -566.40153573  energy(sigma->0) =     -566.40153573

  FREE ENERGIE OF THE ION-ELECTRON SYSTEM (eV)
  ---------------------------------------------------
  free  energy   TOTEN  =     -1131.10555041 eV

  energy  without entropy=    -1131.10555041  energy(sigma->0) =    -1131.10555041
```

With −0.0058 eV of work added back, they give 0.1218 J/m² against 0.1216, a change of +0.0002.

Once relaxed it has Br outermost. The atom that moved most is Br 5, by 1.09 Å. The atoms are numbered in the order of VASP's output. In the table x and y lie in the face and z is the height above the slab's middle, all in Å. The move is from the atom's place in the crystal, and a positive outward move is away from the middle. Neighbours are counted out to the bonds' cutoffs.

| Atom | x | y | z | Move | Outward | Neighbours in the crystal, as cut and relaxed |
| --- | --- | --- | --- | --- | --- | --- |
| Br 1 | 2.065 | 6.853 | −10.426 | 0.141 | +0.088 | 2, 1, 1 |
| Br 2 | 0.998 | 0.269 | −10.445 | 0.526 | +0.299 | 2, 2, 2 |
| Br 3 | 0.084 | 9.943 | −10.006 | 0.180 | −0.111 | 3, 2, 2 |
| Br 4 | 3.759 | 10.057 | −9.902 | 0.128 | −0.083 | 3, 2, 2 |
| Br 5 | 5.453 | 4.753 | −10.309 | 1.090 | +0.417 | 1, 1, 1 |
| Br 6 | 4.522 | 1.551 | −8.579 | 0.694 | −0.417 | 1, 1, 1 |
| Br 7 | 0.790 | 3.675 | −8.836 | 0.721 | +0.619 | 1, 1, 1 |
| Br 8 | 0.132 | 7.375 | −7.359 | 0.045 | +0.030 | 3, 3, 3 |
| Br 9 | 3.778 | 7.497 | −7.256 | 0.101 | +0.070 | 3, 3, 3 |
| Br 10 | 8.477 | 0.611 | −7.090 | 0.111 | −0.055 | 2, 2, 2 |
| Br 11 | 1.836 | 10.527 | −6.876 | 0.126 | −0.088 | 2, 2, 2 |
| Br 12 | 6.538 | 4.212 | −6.810 | 0.302 | +0.268 | 1, 1, 1 |
| Br 13 | 5.219 | 0.969 | −4.855 | 0.029 | +0.017 | 1, 1, 1 |
| Br 14 | 6.461 | 7.276 | −4.819 | 0.015 | −0.012 | 3, 3, 3 |
| Br 15 | 1.657 | 1.780 | −4.763 | 0.028 | +0.014 | 1, 1, 1 |
| Br 16 | 4.603 | 10.404 | −4.489 | held |  | 3, 3, 3 |
| Br 17 | −0.819 | 10.416 | −4.427 | held |  | 3, 3, 3 |
| Br 18 | 3.699 | 4.823 | −4.419 | held |  | 3, 3, 3 |
| Br 19 | 0.060 | 5.008 | −4.339 | held |  | 3, 3, 3 |
| Br 20 | 7.000 | 1.696 | −3.521 | held |  | 3, 3, 3 |
| Br 21 | 4.602 | 7.896 | −1.788 | held |  | 3, 3, 3 |
| Br 22 | −0.847 | 7.971 | −1.708 | held |  | 3, 3, 3 |
| Br 23 | 3.555 | 2.384 | −1.636 | held |  | 2, 2, 2 |
| Br 24 | −0.086 | 2.569 | −1.630 | held |  | 3, 3, 3 |
| Br 25 | −2.647 | 11.114 | −1.336 | held |  | 2, 2, 2 |
| Br 26 | 1.886 | 5.587 | −1.335 | held |  | 2, 2, 2 |
| Br 27 | 1.182 | 11.360 | −0.876 | held |  | 1, 1, 1 |
| Br 28 | 3.532 | 11.298 | −0.862 | held |  | 2, 2, 2 |
| Br 29 | 6.476 | 2.188 | 0.862 | held |  | 2, 2, 2 |
| Br 30 | 2.098 | 8.100 | 1.055 | held |  | 2, 2, 2 |
| Br 31 | 4.481 | 5.243 | 1.084 | held |  | 3, 3, 3 |
| Br 32 | −0.934 | 5.403 | 1.215 | held |  | 3, 3, 3 |
| Br 33 | 1.476 | 0.901 | 1.309 | held |  | 1, 1, 1 |
| Br 34 | 5.666 | 9.561 | 2.205 | held |  | 1, 1, 1 |
| Br 35 | 1.850 | 11.370 | 2.984 | held |  | 1, 1, 1 |
| Br 36 | 4.497 | 2.842 | 3.871 | held |  | 3, 3, 3 |
| Br 37 | 8.164 | 3.012 | 4.014 | held |  | 3, 3, 3 |
| Br 38 | −0.010 | 8.297 | 4.056 | held |  | 2, 2, 2 |
| Br 39 | 6.173 | 6.045 | 4.236 | held |  | 2, 2, 2 |
| Br 40 | −1.735 | 11.830 | 4.659 | held |  | 1, 1, 1 |
| Br 41 | 5.890 | 8.653 | 6.399 | 0.037 | +0.037 | 1, 1, 1 |
| Br 42 | 1.736 | 2.763 | 6.354 | 0.052 | −0.015 | 3, 3, 3 |
| Br 43 | 2.204 | 9.462 | 6.583 | 0.181 | +0.131 | 1, 1, 1 |
| Br 44 | −0.112 | 5.870 | 6.722 | 0.034 | +0.011 | 3, 3, 3 |
| Br 45 | 3.537 | 5.884 | 6.758 | 0.043 | −0.016 | 3, 3, 3 |
| Br 46 | 7.978 | 0.249 | 6.756 | 0.111 | −0.025 | 3, 3, 3 |
| Br 47 | 4.389 | 0.482 | 6.948 | 0.109 | +0.087 | 3, 3, 3 |
| Br 48 | −1.435 | 9.398 | 7.754 | 0.087 | +0.075 | 3, 3, 3 |
| Br 49 | −0.123 | 3.367 | 9.399 | 0.043 | −0.012 | 3, 3, 3 |
| Br 50 | 3.510 | 3.403 | 9.450 | 0.053 | −0.043 | 3, 3, 3 |
| Br 51 | 4.207 | 10.075 | 9.584 | 0.043 | +0.019 | 2, 2, 2 |
| Br 52 | 0.539 | 10.333 | 9.720 | 0.179 | +0.150 | 3, 3, 3 |
| Br 53 | 1.725 | 6.588 | 9.862 | 0.035 | −0.003 | 2, 2, 2 |
| Br 54 | 6.324 | 1.070 | 9.932 | 0.093 | +0.066 | 2, 2, 2 |
| Br 55 | 5.483 | 6.845 | 10.485 | 0.187 | +0.161 | 1, 1, 1 |
| Br 56 | −1.272 | 6.762 | 10.403 | 0.129 | +0.065 | 2, 2, 2 |
| Rb 57 | −2.536 | 9.761 | −7.642 | 0.107 | −0.001 | 9, 9, 9 |
| Rb 58 | 1.870 | 8.061 | −4.127 | held |  | 10, 10, 10 |
| Rb 59 | 6.316 | 4.808 | −1.975 | held |  | 11, 11, 11 |
| Rb 60 | 1.860 | 5.309 | 3.558 | held |  | 9, 9, 9 |
| Rb 61 | 6.236 | 3.530 | 7.037 | 0.050 | −0.037 | 10, 10, 10 |
| Rb 62 | 1.522 | 0.307 | 8.998 | 0.254 | −0.227 | 11, 8, 8 |
| Sb 63 | −0.744 | 1.740 | −9.333 | 0.439 | +0.078 | 3, 3, 3 |
| Sb 64 | 1.919 | 8.699 | −8.711 | 0.042 | +0.038 | 6, 6, 6 |
| Sb 65 | 4.379 | 4.044 | −8.148 | 0.412 | −0.032 | 3, 3, 3 |
| Sb 66 | −2.669 | 9.207 | −3.085 | held |  | 6, 6, 6 |
| Sb 67 | 1.840 | 3.630 | −3.062 | held |  | 6, 6, 6 |
| Sb 68 | 0.303 | 9.676 | 1.946 | held |  | 3, 3, 3 |
| Sb 69 | 6.304 | 4.123 | 2.528 | held |  | 6, 6, 6 |
| Sb 70 | 5.421 | 11.948 | 3.021 | held |  | 3, 3, 3 |
| Sb 71 | 1.702 | 4.689 | 8.122 | 0.043 | +0.007 | 6, 6, 6 |
| Sb 72 | 2.467 | 11.355 | 8.225 | 0.111 | +0.086 | 6, 6, 6 |

These are the cut slab's bonds that have an atom within 2 Å of the outermost ones, with the same pairs of atoms after relaxing.

| Bond | Count | Mean and range as cut (Å) | Relaxed (Å) |
| --- | --- | --- | --- |
| Br–Br | 3 | 2.727 (2.35 to 2.95) | 2.773 (2.33 to 3.05) |
| Rb–Br | 14 | 3.644 (3.51 to 3.78) | 3.621 (3.45 to 3.94) |
| Sb–Br | 17 | 2.575 (2.52 to 2.63) | 2.570 (2.51 to 2.65) |

The surface stress f is the face's pull on the crystal along it. VASP printed these stresses for the slab's lowest point and then for the crystal, where a negative one is tension. x and y are those of the coordinates above, in which the surface cell's edges are (9.081, 0.000) and (−3.696, 12.250) Å.

```
  Direction    XX          YY          ZZ          XY          YZ          ZX
  in kB      -0.65416    -0.47166    -0.10615     0.08802     0.16906     0.30622

  Direction    XX          YY          ZZ          XY          YZ          ZX
  in kB      -0.67217    -0.36819    -0.29248    -0.12770     0.20125     0.03536
```

With the slab's cell of 4068.6 Å³, and the 2491.8 Å³ that its atoms fill in the crystal, f = −0.01 (σ_slab V_slab − σ_crystal V_crystal)/2A in N/m. So f_xx = −0.01 × (−0.654 × 4068.6 − (−0.672) × 2491.8)/(2 × 111.24) = 0.04 N/m, and likewise f_yy = 0.05 and f_xy = −0.03. Its principal values are 0.01 and 0.08 N/m. A positive value means that the face would shrink, and each is the mean of the slab's two sides.

At point 1, one step from the lowest, the slab's stress was:

```
  Direction    XX          YY          ZZ          XY          YZ          ZX
  in kB      -1.18572    -0.65360    -0.52847     0.13514     0.10277     0.45454
```

That step changes a principal value by at most 0.09 N/m.

At the starting geometry the slab's stress and the crystal's on the finer mesh were:

```
  Direction    XX          YY          ZZ          XY          YZ          ZX
  in kB      -1.16740    -0.63455    -0.49703     0.13677     0.10060     0.45579

  Direction    XX          YY          ZZ          XY          YZ          ZX
  in kB      -0.59576    -0.31314    -0.23073    -0.12387     0.19847     0.04543
```

There f_xx, f_yy and f_xy are 0.14, 0.08 and −0.04 N/m on the usual mesh, and 0.15, 0.08 and −0.04 on the finer. The largest change of a principal value is 0.00 N/m.

The error bar of this face's principal stresses, in N/m, is 0.085 for the last step and 0.005 for the mesh, which combine as √(0.085² + 0.005²) = 0.085. It leaves out the thickness and the held atoms.

By Tersoff and Hamann's rule, an STM's current follows the density of the states between the Fermi level and the bias, at the tip. The tip is set to follow the density that those states have on average 2.5 Å above the outermost atom, or 8 times their largest near 5 Å if that is more. From VASP's partial densities the program returned:

| States | Window on the slab's zero (eV) | Levels in it | Density followed (e/Å³) | Lowest and highest tip (Å) | Corrugation (Å) |
| --- | --- | --- | --- | --- | --- |
| filled | −3.21 to −2.70 | 45 | 6.09e−05 | −1.85 and 3.30 | at least 5.15 |
| empty | −2.08 to −1.57 | 16 | 7.83e−06 | 0.09 and 3.19 | 3.10 |

The tip is kept between −2.0 and 5 Å. An image that rests on few levels depends on the k-mesh. A crystal with a gap would have to be doped, or be a thin film on a conductor, to be imaged.

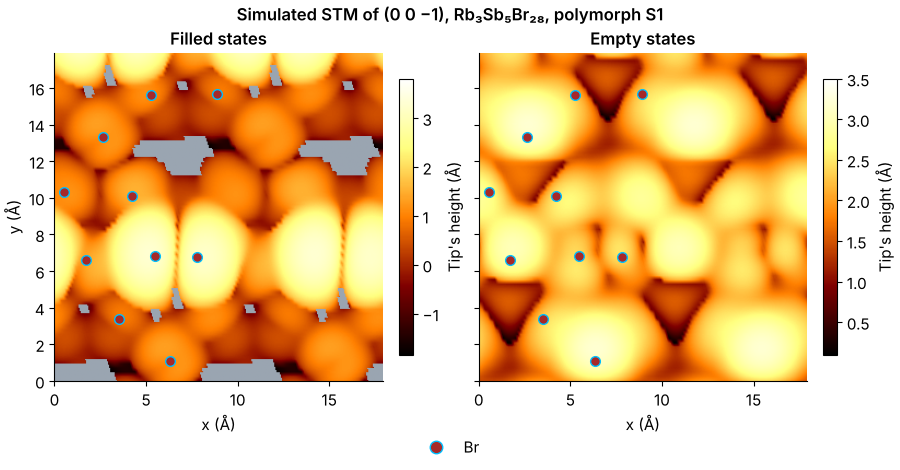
The (001) slab's upper side, which is (0 0 −1), in a simulated constant-current STM, from its filled and empty states within 0.5 eV of the gap. Heights are from the outermost atom, and the atoms within 1.2 Å of that are marked in the left half. In the grey areas the tip came within 1.5 Å of an atom, or within 0.15 Å of its lowest allowed height, before it reached that current, and gaps of under about 1 Å between such areas are grey too.

#### The (110) face

The slab has 72 atoms in 2 repeats of the crystal, and as cut is 15.7 Å thick between its outermost atoms, with 15.9 Å of vacuum. Its surface cell is 12.863 by 13.381 Å at 79.2°, with an area of 169.08 Å², and its k-mesh is 2×2×1. The cut breaks 7 Rb–Br bonds in each surface cell. For speed the projectors are applied in real space, here and in the crystal's run. Its two sides differ, so a dipole correction is applied, and the energy is the mean of the two. The 29 atoms nearest the middle are held.

The crystal itself is calculated first, in a cell with the same surface vectors and a 2×2×3 mesh, so that errors of the mesh cancel. VASP printed:

```
  FREE ENERGIE OF THE ION-ELECTRON SYSTEM (eV)
  ---------------------------------------------------
  free  energy   TOTEN  =      -566.40055090 eV

  energy  without entropy=     -566.40055090  energy(sigma->0) =     -566.40055090

 POSITION                                       TOTAL-FORCE (eV/Angst)
 -----------------------------------------------------------------------------------
      7.85835      2.86277      2.88308        -0.000369     -0.020343     -0.001109
     14.45022      3.15173      3.53214         0.003929     -0.005841     -0.007824
      8.26707      9.79842      1.16380         0.004519     -0.007381     -0.014241
     12.68727      6.56384      5.12923         0.001159     -0.004697     -0.003434
     10.44485     -2.95065      5.08363         0.005763     -0.015259     -0.004495
      5.90230      0.24767      0.77666         0.007161     -0.019966      0.024681
     12.62571      2.81962      6.70158         0.003637      0.005653      0.004474
      4.74043      4.86860      3.11074        -0.000274     -0.003437      0.010382
      6.18246      6.73852      5.89278         0.002447      0.017483      0.006059
      9.58490      0.46087      1.27916         0.016619      0.005693     -0.006626
      4.05910      0.64200      3.90642         0.006701     -0.012273     -0.004331
     15.97742      8.15780      4.70019         0.011886     -0.008591     -0.000189
     14.41708      6.44367      1.90075         0.014575      0.018951     -0.016281
      5.23428     11.66444      1.27948        -0.014207     -0.007807      0.005030
     11.22983      3.98219      1.17541        -0.032082     -0.012206      0.015640
      7.97987      6.58888      2.75407         0.001398     -0.007905      0.014929
     13.13554      0.81653      0.59274        -0.017018     -0.008096     -0.014388
     13.06239     -0.20916      4.44122         0.008169     -0.000561      0.005249
      5.48232     -0.33460      7.12534        -0.003738     -0.001025      0.007628
      3.88530      2.26240      0.34479         0.005347      0.016128     -0.015997
     11.37975      8.46330      2.27245        -0.002910     -0.000698     -0.012572
      7.20389     -1.31918      3.79975        -0.008489     -0.014207     -0.000192
     14.66320     10.06884      1.85138         0.001171      0.012639      0.012085
      6.46991     10.11067      4.33508        -0.001117      0.013579     -0.007793
      6.03756      3.11117      6.04634        -0.010715      0.018950     -0.006452
      7.21593      4.00217      0.24332         0.018814     -0.000753      0.030019
      9.26236      4.78714      5.63730        -0.001997      0.003616      0.007800
      9.47735      0.75681      5.68905        -0.017543      0.018627     -0.027118
      9.49577      8.47592      5.33272         0.002697      0.000798      0.002685
     15.71342      4.92979      6.34556        -0.008061     -0.004209     -0.006393
      4.95380      8.13145      1.56069         0.000006     -0.003581     -0.001936
      7.00341      4.81206      4.35500        -0.002862     -0.007075     -0.000634
     12.23114      2.16170      4.27083        -0.012192     -0.004652     -0.011235
      4.93664     -1.34583      2.62391         0.004198      0.026743      0.012888
     13.65543      8.32652      3.48290         0.002676      0.000489     -0.005578
     14.10736     -2.40981      7.11543         0.010703      0.011213      0.009269
 -----------------------------------------------------------------------------------
    total drift:                               -0.003806      0.019786      0.053822
```

Its 36 atoms have −566.4006 eV, or −15.73335 eV each, and its largest force is 0.038 eV/Å. Those leftover forces are taken off the slab's, and the work that they do is added back to its energy, so that only the face moves the atoms.

The slab's point 1:

```
       N       E                     dE             d eps       ncg     rms          rms(c)
DAV:   1    -0.112972911943E+04   -0.11297E+04   -0.13580E-03  4384   0.261E-01    0.287E-01
DAV:   2    -0.112972909871E+04    0.20726E-04   -0.79362E-05  2664   0.852E-02    0.226E-01
DAV:   3    -0.112972909172E+04    0.69864E-05   -0.67233E-05  2888   0.108E-01    0.180E-02
DAV:   4    -0.112972909058E+04    0.11376E-05   -0.28779E-05  2256   0.644E-02    0.111E-02
DAV:   5    -0.112972908917E+04    0.14160E-05   -0.31190E-05  2120   0.379E-02    0.827E-03
DAV:   6    -0.112972908491E+04    0.42563E-05   -0.20092E-05  2216   0.653E-02    0.255E-03
DAV:   7    -0.112972908533E+04   -0.41792E-06   -0.16640E-05  2016   0.319E-02    0.284E-03
DAV:   8    -0.112972908704E+04   -0.17087E-05   -0.15327E-05  1944   0.443E-02
   1 F= -.11297291E+04 E0= -.11297291E+04  d E =-.437547E-17

  FREE ENERGIE OF THE ION-ELECTRON SYSTEM (eV)
  ---------------------------------------------------
  free  energy   TOTEN  =     -1129.72908704 eV

  energy  without entropy=    -1129.72908704  energy(sigma->0) =    -1129.72908704

 dipolmoment           0.000000      0.000000     -0.918463 electrons x Angstroem

 POSITION                                       TOTAL-FORCE (eV/Angst)
 -----------------------------------------------------------------------------------
      7.31210      4.14326      7.63510         0.029174     -0.019869      0.046826
      2.78735      4.23229      9.24181        -0.043464      0.014351      0.030931
      7.58178      3.54643      9.89280         0.022849      0.039721     -0.105055
      4.02510      2.30803      9.78269         0.036338      0.002519      0.031745
      0.31709      1.09587      9.49680        -0.069001      0.053775      0.013332
      5.91320      0.19659     10.35702        -0.034161     -0.026719      0.082697
      8.22022      9.73805     10.81080        -0.003141      0.000773      0.014972
     11.35459      4.08995     10.88397        -0.014817     -0.048074      0.029666
     10.06784      0.45202     11.38099        -0.021085     -0.008665      0.010289
      5.20271     11.70130     10.92249        -0.016848      0.000982      0.050393
     14.68428     10.07068     11.51448        -0.003021     -0.003748      0.089179
      1.62368      6.45456     11.55017         0.032789      0.016621      0.006530
     11.40123      8.43649     11.91750        -0.008787      0.017099      0.021341
      7.98404      6.52835     12.33534        -0.014446      0.006333      0.067006
      7.86747      2.77127     12.63524        -0.006735     -0.009906      0.070813
      4.76508      4.83633     12.71976         0.008022      0.015539      0.011860
      1.58708      3.15173     13.16175        -0.021727     -0.041847     -0.039970
      9.70853     11.82537     13.42936        -0.148389     -0.061890     -0.077153
      4.05910      0.64200     13.53603         0.093846     -0.071763     -0.079706
      6.46991     10.11067     13.96469         0.027843      0.068935      0.023555
      2.70389     12.93539     14.07083         0.005495      0.041120     -0.008521
      3.11428      8.15780     14.32979         0.072600      0.000317      0.265489
     12.94950     10.19390     14.71324        -0.010377      0.038924      0.109293
     12.68727      6.56384     14.75884         0.041888     -0.068720      0.106882
      9.26236      4.78714     15.26690         0.009979      0.061051      0.068245
      9.47735      0.75681     15.31866        -0.011729     -0.028087      0.066726
      6.18246      6.73852     15.52239         0.023815      0.009703     -0.029959
      6.03756      3.11117     15.67595        -0.065316      0.008657      0.158834
     12.62571      2.81962     16.33119         0.009780      0.039455      0.175801
      7.98696     12.80995     16.75495         0.000383     -0.004019      0.012605
     12.81690     12.83709     17.24160        -0.021440      0.082526     -0.060757
      9.48627     11.09732     17.34306        -0.030220      0.051691      0.021809
      5.87337      9.65146     17.59101        -0.035158     -0.045249      0.011603
     11.50327      9.08259     17.77493         0.010238     -0.072274      0.112663
     11.36339      5.48880     18.16207         0.034347      0.019295      0.090264
      3.96766     12.81712     18.17368        -0.040359      0.017046      0.069982
      2.32273      9.29579     18.27743        -0.020824      0.035707      0.033182
      8.33061      7.35481     18.27775         0.027537     -0.002658      0.074177
      4.84497      5.81819     18.89533         0.002502     -0.020976      0.042949
      4.71859      2.14206     18.97634        -0.010017      0.037826     -0.002203
      1.63665      4.08873     19.20534         0.009898     -0.009049     -0.002963
     11.06140      2.26997     19.76860         0.000539     -0.016953      0.026191
     13.44848     11.71561     19.91706         0.007307     -0.013247      0.088194
      7.86321      0.59091     20.08814         0.052859      0.010028      0.037635
      7.03459     11.85088     20.42691        -0.035808      0.002727      0.013438
     12.81675      7.51540     20.82616        -0.023380     -0.039502     -0.033623
      9.69522      9.44237     20.97198         0.012523     -0.012609      0.001145
      9.57060      5.78628     21.34185         0.013883     -0.007238     -0.054557
      5.57386      8.66935     21.74843         0.014502     -0.071430      0.020756
      6.12678      4.00184     21.79326         0.011596     -0.010273     -0.018427
      2.97904      5.85078     22.11086         0.020110     -0.025594     -0.041967
      2.86488      2.23803     22.11942         0.019725     -0.009076     -0.050139
     12.35045      0.49610     22.69311        -0.029969      0.001075     -0.041484
      9.26874      2.45052     22.95722         0.015667     -0.062252     -0.070227
     11.57947     11.97255     23.07473         0.006970      0.053559     -0.050676
      5.24307     11.90434     23.71785         0.008712     -0.035763     -0.072787
      4.90568      8.19745     11.35023         0.013763      0.007979     -0.007971
      9.49577      8.47592     14.96233         0.011953      0.000871     -0.120149
      2.85028      4.92979     15.97517        -0.011555      0.025286     -0.106782
      8.05013      3.82183     18.55896        -0.017417      0.029364     -0.035657
     12.61395      4.21446     22.09636         0.007680     -0.020651     -0.001996
      5.90302      0.65541     22.85788        -0.000207      0.001229      0.018622
     10.83708      2.01409      9.54325         0.076928     -0.002059     -0.007831
      7.43613     11.80243     12.21473        -0.003542     -0.005854     -0.150213
     13.65543      8.32652     13.11251        -0.091883      0.038088     -0.474987
     12.23114      2.16170     13.90044         0.021117      0.003932     -0.085768
      7.00341      4.81206     13.98461         0.032105     -0.130883     -0.096462
      3.74886     10.73474     16.74504         0.018641     -0.029071     -0.148272
     10.53688      7.48746     19.62385        -0.012186      0.010612     -0.075363
      3.87730      4.04719     20.50080        -0.030404      0.035072     -0.014579
      4.83209     11.00888     21.33614         0.068310      0.143819     -0.022959
     10.11025      0.50311     21.41095        -0.026796     -0.007639     -0.038456
 -----------------------------------------------------------------------------------
    total drift:                                0.082811      0.058085     -0.049847
```

The whole job in r²SCAN+rVV10, with the crystal's run, took 331 minutes on a machine with 16 CPU cores. For each point the relaxation's driver returned the following. Its force is the largest on a free atom, after the crystal's are taken off.

| Point | Energy (eV) | Work added back (eV) | Largest force (eV/Å) | Surface energy (J/m²) | Expected further fall (J/m²) | Electronic cycles |
| --- | --- | --- | --- | --- | --- | --- |
| 1 | −1129.7291 | 0.0129 | 0.169 | 0.1462 | 0.0014 | 8 |

At the lowest point, γ = (E_slab + W − N e_crystal)/2A = (−1129.7291 + (0.0129) − 72 × (−15.73335))/(2 × 169.08) = 0.00912 eV/Å², or 0.146 J/m². PET-MAD gave 0.144. The largest force on a held atom is 0.49 eV/Å. No step was taken in DFT, so this is its energy at PET-MAD's geometry, and a step is expected to gain 0.0014 J/m².

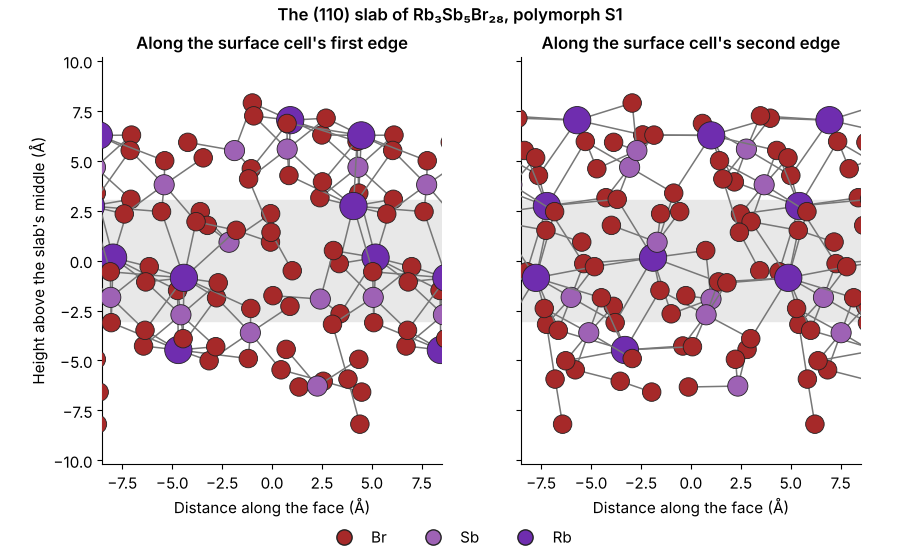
The (110) slab as PET-MAD relaxed it, seen edge on from two directions, with vacuum above and below. The grey band spans the atoms that were held where the crystal has them.

To test the thickness, the same cut is relaxed in PET-MAD with more repeats and a deeper skin of free atoms, in the cut's own symmetry. It returned:

| Atoms | Thickness (Å) | Energy (eV) | Crystal's energy per atom (eV) | γ (J/m²) |
| --- | --- | --- | --- | --- |
| 72 | 15.75 | −209.2202 | −2.948207 | 0.1445 |
| 108 | 23.12 | −315.4197 | −2.948207 | 0.1415 |

Once relaxed it has Br outermost. The atom that moved most is Br 1, by 1.35 Å. The atoms are numbered in the order of VASP's output. In the table x and y lie in the face and z is the height above the slab's middle, all in Å. The move is from the atom's place in the crystal, and a positive outward move is away from the middle. Neighbours are counted out to the bonds' cutoffs.

| Atom | x | y | z | Move | Outward | Neighbours in the crystal, as cut and relaxed |
| --- | --- | --- | --- | --- | --- | --- |
| Br 1 | 7.312 | 4.143 | −8.190 | 1.348 | +0.315 | 1, 1, 1 |
| Br 2 | 2.787 | 4.232 | −6.583 | 0.498 | +0.144 | 1, 1, 1 |
| Br 3 | 7.582 | 3.546 | −5.932 | 0.585 | −0.020 | 2, 2, 2 |
| Br 4 | 4.025 | 2.308 | −6.042 | 0.242 | +0.192 | 3, 2, 2 |
| Br 5 | 0.317 | 1.096 | −6.328 | 0.779 | +0.726 | 1, 1, 1 |
| Br 6 | 5.913 | 0.197 | −5.468 | 0.072 | +0.049 | 3, 2, 2 |
| Br 7 | 8.220 | 9.738 | −5.014 | 0.078 | −0.017 | 2, 2, 2 |
| Br 8 | 11.355 | 4.090 | −4.941 | 0.183 | −0.079 | 1, 1, 1 |
| Br 9 | 10.068 | 0.452 | −4.444 | 0.676 | −0.472 | 1, 1, 1 |
| Br 10 | 5.203 | 11.701 | −4.902 | 0.050 | −0.013 | 3, 2, 2 |
| Br 11 | 14.684 | 10.071 | −4.310 | 0.040 | −0.033 | 3, 2, 2 |
| Br 12 | 1.624 | 6.455 | −4.275 | 0.073 | −0.020 | 2, 2, 2 |
| Br 13 | 11.401 | 8.436 | −3.907 | 0.038 | −0.015 | 3, 2, 2 |
| Br 14 | 7.984 | 6.528 | −3.490 | 0.078 | +0.048 | 3, 3, 3 |
| Br 15 | 7.867 | 2.771 | −3.190 | 0.153 | −0.123 | 2, 2, 2 |
| Br 16 | 4.765 | 4.836 | −3.105 | 0.046 | +0.021 | 3, 3, 3 |
| Br 17 | 1.587 | 3.152 | −2.663 | held |  | 2, 2, 2 |
| Br 18 | 9.709 | 11.825 | −2.396 | held |  | 2, 2, 2 |
| Br 19 | 4.059 | 0.642 | −2.289 | held |  | 1, 1, 1 |
| Br 20 | 6.470 | 10.111 | −1.860 | held |  | 3, 3, 3 |
| Br 21 | 2.704 | 12.935 | −1.754 | held |  | 1, 1, 1 |
| Br 22 | 3.114 | 8.158 | −1.495 | held |  | 3, 3, 3 |
| Br 23 | 12.950 | 10.194 | −1.112 | held |  | 2, 2, 2 |
| Br 24 | 12.687 | 6.564 | −1.066 | held |  | 3, 3, 3 |
| Br 25 | 9.262 | 4.787 | −0.558 | held |  | 3, 3, 3 |
| Br 26 | 9.477 | 0.757 | −0.506 | held |  | 1, 1, 1 |
| Br 27 | 6.182 | 6.739 | −0.303 | held |  | 3, 3, 3 |
| Br 28 | 6.038 | 3.111 | −0.149 | held |  | 3, 3, 3 |
| Br 29 | 12.626 | 2.820 | 0.506 | held |  | 2, 2, 2 |
| Br 30 | 7.987 | 12.810 | 0.930 | held |  | 1, 1, 1 |
| Br 31 | 12.817 | 12.837 | 1.417 | held |  | 2, 2, 2 |
| Br 32 | 9.486 | 11.097 | 1.518 | held |  | 3, 3, 3 |
| Br 33 | 5.873 | 9.651 | 1.766 | held |  | 1, 1, 1 |
| Br 34 | 11.503 | 9.083 | 1.950 | held |  | 3, 3, 3 |
| Br 35 | 11.363 | 5.489 | 2.337 | held |  | 2, 2, 2 |
| Br 36 | 3.968 | 12.817 | 2.349 | held |  | 1, 1, 1 |
| Br 37 | 2.323 | 9.296 | 2.453 | held |  | 1, 1, 1 |
| Br 38 | 8.331 | 7.355 | 2.453 | held |  | 3, 3, 3 |
| Br 39 | 4.845 | 5.818 | 3.070 | 0.091 | +0.046 | 3, 3, 3 |
| Br 40 | 4.719 | 2.142 | 3.151 | 0.103 | +0.077 | 2, 2, 2 |
| Br 41 | 1.637 | 4.089 | 3.380 | 0.095 | −0.065 | 3, 3, 3 |
| Br 42 | 11.061 | 2.270 | 3.944 | 0.024 | +0.016 | 3, 3, 3 |
| Br 43 | 13.448 | 11.716 | 4.092 | 0.041 | +0.036 | 2, 2, 2 |
| Br 44 | 7.863 | 0.591 | 4.263 | 0.046 | −0.021 | 3, 3, 3 |
| Br 45 | 7.035 | 11.851 | 4.602 | 0.230 | −0.104 | 2, 2, 2 |
| Br 46 | 12.817 | 7.515 | 5.001 | 0.031 | +0.028 | 2, 2, 2 |
| Br 47 | 9.695 | 9.442 | 5.147 | 0.083 | +0.067 | 1, 1, 1 |
| Br 48 | 9.571 | 5.786 | 5.517 | 0.018 | +0.008 | 3, 3, 3 |
| Br 49 | 5.574 | 8.669 | 5.924 | 0.385 | +0.309 | 1, 1, 1 |
| Br 50 | 6.127 | 4.002 | 5.968 | 0.199 | +0.095 | 3, 3, 3 |
| Br 51 | 2.979 | 5.851 | 6.286 | 0.208 | +0.029 | 2, 2, 2 |
| Br 52 | 2.865 | 2.238 | 6.294 | 0.058 | −0.008 | 3, 3, 3 |
| Br 53 | 12.350 | 0.496 | 6.868 | 0.061 | +0.058 | 3, 2, 2 |
| Br 54 | 9.269 | 2.451 | 7.132 | 0.070 | +0.066 | 3, 3, 3 |
| Br 55 | 11.579 | 11.973 | 7.250 | 0.071 | +0.030 | 3, 2, 2 |
| Br 56 | 5.243 | 11.904 | 7.893 | 0.278 | +0.018 | 2, 2, 2 |
| Rb 57 | 4.906 | 8.197 | −4.475 | 0.180 | −0.160 | 10, 8, 8 |
| Rb 58 | 9.496 | 8.476 | −0.863 | held |  | 11, 11, 11 |
| Rb 59 | 2.850 | 4.930 | 0.150 | held |  | 9, 9, 9 |
| Rb 60 | 8.050 | 3.822 | 2.734 | held |  | 10, 10, 10 |
| Rb 61 | 12.614 | 4.214 | 6.271 | 0.241 | −0.235 | 11, 8, 8 |
| Rb 62 | 5.903 | 0.655 | 7.033 | 0.489 | −0.486 | 9, 7, 7 |
| Sb 63 | 10.837 | 2.014 | −6.282 | 0.267 | −0.167 | 3, 3, 3 |
| Sb 64 | 7.436 | 11.802 | −3.610 | 0.039 | +0.039 | 6, 6, 6 |
| Sb 65 | 13.655 | 8.327 | −2.712 | held |  | 6, 6, 6 |
| Sb 66 | 12.231 | 2.162 | −1.924 | held |  | 3, 3, 3 |
| Sb 67 | 7.003 | 4.812 | −1.840 | held |  | 6, 6, 6 |
| Sb 68 | 3.749 | 10.735 | 0.920 | held |  | 3, 3, 3 |
| Sb 69 | 10.537 | 7.487 | 3.799 | 0.002 | +0.002 | 6, 6, 6 |
| Sb 70 | 3.877 | 4.047 | 4.676 | 0.038 | +0.020 | 6, 6, 6 |
| Sb 71 | 4.832 | 11.009 | 5.511 | 0.153 | +0.067 | 3, 3, 3 |
| Sb 72 | 10.110 | 0.503 | 5.586 | 0.059 | +0.058 | 6, 6, 6 |

These are the cut slab's bonds that have an atom within 2 Å of the outermost ones, with the same pairs of atoms after relaxing.

| Bond | Count | Mean and range as cut (Å) | Relaxed (Å) |
| --- | --- | --- | --- |
| Br–Br | 2 | 2.351 (2.35) | 2.351 (2.35) |
| Rb–Br | 16 | 3.685 (3.54 to 3.87) | 3.608 (3.39 to 3.88) |
| Sb–Br | 11 | 2.567 (2.52 to 2.63) | 2.566 (2.49 to 2.63) |

The surface stress f is the face's pull on the crystal along it. VASP printed these stresses for the slab's lowest point and then for the crystal, where a negative one is tension. x and y are those of the coordinates above, in which the surface cell's edges are (12.863, 0.000) and (2.505, 13.145) Å.

```
  Direction    XX          YY          ZZ          XY          YZ          ZX
  in kB      -0.79477    -0.65481    -0.36033    -0.02185     0.00464     0.11637

  Direction    XX          YY          ZZ          XY          YZ          ZX
  in kB      -0.33318    -0.44392    -0.40406    -0.11294     0.33910    -0.06162
```

With the slab's cell of 5351.4 Å³, and the 2491.8 Å³ that its atoms fill in the crystal, f = −0.01 (σ_slab V_slab − σ_crystal V_crystal)/2A in N/m. So f_xx = −0.01 × (−0.795 × 5351.4 − (−0.333) × 2491.8)/(2 × 169.08) = 0.10 N/m, and likewise f_yy = 0.07 and f_xy = 0.00. Its principal values are 0.07 and 0.10 N/m. A positive value means that the face would shrink, and each is the mean of the slab's two sides.

The error bar of this face's principal stresses, in N/m, is 0.005 for the mesh, as tested on (001). It leaves out the thickness and the held atoms.

By Tersoff and Hamann's rule, an STM's current follows the density of the states between the Fermi level and the bias, at the tip. The tip is set to follow the density that those states have on average 2.5 Å above the outermost atom, or 8 times their largest near 5 Å if that is more. From VASP's partial densities the program returned:

| States | Window on the slab's zero (eV) | Levels in it | Density followed (e/Å³) | Lowest and highest tip (Å) | Corrugation (Å) |
| --- | --- | --- | --- | --- | --- |
| filled | −3.81 to −3.30 | 31 | 3.64e−07 | −1.66 and 2.84 | at least 4.50 |
| empty | −2.92 to −2.41 | 12 | 3.65e−06 | −1.70 and 3.36 | at least 5.06 |

The tip is kept between −2.0 and 5 Å. An image that rests on few levels depends on the k-mesh. A crystal with a gap would have to be doped, or be a thin film on a conductor, to be imaged.

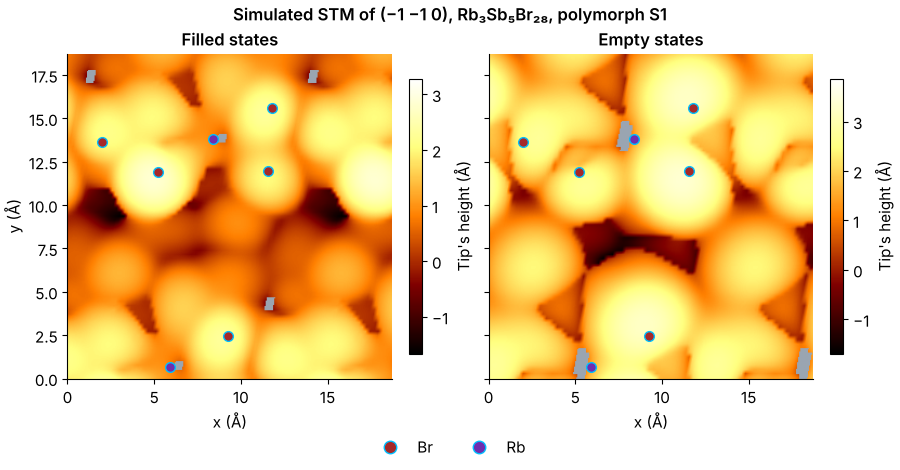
The (110) slab's upper side, which is (−1 −1 0), in a simulated constant-current STM, from its filled and empty states within 0.5 eV of the gap. Heights are from the outermost atom, and the atoms within 1.2 Å of that are marked up to x = 12 Å. In the grey areas the tip came within 1.5 Å of an atom, or within 0.15 Å of its lowest allowed height, before it reached that current, and gaps of under about 1 Å between such areas are grey too.

#### The (101) face

The slab has 72 atoms in 2 repeats of the crystal, and as cut is 16.7 Å thick between its outermost atoms, with 15.9 Å of vacuum. Its surface cell is 12.795 by 12.972 Å at 103.4°, with an area of 161.45 Å², and its k-mesh is 2×2×1. The cut breaks 6 Rb–Br bonds in each surface cell. For speed the projectors are applied in real space, here and in the crystal's run. Its two sides differ, so a dipole correction is applied, and the energy is the mean of the two. The 27 atoms nearest the middle are held.

The crystal itself is calculated first, in a cell with the same surface vectors and a 2×2×3 mesh, so that errors of the mesh cancel. VASP printed:

```
  FREE ENERGIE OF THE ION-ELECTRON SYSTEM (eV)
  ---------------------------------------------------
  free  energy   TOTEN  =      -566.40091627 eV

  energy  without entropy=     -566.40091627  energy(sigma->0) =     -566.40091627

 POSITION                                       TOTAL-FORCE (eV/Angst)
 -----------------------------------------------------------------------------------
      8.17107     14.06503      4.50580        -0.009533     -0.006214      0.007434
      9.00668      6.06383      0.79079        -0.005794     -0.007531     -0.000734
      1.97644     15.32749      6.94137        -0.011093     -0.012266     -0.002870
      1.33837     11.79610      5.67151        -0.005798      0.025078     -0.000906
      3.93336     10.94518      3.26523        -0.005213     -0.004608      0.010080
      4.29614     14.31859      4.35565         0.003071      0.008186      0.022430
      9.80394      9.63039      1.14925        -0.003166      0.003320     -0.008081
     11.32978      3.34426      1.31612         0.005182      0.003463      0.005805
      2.05879      4.05410      1.94062         0.014142     -0.005707     -0.003710
      6.34472     12.17703      6.60878        -0.002320     -0.015779      0.002351
      8.57140      5.12241      4.17811        -0.012097     -0.017055      0.008947
      3.63208      9.00115      6.36217        -0.007720      0.004658      0.016388
     12.94884      8.33042      5.55073         0.007199     -0.021710     -0.008094
      5.01140      4.49367      3.85773        -0.011671      0.009342     -0.004576
      9.43639     10.37740      5.08588        -0.012630      0.029395     -0.006457
     -2.07272     13.23118      1.91563         0.003574     -0.010400      0.009153
      5.12607      5.23754      0.50844        -0.012526     -0.001071     -0.020888
      6.60211      8.24371      2.66541         0.002371      0.000896      0.021723
     10.37379      6.66370      6.95598        -0.004889      0.005424      0.004104
      7.56309      2.38327      1.56631         0.008710     -0.001081     -0.011885
      0.43239     10.27519      2.45517         0.003117      0.004771     -0.016097
      5.52496     15.90456      7.39916        -0.017414     -0.001735     -0.003958
      2.73576      7.48843      3.13677         0.017526      0.004483      0.001093
      6.23909      6.14495      6.86500         0.002170     -0.006424     -0.001439
     12.37467      4.90383      4.45695         0.011621     -0.008076     -0.007136
      7.15640     12.38974      2.30509         0.014519      0.011336      0.022408
     -1.09499     14.77064      5.05858         0.017855      0.006075      0.007982
      6.41840     11.37365      0.31755        -0.013751     -0.003232     -0.036675
      1.37878     13.74184      2.49414         0.009782      0.001261      0.000816
     -0.38795      6.93232      1.38451        -0.014444      0.004989     -0.003916
      2.61113      5.50957      6.27566        -0.006309     -0.000966      0.004815
     12.99786      2.73614      3.19233        -0.009287      0.008457      0.003898
      7.77713      8.25793      0.43827        -0.009011      0.000452     -0.007365
      6.84441      3.96152      5.60508         0.036362     -0.001378     -0.010415
      2.03116      9.64839      4.38227        -0.000530     -0.003860      0.001241
      7.08006      9.86208      5.86519         0.017995     -0.002495      0.004534
 -----------------------------------------------------------------------------------
    total drift:                                0.011001      0.000105     -0.021256
```

Its 36 atoms have −566.4009 eV, or −15.73336 eV each, and its largest force is 0.039 eV/Å. Those leftover forces are taken off the slab's, and the work that they do is added back to its energy, so that only the face moves the atoms.

The slab's point 1:

```
       N       E                     dE             d eps       ncg     rms          rms(c)
DAV:   1    -0.112979720883E+04   -0.11298E+04   -0.24316E-05  2352   0.316E-02    0.887E-02
DAV:   2    -0.112979723053E+04   -0.21700E-04   -0.13952E-05  2040   0.616E-02    0.716E-02
DAV:   3    -0.112979733614E+04   -0.10561E-03   -0.31635E-05  2320   0.338E-02    0.511E-03
DAV:   4    -0.112979734749E+04   -0.11354E-04   -0.13061E-05  2184   0.537E-02    0.379E-03
DAV:   5    -0.112979736296E+04   -0.15469E-04   -0.10499E-05  2072   0.242E-02
   1 F= -.11297974E+04 E0= -.11297974E+04  d E =-.334049E-17

  FREE ENERGIE OF THE ION-ELECTRON SYSTEM (eV)
  ---------------------------------------------------
  free  energy   TOTEN  =     -1129.79736296 eV

  energy  without entropy=    -1129.79736296  energy(sigma->0) =    -1129.79736296

 dipolmoment           0.000000      0.000000      1.130377 electrons x Angstroem

 POSITION                                       TOTAL-FORCE (eV/Angst)
 -----------------------------------------------------------------------------------
      7.58731      2.50559      7.84814        -0.032417     -0.004849      0.088052
      6.32387     11.36592      9.16099        -0.002098     -0.043463     -0.022910
      8.96822      6.17063      9.02402        -0.025215      0.032353      0.020697
      9.82058      9.73821      9.78743        -0.084772     -0.042826      0.004198
     11.24190      3.48737     10.16429         0.046637     -0.004429      0.018318
      7.44174      2.27191     10.19681         0.012964     -0.001723     -0.049865
      0.94229      0.71400     10.52286        -0.044543      0.053884      0.042883
      1.98819      4.19568     10.67666        -0.030551     -0.042762      0.003799
      7.17301     12.44548     11.11400         0.043841      0.071870      0.027463
      0.40169     10.33412     11.16260         0.006446     -0.017615      0.009424
      6.71111      8.09393     11.36593         0.021281      0.035628     -0.072916
      2.66109      7.48890     11.82954         0.000481      0.011333     -0.015875
      3.93013     10.93489     11.95120        -0.019175     -0.007257     -0.013643
      5.02493      4.53066     12.54277        -0.007703      0.005038     -0.025965
      8.59060      5.11350     12.86827         0.012596     -0.039942     -0.005080
      7.31070      1.71276     13.04355         0.029883     -0.018167     -0.049775
     -0.45309      4.77103     13.42070        -0.026223     -0.020898     -0.030403
     11.21033      1.35753     13.19422        -0.015106     -0.004716     -0.012349
      1.91245      2.15256     13.76931        -0.001419     -0.048502     -0.103073
      9.43639     10.37740     13.79660         0.040243     -0.014947     -0.055738
      0.15338      8.33042     14.26146        -0.064924      0.017706     -0.053931
      1.33837     11.79610     14.38223        -0.007024      0.006213      0.030880
      3.63208      9.00115     15.07290        -0.016594      0.010124     -0.026157
      6.34472     12.17703     15.31950         0.009559     -0.040818     -0.015152
      6.23909      6.14495     15.57573         0.047091     -0.037315     -0.078576
      4.98389      2.70941     15.65209         0.014135      0.015573     -0.149546
     10.37379      6.66370     15.66671         0.033160      0.058693     -0.255645
      8.53240      3.28647     16.10988        -0.031872      0.001764     -0.121438
     12.04900      2.75917     16.74498        -0.071007     -0.104386     -0.113891
      7.74922      9.24114     16.93587        -0.047810      0.035111     -0.150024
     -1.16563     10.06743     17.21822        -0.004459     -0.020226     -0.011891
      2.63907      1.01591     17.57668         0.031017      0.022819     -0.010107
      1.15747      7.34786     17.74355        -0.017796      0.021242     -0.083559
     10.18624      6.38687     17.99374         0.033180     -0.055426      0.336373
      3.55788      4.61670     18.34306         0.053625     -0.023838     -0.077748
      4.68194      8.05770     18.36806        -0.014956      0.018274     -0.036875
     -0.00847      3.77526     18.73252         0.124074      0.128860      0.151357
      6.06299      1.66071     18.88261        -0.072120     -0.009902     -0.033467
      9.22526     12.24731     19.09284         0.071714     -0.003376     -0.124831
      5.31071     11.53335     19.51587         0.003541      0.000073     -0.021145
      9.55450      2.31762     19.67243         0.002263      0.011838     -0.032222
      7.75675      8.51531     20.24792        -0.037969      0.026481     -0.041215
     -1.51604      9.13936     20.72587         0.048058      0.004860      0.007643
      9.94135      5.72446     20.74892         0.023630     -0.012069     -0.068893
      2.18813      8.90902     20.87831         0.029157      0.010340     -0.072798
      1.02022      5.39472     20.90737        -0.035859     -0.020259     -0.017887
      4.54096      6.19145     21.47797         0.020863      0.008479     -0.081061
      2.32287      1.63936     21.75305         0.014559      0.038671     -0.018786
      2.75901     12.34900     21.99525         0.033035      0.007302     -0.085633
      6.97626      3.19494     22.07489         0.015133     -0.014486     -0.038061
      9.24170      0.35244     22.76120         0.003412      0.030871     -0.029194
     11.94458      3.51472     22.87034         0.004596     -0.056624     -0.006257
      8.91341     10.12273     23.34605        -0.011859     -0.008225     -0.036894
      7.61113      6.74010     23.38495         0.031679     -0.008356     -0.066381
     -1.60464      7.19846     23.82788        -0.048758      0.013687     -0.049891
      0.37715      0.62370     24.85880        -0.024169     -0.001072     -0.093417
     -0.93057      7.04951     10.96511        -0.001918     -0.005430      0.007801
      4.30549      1.20760     11.41722         0.004128     -0.010653      0.031323
      2.61113      5.50957     14.98639         0.029785     -0.008984      0.107789
      2.23520     10.93592     17.81194        -0.019624      0.012442      0.105332
      7.00938      5.12736     18.92158        -0.009500     -0.014037      0.115384
      5.36214      9.57321     22.38509        -0.005242     -0.015905      0.080736
      7.75132      8.43474      9.11603         0.057516      0.002688      0.024431
      0.19772      2.76568     11.88969         0.031926      0.001451      0.084179
      2.04350      9.66126     13.09820        -0.022444     -0.006042      0.080337
      6.84441      3.96152     14.31580        -0.003465      0.058192      0.124220
      7.08006      9.86208     14.57592         0.014749      0.002704      0.219700
     -2.39518     12.26153     16.86571        -0.097218      0.032128      0.191587
      2.81764      6.72989     19.62397        -0.000399     -0.000867      0.223393
      7.64837      1.06914     20.84055        -0.008281     -0.045994      0.162968
      9.51453      7.96581     22.09322        -0.030338      0.034080      0.185264
     -0.05127      1.14711     22.42700        -0.005132     -0.006383      0.074634
 -----------------------------------------------------------------------------------
    total drift:                                0.049097      0.030501     -0.084415
```

The slab's point 2, which is its lowest:

```
       N       E                     dE             d eps       ncg     rms          rms(c)
DAV:   1    -0.112785461550E+04   -0.11279E+04   -0.22283E+02  4760   0.322E+01    0.121E+01
DAV:   2    -0.112961723016E+04   -0.17626E+01   -0.15547E+01  4720   0.223E+01    0.216E+00
DAV:   3    -0.112979808497E+04   -0.18085E+00   -0.17636E+00  5056   0.519E+00    0.153E+00
DAV:   4    -0.112982003763E+04   -0.21953E-01   -0.24813E-01  4912   0.218E+00    0.332E+00
DAV:   5    -0.112982265313E+04   -0.26155E-02   -0.51915E-02  5328   0.730E-01    0.269E+00
DAV:   6    -0.112981996868E+04    0.26845E-02   -0.15370E-02  5008   0.287E-01    0.524E-01
DAV:   7    -0.112982136254E+04   -0.13939E-02   -0.58224E-03  5416   0.271E-01    0.470E-01
DAV:   8    -0.112982266381E+04   -0.13013E-02   -0.11169E-03  4560   0.139E-01    0.236E-01
DAV:   9    -0.112982371527E+04   -0.10515E-02   -0.24491E-03  4968   0.174E-01    0.241E-01
DAV:  10    -0.112982370472E+04    0.10551E-04   -0.26643E-03  4832   0.159E-01    0.742E-01
DAV:  11    -0.112982374216E+04   -0.37441E-04   -0.42301E-04  4288   0.800E-02    0.583E-01
DAV:  12    -0.112982379144E+04   -0.49283E-04   -0.21119E-04  3376   0.558E-02    0.268E-01
DAV:  13    -0.112982399401E+04   -0.20257E-03   -0.60767E-04  4368   0.626E-02    0.166E-01
DAV:  14    -0.112982395401E+04    0.39994E-04   -0.36350E-05  2344   0.527E-02    0.640E-02
DAV:  15    -0.112982402097E+04   -0.66954E-04   -0.19773E-04  3280   0.496E-02    0.299E-02
DAV:  16    -0.112982409181E+04   -0.70842E-04   -0.15608E-05  2272   0.479E-02    0.963E-02
DAV:  17    -0.112982414137E+04   -0.49555E-04   -0.15869E-05  2216   0.323E-02    0.104E-01
DAV:  18    -0.112982419340E+04   -0.52036E-04   -0.16538E-05  2192   0.431E-02    0.616E-02
DAV:  19    -0.112982423108E+04   -0.37684E-04   -0.43262E-05  2416   0.385E-02    0.203E-02
DAV:  20    -0.112982424555E+04   -0.14467E-04   -0.17094E-05  2112   0.484E-02
   1 F= -.11298242E+04 E0= -.11298242E+04  d E =-.254177E-23

  FREE ENERGIE OF THE ION-ELECTRON SYSTEM (eV)
  ---------------------------------------------------
  free  energy   TOTEN  =     -1129.82424555 eV

  energy  without entropy=    -1129.82424555  energy(sigma->0) =    -1129.82424555

 dipolmoment           0.000000      0.000000      1.010692 electrons x Angstroem

 POSITION                                       TOTAL-FORCE (eV/Angst)
 -----------------------------------------------------------------------------------
      7.44871      2.51659      7.86725        -0.017047      0.006862      0.001853
      6.35103     11.37626      9.16159        -0.011916     -0.015652     -0.023740
      8.97516      6.18040      9.04205        -0.005416      0.014980      0.009039
      9.80460      9.72990      9.88669        -0.012492      0.009506      0.009344
     11.23988      3.49955     10.18653        -0.005753      0.008365      0.010544
      7.40222      2.26522     10.21414        -0.010869      0.008194     -0.015730
      0.91568      0.73358     10.54225         0.006001     -0.008089      0.012090
      1.96751      4.20045     10.69926         0.029251      0.005719     -0.007827
      7.17874     12.47476     11.11546         0.013635      0.010385      0.024765
      0.38141     10.32256     11.18134        -0.017028      0.007988     -0.009433
      6.62793      8.10094     11.27395        -0.020148     -0.001860      0.015760
      2.64759      7.48936     11.82660         0.004205      0.019264      0.002391
      3.90872     10.93224     11.93051        -0.006191     -0.003174      0.011961
      5.02746      4.52200     12.53675        -0.015506      0.003675     -0.002839
      8.58923      5.10733     12.85886        -0.020862     -0.014098     -0.003400
      7.32632      1.70740     13.03741        -0.000030      0.011149      0.036597
     -0.47913      4.76668     13.45066        -0.004028     -0.030374     -0.006694
     11.19568      1.36619     13.20987        -0.003858     -0.003661      0.013653
      1.91245      2.15256     13.76931         0.010032     -0.048285     -0.012573
      9.43639     10.37740     13.79660         0.032947     -0.010166     -0.042191
      0.15338      8.33042     14.26146        -0.096089     -0.006940      0.006665
      1.33837     11.79610     14.38223        -0.007757      0.018155      0.071348
      3.63208      9.00115     15.07290        -0.007697      0.015111     -0.027299
      6.34472     12.17703     15.31950         0.002268     -0.058542     -0.005154
      6.23909      6.14495     15.57573         0.049503     -0.044212     -0.085144
      4.98389      2.70941     15.65209         0.021630      0.010184     -0.155162
     10.37379      6.66370     15.66671         0.031448      0.068964     -0.330310
      8.53240      3.28647     16.10988        -0.036958      0.002584     -0.120758
     12.04900      2.75917     16.74498        -0.057442     -0.094248     -0.087067
      7.74922      9.24114     16.93587        -0.045070      0.035738     -0.154137
     -1.16563     10.06743     17.21822        -0.010975     -0.018592     -0.000301
      2.63907      1.01591     17.57668         0.026640      0.019543     -0.010088
      1.15747      7.34786     17.74355         0.010409      0.008535     -0.040221
     10.18624      6.38687     17.99374         0.035278     -0.025988      0.359159
      3.55788      4.61670     18.34306         0.030947      0.002586     -0.046075
      4.68194      8.05770     18.36806        -0.025701     -0.002554     -0.039909
     -0.00847      3.77526     18.73252         0.113529      0.111672      0.117174
      6.06299      1.66071     18.88261        -0.061590     -0.021584     -0.026423
      9.22526     12.24731     19.09284         0.067348     -0.004830     -0.121777
      5.30975     11.51603     19.50125         0.017240      0.005390      0.017992
      9.55328      2.31338     19.62059        -0.000997     -0.011760     -0.004355
      7.74775      8.54632     20.24966        -0.006140      0.018060      0.005432
     -1.51415      9.18332     20.77995        -0.026441     -0.003677      0.014566
      9.95815      5.75557     20.71772        -0.000273      0.015143      0.025593
      2.20220      8.92782     20.85958         0.019182      0.000269     -0.020969
      1.00972      5.40363     20.90988        -0.006354     -0.005243      0.001376
      4.55685      6.18942     21.46006         0.004813      0.010404      0.008931
      2.34068      1.68393     21.69712        -0.010830      0.026301     -0.016867
      2.77800     12.34706     21.97237         0.003132     -0.021160      0.007641
      7.01698      3.18218     22.06329         0.025520      0.015474     -0.014373
      9.28557      0.34805     22.72023         0.017416      0.008177     -0.001441
     11.92364      3.47625     22.83129        -0.001776     -0.023965     -0.007135
      8.85294     10.12052     23.37091         0.001938     -0.007396      0.010501
      7.59916      6.70551     23.34117        -0.013027     -0.021611     -0.020376
     -1.64045      7.20043     23.83553        -0.014518     -0.006267     -0.005404
      0.43920      0.61267     24.81004         0.003172     -0.013665     -0.013731
     -0.93095      7.03406     10.98589         0.000761     -0.002415      0.002232
      4.29611      1.18435     11.44622         0.012609     -0.001146      0.003139
      2.61113      5.50957     14.98639         0.030108     -0.008633      0.100305
      2.23520     10.93592     17.81194        -0.020222      0.017296      0.091377
      7.00938      5.12736     18.92158         0.001722     -0.014838      0.101489
      5.35376      9.56851     22.45005        -0.006996     -0.004971      0.013172
      7.77704      8.45231      9.08609         0.002665      0.000027     -0.010530
      0.18638      2.77497     11.91837        -0.007747      0.008701      0.005665
      2.03801      9.65873     13.10537        -0.006915     -0.005195     -0.000983
      6.84441      3.96152     14.31580         0.020955      0.029197      0.069752
      7.08006      9.86208     14.57592         0.021657      0.000915      0.197167
     -2.39518     12.26153     16.86571        -0.078858      0.024651      0.177430
      2.81688      6.73005     19.63724        -0.010737      0.005044     -0.014810
      7.66971      1.05734     20.82552         0.000835     -0.004312     -0.017380
      9.49169      7.98674     22.10676         0.017210     -0.009934     -0.020503
     -0.01818      1.13010     22.38972         0.026247     -0.005170     -0.012995
 -----------------------------------------------------------------------------------
    total drift:                               -0.030610      0.012022     -0.141296
```

The whole job in r²SCAN+rVV10, with the crystal's run, took 247 minutes on a machine with 16 CPU cores. For each point the relaxation's driver returned the following. Its force is the largest on a free atom, after the crystal's are taken off.

| Point | Energy (eV) | Work added back (eV) | Largest force (eV/Å) | Surface energy (J/m²) | Expected further fall (J/m²) | Electronic cycles |
| --- | --- | --- | --- | --- | --- | --- |
| 1 | −1129.7974 | −0.0141 | 0.220 | 0.1484 | 0.0016 | 5 |
| 2 | −1129.8242 | −0.0174 | 0.035 | 0.1469 | 0.0006 | 20 |

At the lowest point, γ = (E_slab + W − N e_crystal)/2A = (−1129.8242 + (−0.0174) − 72 × (−15.73336))/(2 × 161.45) = 0.00917 eV/Å², or 0.147 J/m². PET-MAD gave 0.149. The largest force on a held atom is 0.36 eV/Å. The relaxation ends here, since the forces on free atoms are under 0.04 eV/Å.

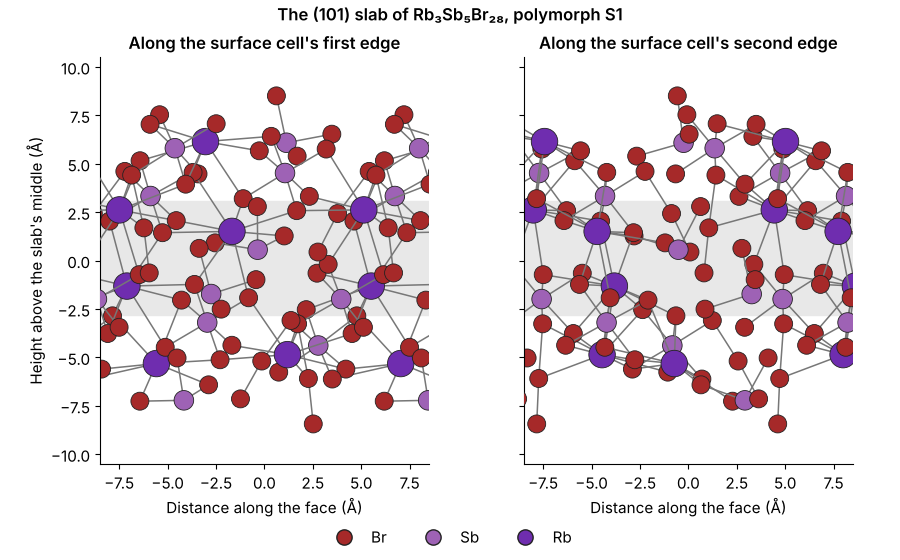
The (101) slab at its lowest point in DFT, seen edge on from two directions, with vacuum above and below. The grey band spans the atoms that were held where the crystal has them.

To test the thickness, the same cut is relaxed in PET-MAD with more repeats and a deeper skin of free atoms, in the cut's own symmetry. It returned:

| Atoms | Thickness (Å) | Energy (eV) | Crystal's energy per atom (eV) | γ (J/m²) |
| --- | --- | --- | --- | --- |
| 72 | 16.70 | −209.2174 | −2.947551 | 0.1492 |
| 108 | 24.42 | −315.3490 | −2.947551 | 0.1482 |

Once relaxed it has Br outermost. The atom that moved most is Rb 57, by 1.05 Å. The atoms are numbered in the order of VASP's output. In the table x and y lie in the face and z is the height above the slab's middle, all in Å. The move is from the atom's place in the crystal, and a positive outward move is away from the middle. Neighbours are counted out to the bonds' cutoffs.

| Atom | x | y | z | Move | Outward | Neighbours in the crystal, as cut and relaxed |
| --- | --- | --- | --- | --- | --- | --- |
| Br 1 | 7.449 | 2.517 | −8.434 | 0.344 | +0.083 | 1, 1, 1 |
| Br 2 | 6.351 | 11.376 | −7.140 | 0.149 | −0.133 | 1, 1, 1 |
| Br 3 | 8.975 | 6.180 | −7.259 | 0.475 | +0.459 | 2, 2, 2 |
| Br 4 | 9.805 | 9.730 | −6.415 | 0.103 | −0.027 | 2, 2, 2 |
| Br 5 | 11.240 | 3.500 | −6.115 | 0.240 | −0.160 | 3, 2, 2 |
| Br 6 | 7.402 | 2.265 | −6.087 | 0.209 | +0.063 | 3, 3, 3 |
| Br 7 | 0.916 | 0.734 | −5.759 | 0.148 | +0.084 | 3, 2, 2 |
| Br 8 | 1.968 | 4.200 | −5.602 | 0.179 | −0.048 | 3, 3, 3 |
| Br 9 | 7.179 | 12.475 | −5.186 | 0.133 | −0.100 | 2, 2, 2 |
| Br 10 | 0.381 | 10.323 | −5.120 | 0.071 | −0.015 | 3, 3, 3 |
| Br 11 | 6.628 | 8.101 | −5.027 | 0.177 | +0.102 | 1, 1, 1 |
| Br 12 | 2.648 | 7.489 | −4.475 | 0.091 | +0.021 | 3, 3, 3 |
| Br 13 | 3.909 | 10.932 | −4.371 | 0.053 | +0.045 | 2, 2, 2 |
| Br 14 | 5.027 | 4.522 | −3.765 | 0.045 | +0.032 | 3, 3, 3 |
| Br 15 | 8.589 | 5.107 | −3.442 | 0.038 | +0.030 | 1, 1, 1 |
| Br 16 | 7.326 | 1.707 | −3.264 | 0.037 | +0.029 | 3, 3, 3 |
| Br 17 | −0.479 | 4.767 | −2.851 | 0.320 | −0.283 | 3, 3, 3 |
| Br 18 | 11.196 | 1.366 | −3.091 | 0.083 | +0.007 | 2, 2, 2 |
| Br 19 | 1.912 | 2.153 | −2.532 | held |  | 3, 3, 3 |
| Br 20 | 9.436 | 10.377 | −2.505 | held |  | 1, 1, 1 |
| Br 21 | 0.153 | 8.330 | −2.040 | held |  | 2, 2, 3 |
| Br 22 | 1.338 | 11.796 | −1.919 | held |  | 3, 3, 3 |
| Br 23 | 3.632 | 9.001 | −1.228 | held |  | 3, 3, 3 |
| Br 24 | 6.345 | 12.177 | −0.982 | held |  | 1, 1, 1 |
| Br 25 | 6.239 | 6.145 | −0.726 | held |  | 3, 3, 3 |
| Br 26 | 4.984 | 2.709 | −0.649 | held |  | 2, 2, 2 |
| Br 27 | 10.374 | 6.664 | −0.635 | held |  | 1, 1, 1 |
| Br 28 | 8.532 | 3.286 | −0.191 | held |  | 2, 2, 2 |
| Br 29 | 12.049 | 2.759 | 0.444 | held |  | 1, 1, 1 |
| Br 30 | 7.749 | 9.241 | 0.635 | held |  | 1, 1, 1 |
| Br 31 | −1.166 | 10.067 | 0.917 | held |  | 2, 2, 2 |
| Br 32 | 2.639 | 1.016 | 1.275 | held |  | 2, 2, 2 |
| Br 33 | 1.157 | 7.348 | 1.442 | held |  | 3, 3, 3 |
| Br 34 | 10.186 | 6.387 | 1.692 | held |  | 3, 3, 3 |
| Br 35 | 3.558 | 4.617 | 2.042 | held |  | 3, 3, 3 |
| Br 36 | 4.682 | 8.058 | 2.067 | held |  | 3, 3, 3 |
| Br 37 | −0.008 | 3.775 | 2.431 | held |  | 2, 2, 2 |
| Br 38 | 6.063 | 1.661 | 2.581 | held |  | 3, 3, 3 |
| Br 39 | 9.225 | 12.247 | 2.792 | held |  | 1, 1, 1 |
| Br 40 | 5.310 | 11.516 | 3.200 | 0.083 | −0.063 | 3, 3, 3 |
| Br 41 | 9.553 | 2.313 | 3.319 | 0.075 | −0.072 | 2, 2, 2 |
| Br 42 | 7.748 | 8.546 | 3.948 | 0.128 | −0.036 | 3, 3, 3 |
| Br 43 | −1.514 | 9.183 | 4.479 | 0.203 | +0.174 | 1, 1, 1 |
| Br 44 | 9.958 | 5.756 | 4.416 | 0.089 | −0.065 | 3, 3, 3 |
| Br 45 | 2.202 | 8.928 | 4.558 | 0.032 | −0.025 | 3, 3, 3 |
| Br 46 | 1.010 | 5.404 | 4.609 | 0.053 | −0.023 | 2, 2, 2 |
| Br 47 | 4.557 | 6.189 | 5.159 | 0.047 | −0.026 | 3, 3, 3 |
| Br 48 | 2.341 | 1.684 | 5.396 | 0.212 | +0.184 | 1, 1, 1 |
| Br 49 | 2.778 | 12.347 | 5.671 | 0.014 | −0.006 | 2, 2, 2 |
| Br 50 | 7.017 | 3.182 | 5.762 | 0.060 | −0.036 | 3, 2, 2 |
| Br 51 | 9.286 | 0.348 | 6.419 | 0.083 | −0.069 | 3, 2, 2 |
| Br 52 | −0.872 | 3.476 | 6.530 | 0.228 | −0.205 | 1, 1, 1 |
| Br 53 | 8.853 | 10.121 | 7.070 | 0.084 | +0.078 | 3, 2, 2 |
| Br 54 | 7.599 | 6.706 | 7.040 | 0.030 | −0.028 | 2, 2, 2 |
| Br 55 | −1.640 | 7.200 | 7.534 | 0.090 | +0.009 | 2, 1, 1 |
| Br 56 | 0.439 | 0.613 | 8.509 | 0.215 | +0.157 | 1, 1, 1 |
| Rb 57 | −0.931 | 7.034 | −5.315 | 1.048 | −0.891 | 9, 7, 8 |
| Rb 58 | 4.296 | 1.184 | −4.855 | 0.265 | −0.241 | 11, 9, 9 |
| Rb 59 | 2.611 | 5.510 | −1.315 | held |  | 10, 10, 10 |
| Rb 60 | 2.235 | 10.936 | 1.511 | held |  | 9, 9, 9 |
| Rb 61 | 7.009 | 5.127 | 2.620 | held |  | 11, 11, 11 |
| Rb 62 | 5.354 | 9.569 | 6.149 | 0.285 | −0.253 | 10, 8, 8 |
| Sb 63 | 7.777 | 8.452 | −7.215 | 0.204 | +0.063 | 3, 3, 3 |
| Sb 64 | 0.186 | 2.775 | −4.383 | 0.045 | −0.015 | 6, 6, 6 |
| Sb 65 | 2.038 | 9.659 | −3.196 | 0.018 | −0.012 | 6, 6, 6 |
| Sb 66 | 6.844 | 3.962 | −1.985 | held |  | 6, 6, 6 |
| Sb 67 | 7.080 | 9.862 | −1.725 | held |  | 3, 3, 3 |
| Sb 68 | −2.395 | 12.262 | 0.564 | held |  | 3, 3, 3 |
| Sb 69 | 2.817 | 6.730 | 3.336 | 0.022 | +0.017 | 6, 6, 6 |
| Sb 70 | 7.670 | 1.057 | 4.524 | 0.029 | +0.016 | 6, 6, 6 |
| Sb 71 | 9.492 | 7.987 | 5.805 | 0.081 | +0.074 | 6, 6, 6 |
| Sb 72 | −0.018 | 1.130 | 6.088 | 0.166 | +0.097 | 3, 3, 3 |

These are the cut slab's bonds that have an atom within 2 Å of the outermost ones, with the same pairs of atoms after relaxing.

| Bond | Count | Mean and range as cut (Å) | Relaxed (Å) |
| --- | --- | --- | --- |
| Br–Br | 2 | 2.351 (2.35) | 2.375 (2.36 to 2.39) |
| Rb–Br | 3 | 3.673 (3.56 to 3.73) | 3.664 (3.59 to 3.75) |
| Sb–Br | 8 | 2.554 (2.52 to 2.61) | 2.541 (2.50 to 2.60) |

The surface stress f is the face's pull on the crystal along it. VASP printed these stresses for the slab's lowest point and then for the crystal, where a negative one is tension. x and y are those of the coordinates above, in which the surface cell's edges are (12.795, 0.000) and (−3.007, 12.618) Å.

```
  Direction    XX          YY          ZZ          XY          YZ          ZX
  in kB      -0.03642    -0.21608    -0.14663     0.09692    -0.12577     0.09130

  Direction    XX          YY          ZZ          XY          YZ          ZX
  in kB      -0.36578    -0.43216    -0.54807     0.16836    -0.25539    -0.07341
```

With the slab's cell of 5263.8 Å³, and the 2491.8 Å³ that its atoms fill in the crystal, f = −0.01 (σ_slab V_slab − σ_crystal V_crystal)/2A in N/m. So f_xx = −0.01 × (−0.036 × 5263.8 − (−0.366) × 2491.8)/(2 × 161.45) = −0.02 N/m, and likewise f_yy = 0.00 and f_xy = 0.00. Its principal values are −0.02 and 0.00 N/m. A positive value means that the face would shrink, and each is the mean of the slab's two sides.

At point 1, one step from the lowest, the slab's stress was:

```
  Direction    XX          YY          ZZ          XY          YZ          ZX
  in kB      -0.26649    -0.35390    -0.71263     0.02024     0.00773     0.11805
```

That step changes a principal value by at most 0.03 N/m.

The error bar of this face's principal stresses, in N/m, is 0.032 for the last step and 0.005 for the mesh, as tested on (001), which combine as √(0.032² + 0.005²) = 0.032. It leaves out the thickness and the held atoms.

By Tersoff and Hamann's rule, an STM's current follows the density of the states between the Fermi level and the bias, at the tip. The tip is set to follow the density that those states have on average 2.5 Å above the outermost atom, or 8 times their largest near 5 Å if that is more. From VASP's partial densities the program returned:

| States | Window on the slab's zero (eV) | Levels in it | Density followed (e/Å³) | Lowest and highest tip (Å) | Corrugation (Å) |
| --- | --- | --- | --- | --- | --- |
| filled | −4.00 to −3.49 | 48 | 1.93e−05 | −1.84 and 3.44 | at least 5.28 |
| empty | −2.95 to −2.44 | 12 | 6.16e−07 | −1.85 and 2.17 | at least 4.02 |

The tip is kept between −2.0 and 5 Å. An image that rests on few levels depends on the k-mesh. A crystal with a gap would have to be doped, or be a thin film on a conductor, to be imaged.

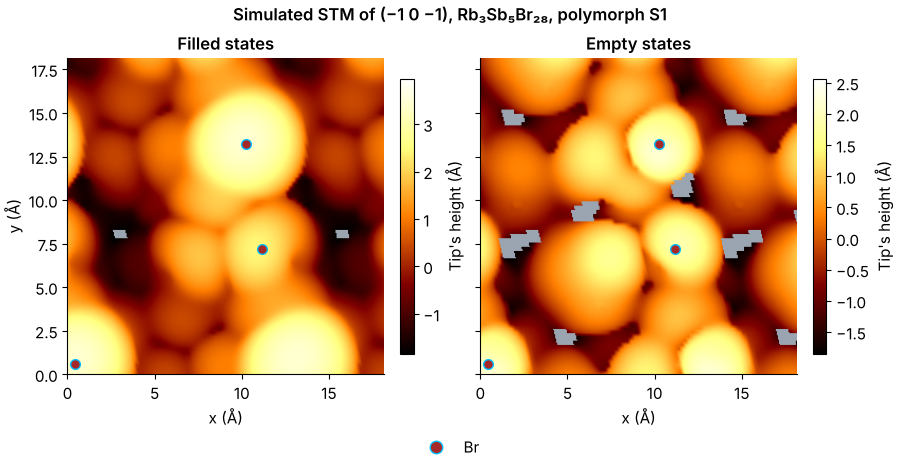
The (101) slab's upper side, which is (−1 0 −1), in a simulated constant-current STM, from its filled and empty states within 0.5 eV of the gap. Heights are from the outermost atom, and the atoms within 1.2 Å of that are marked up to x = 12 Å. In the grey areas the tip came within 1.5 Å of an atom, or within 0.15 Å of its lowest allowed height, before it reached that current, and gaps of under about 1 Å between such areas are grey too.

### What the slabs give

| Face | DFT (J/m²) | PET-MAD (J/m²) | Ratio | 2γ in DFT (meV/Å²) |
| --- | --- | --- | --- | --- |
| (001) | 0.120 | 0.116 | 1.04 | 14.9 |
| (110) | 0.146 | 0.144 | 1.01 | 18.2 |
| (101) | 0.147 | 0.149 | 0.98 | 18.3 |

The errors of (001) in J/m² are 0.000 for further relaxation, 0.001 for the thickness and 0.000 for the mesh, which combine as √(0.000² + 0.001² + 0.000²) = 0.001 (rounded up to 0.01). The errors of (110) in J/m² are 0.001 for further relaxation, 0.003 for the thickness and 0.000 for the mesh, which combine as √(0.001² + 0.003² + 0.000²) = 0.003 (rounded up to 0.01). The errors of (101) in J/m² are 0.001 for further relaxation, 0.001 for the thickness and 0.000 for the mesh, which combine as √(0.001² + 0.001² + 0.000²) = 0.001 (rounded up to 0.01). The mesh's was found on (001), and is taken for every face. The error bars cover further relaxation, the thickness and the mesh. They don't cover the functional's own error.

The least work that parts the crystal along (001) is that of making two faces, 2γ = 0.239 J/m². A real crack takes more.

### Result

Of the 3 faces calculated in r²SCAN+rVV10, the lowest is (001) at 0.12 ± 0.01 J/m², with Br outermost. Its cut breaks 3 Rb–Br bonds in each surface cell. Making two such faces takes 2γ = 0.24 J/m², or 15 meV/Å². Next come (110) at 0.15 ± 0.01 and (101) at 0.15 ± 0.01 J/m². PET-MAD gives 0.12, 0.14 and 0.15 for these. The error bars cover further relaxation, the thickness and the mesh. They don't cover the functional's own error. In PET-MAD the 12 faces run from 0.12 to 0.18 J/m².

By PET-MAD's energies the equilibrium crystal has the most area on (001) (22% of its area), (110) (15%) and (101) (14%), with a mean of 0.14 J/m².

### Limits

The faces are clean, in vacuum and at 0 K, and have the crystal's own composition. A rearrangement that one shake missed, a reconstruction in a larger cell, another termination or adsorbed molecules could lower them. The relaxation of (110) ended with forces of up to 0.17 eV/Å. Its next step was expected to gain 0.001 J/m², and later ones could gain more. (110) has one DFT point, at PET-MAD's geometry. The two sides of (001) differ, so its energy is their mean. The two sides of (110) differ, so its energy is their mean. The two sides of (101) differ, so its energy is their mean.

On (101) the slab's unlike sides leave an electric field in its middle, so γ in DFT may change with the thickness by more than PET-MAD's test and the ± show.

Further known sources of error: the cell's limited size.

## Native point defects in polymorph S1 of Rb₃Sb₅Br₂₈

### The set-up

The host is state S1. Its space group is P1, with 36 atoms in its smallest cell.

Each defect is put in a supercell of 72 atoms, whose edges are 12.97, 13.38 and 17.70 Å and whose angles are 110.1°, 89.0° and 62.1°. A defect lies 12.97 Å from its nearest image. The supercell's vectors are the rows (1, −1, 0), (1, 0, −1) and (1, 0, 1) in the small cell's. The cell is held at the perfect crystal's size and shape, as suits a dilute defect, and all the atoms move, with no symmetry imposed.

The energies are from VASP in r²SCAN+rVV10, with plane waves to 330 eV and lighter PAW datasets than the crystal's own relaxation had, as is usual for supercells. The supercell has one k-point, (0.188, −0.188, 0.167), chosen so that the waves of the shortest lattice vectors are small there, which is meant to average a defect level's dispersion. A second point, (0.230, −0.105, −0.333), is used to measure the error of that choice. VASP's output for the small cell, with these settings, ended as follows.

```
       N       E                     dE             d eps       ncg     rms          rms(c)
DAV:   1    -0.560679802571E+03   -0.56068E+03   -0.42485E+00  2550   0.570E+00    0.227E+00
DAV:   2    -0.560611461970E+03    0.68341E-01   -0.21254E-01  2800   0.116E+00    0.141E+00
DAV:   3    -0.560609354605E+03    0.21074E-02   -0.66356E-02  2760   0.517E-01    0.570E-01
DAV:   4    -0.560610236230E+03   -0.88162E-03   -0.85849E-03  2880   0.215E-01    0.345E-01
DAV:   5    -0.560610490036E+03   -0.25381E-03   -0.10910E-03  2850   0.899E-02    0.985E-02
DAV:   6    -0.560610373389E+03    0.11665E-03   -0.42024E-04  2720   0.472E-02    0.511E-02
DAV:   7    -0.560610372069E+03    0.13204E-05   -0.76327E-05  2280   0.225E-02
   1 F= -.56061037E+03 E0= -.56061037E+03  d E =-.311170E-32

  free  energy   TOTEN  =      -560.61037207 eV
  energy  without entropy=     -560.61037207  energy(sigma->0) =     -560.61037207
```

The perfect supercell's runs took 7 min of wall time on 16 CPU cores. VASP's last iterations for it, and its energy in eV, were these.

```
       N       E                     dE             d eps       ncg     rms          rms(c)
...
DAV:   2    -0.112120058228E+04    0.20146E+00   -0.92209E-01   544   0.169E+00    0.193E+00
DAV:   3    -0.112119645832E+04    0.41240E-02   -0.24867E-01   552   0.679E-01    0.105E+00
DAV:   4    -0.112120068270E+04   -0.42244E-02   -0.22744E-02   648   0.264E-01    0.597E-01
DAV:   5    -0.112120080995E+04   -0.12724E-03   -0.27736E-03   584   0.102E-01    0.250E-01
DAV:   6    -0.112120052100E+04    0.28894E-03   -0.21536E-03   480   0.672E-02    0.105E-01
DAV:   7    -0.112120053180E+04   -0.10803E-04   -0.22619E-04   296   0.300E-02
   1 F= -.11212005E+04 E0= -.11212005E+04  d E =-.352412E-16

  free  energy   TOTEN  =     -1121.20053180 eV
  energy  without entropy=    -1121.20053180  energy(sigma->0) =    -1121.20053180
```

With the second sampling of k, which measures the error of the first, it gave this.

```
   1 F= -.11212236E+04 E0= -.11212236E+04  d E =-.446251E-27
```

Its levels round the gap, in eV, were these.

```
 k-point     1 :       0.1880   -0.1880    0.1670
  band No.  band energies     occupation
    237      -0.6716      2.00000
    238      -0.6312      2.00000
    239      -0.5870      2.00000
    240      -0.5081      2.00000
    241      -0.4957      2.00000
    242      -0.4162      2.00000
    243       0.5160      0.00000
    244       0.7157      0.00000
    245       0.8076      0.00000
    246       0.8602      0.00000
    247       0.9590      0.00000
    248       1.0221      0.00000
```

It printed this electrostatic potential at each atom, as an electron's energy in eV. Its atoms are Br 1 to 56, Rb 57 to 62 and Sb 63 to 72.

```
       1 -69.9234       2 -69.3588       3 -69.4963       4 -69.5600       5 -69.5758
       6 -69.7390       7 -69.5385       8 -69.6499       9 -69.7352      10 -69.5017
      11 -69.3112      12 -69.7002      13 -69.6256      14 -69.4821      15 -69.4467
      16 -69.6805      17 -69.4867      18 -69.4063      19 -69.8041      20 -70.1561
      21 -69.6250      22 -69.4299      23 -69.5443      24 -69.5605      25 -69.6779
      26 -70.2947      27 -69.6629      28 -70.2029      29 -69.9234      30 -69.3588
      31 -69.4963      32 -69.5598      33 -69.5757      34 -69.7389      35 -69.5385
      36 -69.6501      37 -69.7353      38 -69.5017      39 -69.3114      40 -69.7001
      41 -69.6257      42 -69.4824      43 -69.4463      44 -69.6805      45 -69.4872
      46 -69.4060      47 -69.8041      48 -70.1562      49 -69.6250      50 -69.4299
      51 -69.5443      52 -69.5605      53 -69.6778      54 -70.2946      55 -69.6631
      56 -70.2029      57 -16.1259      58 -16.3807      59 -16.2375      60 -16.1258
      61 -16.3807      62 -16.2374      63 -99.1927      64 -98.1191      65 -98.9958
      66 -99.1278      67 -98.1089      68 -99.1927      69 -98.1191      70 -98.9958
      71 -99.1278      72 -98.1089
```

With these settings the largest force in the small cell was 0.049 eV/Å, so its atoms were relaxed again, which left 0.036 eV/Å on a 3×2×2 mesh. All the work on the small cell took 8 min of wall time on 60 CPU cores. The perfect supercell's energy is −1121.2005 eV, or −15.5722 eV per atom, against −560.6104/36 = −15.5725 from the small cell on that mesh. Defects are compared with the perfect supercell, and the second sampling shows how much of that difference cancels.

A defect's formation energy is

E_f = E_defect − E_perfect + E_corr − Σ n_i μ_i + q (E_v + E_F),

where n_i atoms of element i are added from a reservoir at the chemical potential μ_i, q is the defect's charge, E_v is the top of the valence band, E_F is the Fermi level above it, and E_corr removes what the charge owes to the cell's finite size. The sections that follow find each term.

### The band edges and the screening

These are the small cell's levels, in eV, at the k-points that hold the valence band's top and the conduction band's bottom.

```
 k-point     8 :       0.3333    0.5000    0.5000
  band No.  band energies     occupation
    118      -0.7157      2.00000
    119      -0.6947      2.00000
    120      -0.5022      2.00000
    121      -0.4453      2.00000
    122       0.6828      0.00000
    123       0.8338      0.00000
    124       0.9669      0.00000

 k-point     2 :       0.0000    0.0000    0.0000
  band No.  band energies     occupation
    119      -0.6325      2.00000
    120      -0.5732      2.00000
    121      -0.5099      2.00000
    122       0.4757      0.00000
    123       0.8822      0.00000
    124       1.0313      0.00000
    125       2.1333      0.00000
```

In the small cell the valence band's top is at −0.445 eV and the conduction band's bottom at 0.476 eV, from the cell's mean electrostatic potential. That is a gap of 0.92 eV, against 0.93 eV with the fuller PAW datasets and cutoff of the crystal's own relaxation.

A semilocal gap is too narrow, and it's mostly the edges that are wrong, while a localised level stays nearly put against the mean potential. So the edges were also calculated in HSE06, at the same geometry, and both functionals were given the same 2×1×1 mesh. Together the two took 4 min of wall time on 60 CPU cores.

r²SCAN+rVV10 gave these levels at the two edges.

```
 k-point     2 :       0.5000    0.0000    0.0000
  band No.  band energies     occupation
    118      -0.7691      2.00000
    119      -0.6608      2.00000
    120      -0.5372      2.00000
    121      -0.4285      2.00000
    122       0.7580      0.00000
    123       0.7951      0.00000
    124       0.9776      0.00000

 k-point     1 :       0.0000    0.0000    0.0000
  band No.  band energies     occupation
    119      -0.6441      2.00000
    120      -0.5780      2.00000
    121      -0.5185      2.00000
    122       0.4785      0.00000
    123       0.8870      0.00000
    124       1.0367      0.00000
    125       2.1247      0.00000
```

HSE06 gave these levels at the two edges.

```
 k-point     2 :       0.5000    0.0000    0.0000
  band No.  band energies     occupation
    118      -1.1673      2.00000
    119      -1.0856      2.00000
    120      -1.0028      2.00000
    121      -0.8812      2.00000
    122       0.9796      0.00000
    123       1.0025      0.00000
    124       1.2270      0.00000

 k-point     1 :       0.0000    0.0000    0.0000
  band No.  band energies     occupation
    119      -1.0958      2.00000
    120      -1.0036      2.00000
    121      -0.9754      2.00000
    122       0.6662      0.00000
    123       1.1234      0.00000
    124       1.2950      0.00000
    125       2.6264      0.00000
```

| Edge on that mesh | r²SCAN+rVV10 (eV) | HSE06 (eV) | Shift (eV) |
|---|---|---|---|
| Valence top | −0.428 | −0.881 | −0.453 |
| Conduction bottom | 0.478 | 0.666 | +0.188 |

With those shifts E_v = −0.445 + (−0.453) = −0.898 eV, and the gap is 0.476 + (0.188) − (−0.898) = 1.56 eV. All Fermi levels and transition levels below are measured from this E_v. The defects' own energies stay those of r²SCAN+rVV10. Spin–orbit coupling is left out.

A charged defect is screened by both the electrons and the relaxed ions, so its correction needs the static permittivity.

The tensor is the one that DFT gave for this polymorph's dielectric response, and its principal values are 5.9, 7.5 and 8.0.

| Static permittivity | x | y | z |
|---|---|---|---|
| x | 7.89 | −0.34 | −0.20 |
| y | −0.34 | 6.65 | −0.74 |
| z | −0.20 | −0.74 | 6.83 |

### The chemical potentials

The potentials must add up to the crystal's energy, and mustn't be so high that another phase would grow instead. From the competing phases that the structure search had relaxed in its learned potential, those that bound this region were picked, with the pure elements, and calculated with the supercells' settings. Each takes the form that that potential puts lowest at 0 K, or a nearly equal one, so molecular elements are solids or lone molecules with no thermal energy. A phase whose cell had already been relaxed in DFT, for the crystal's stability, keeps that cell, and only its atoms move.

VASP's last line for each phase is this, with the cell that it's for.

```
Br36Rb12Sb8     1 F= -.91044306E+03 E0= -.91044306E+03  d E =-.122019E-15
Rb8Sb4Br24      1 F= -.57033681E+03 E0= -.57030820E+03  d E =-.572250E-01
Br12Sb4         1 F= -.26966234E+03 E0= -.26966234E+03  d E =-.577776E-16
Sb2             1 F= -.51084000E+02 E0= -.51083653E+02  d E =-.693604E-03
Rb4Br12         1 F= -.22822991E+03 E0= -.22822991E+03  d E =-.440539E-20
Br12Rb2Sb2      1 F= -.24960398E+03 E0= -.24960398E+03  d E =-.114916E-22
Rb1             1 F= -.13636544E+02 E0= -.13634711E+02  d E =-.366629E-02
Br4             1 F= -.52246917E+02 E0= -.52246917E+02  d E =-.217037E-35
```

A phase's energy is its E0 over its atoms, and its formation energy is that less the pure elements' in the same proportions. For the crystal that is −15.5725 − (0.0833 × (−13.6347) + 0.1389 × (−25.5418) + 0.7778 × (−13.0617)) = −0.730 eV per atom.

| Phase | Space group | Energy (eV/atom) | Formation energy (eV/atom) | In the learned potential | Source |
|---|---|---|---|---|---|
| Rb₃Sb₂Br₉ | P2_1/c | −16.2579 | −1.291 | −1.268 | DFT |
| Rb₂SbBr₆ | I4_1/a | −15.8419 | −1.266 | −1.229 | DFT |
| SbBr₃ | P2_1/c | −16.8539 | −0.672 | −0.655 | DFT |
| Sb | R-3m | −25.5418 | 0.000 | 0.000 | DFT |
| RbBr₃ | Pnma | −14.2644 | −1.059 | −1.035 | DFT |
| RbSbBr₆ | C2/c | −15.6002 | −0.907 | −0.885 | DFT |
| Rb | I4/mmm | −13.6347 | 0.000 | 0.000 | DFT |
| Br | Cmce | −13.0617 | 0.000 | 0.000 | DFT |
| Rb₃Sb₅Br₂₈ | P1 | −15.5725 | −0.730 |  | DFT |

With these settings the crystal lies 24 meV per atom above a mixture of SbBr₃, RbSbBr₆ and Br, so no chemical potentials make it stable. A choice has to be made, and the one made here is to raise every other phase by those 24 meV per atom. The crystal then just touches that mixture, and the potentials can move only as far as the mixture's own can. This describes a metastable crystal that is kept from splitting, and a potential can exceed its pure element's by that much.

Writing Δμ for a potential less the pure element's, the crystal requires 0.0833 Δμ(Rb) + 0.1389 Δμ(Sb) + 0.7778 Δμ(Br) = −0.730 eV. The region's corners are these, in eV.

| Δμ(Rb) | Δμ(Sb) | Δμ(Br) | Phases that it touches |
|---|---|---|---|
| −4.54 | −2.66 | 0.02 | SbBr₃, RbSbBr₆, Br |

So the neighbouring phases leave the potentials no room, and there is only one condition, fixed by those rival phases.

### Choosing each defect's site

The small cell has 36 distinct sites, and the widest corners of the atoms' Voronoi cells give 8 distinct voids. Its vectors are (9.081, 0.013, −0.024), (4.369, 12.098, 0.035) and (3.721, 4.578, 11.354) Å.

| Site | Fractional coordinates | In the small cell | Nearest atom (Å) |
|---|---|---|---|
| Rb1 | 0.491 0.098 0.199 | 1 |  |
| Rb2 | 0.853 0.592 0.974 | 1 |  |
| Rb3 | 0.173 0.906 0.005 | 1 |  |
| Sb1 | 0.681 0.999 0.877 | 1 |  |
| Sb2 | 0.875 0.448 0.671 | 1 |  |
| Sb3 | 0.991 0.001 0.331 | 1 |  |
| Sb4 | 0.334 0.500 0.105 | 1 |  |
| Sb5 | 0.482 0.544 0.450 | 1 |  |
| Br1 | 0.695 0.155 0.663 | 1 |  |
| Br2 | 0.732 0.636 0.714 | 1 |  |
| Br3 | 0.010 0.155 0.114 | 1 |  |
| Br4 | 0.618 0.383 0.044 | 1 |  |
| Br5 | 0.338 0.351 0.319 | 1 |  |
| Br6 | 0.702 0.129 0.370 | 1 |  |
| Br7 | 0.046 0.368 0.830 | 1 |  |
| Br8 | 0.563 0.873 0.826 | 1 |  |
| Br9 | 0.675 0.843 0.092 | 1 |  |
| Br10 | 0.731 0.391 0.409 | 1 |  |
| Br11 | 0.957 0.850 0.540 | 1 |  |
| Br12 | 0.458 0.633 0.147 | 1 |  |
| Br13 | 0.333 0.652 0.892 | 1 |  |
| Br14 | 0.879 0.887 0.261 | 1 |  |
| Br15 | 0.454 0.471 0.672 | 1 |  |
| Br16 | 0.400 0.115 0.941 | 1 |  |
| Br17 | 0.642 0.690 0.405 | 1 |  |
| Br18 | 0.071 0.541 0.499 | 1 |  |
| Br19 | 0.325 0.842 0.608 | 1 |  |
| Br20 | 0.509 0.960 0.504 | 1 |  |
| Br21 | 0.213 0.371 0.062 | 1 |  |
| Br22 | 0.097 0.128 0.386 | 1 |  |
| Br23 | 0.053 0.620 0.165 | 1 |  |
| Br24 | 0.276 0.880 0.279 | 1 |  |
| Br25 | 0.965 0.879 0.823 | 1 |  |
| Br26 | 0.367 0.197 0.632 | 1 |  |
| Br27 | 0.800 0.122 0.932 | 1 |  |
| Br28 | 0.111 0.196 0.628 | 1 |  |
| void 1 | 0.121 0.631 0.747 | 1 | 3.18 |
| void 2 | 0.116 0.604 0.681 | 1 | 2.96 |
| void 3 | 0.884 0.365 0.181 | 1 | 2.95 |
| void 4 | 0.517 0.310 0.902 | 1 | 2.85 |
| void 5 | 0.156 0.545 0.838 | 1 | 2.82 |
| void 6 | 0.261 0.962 0.761 | 1 | 2.81 |
| void 7 | 0.037 0.381 0.277 | 1 | 2.79 |
| void 8 | 0.746 0.597 0.208 | 1 | 2.78 |

Every vacancy, interstitial and antisite was first relaxed, shaken and neutral, in the potential PET-MAD, with the far atoms held, and the lowest site of each kind went on to DFT. Cations and anions were put on one another's sites only where their electronegativities are close. Such a potential knows no charge states, so a charged defect may prefer another site. The table gives the energy that it returned for each, in eV, with a star where the relaxation hadn't ended. The perfect supercell's was −204.389.

| Defect | Sites | Chosen |
|---|---|---|
| Rb vacancy | Rb1 −198.679; Rb2 −198.744; Rb3 −198.706 | Rb2 |
| Rb interstitial | void 1 −208.909; void 2 −208.895; void 3 −208.764; void 4 −208.717; void 5 −208.887; void 6 −208.249; void 7 −208.908; void 8 −208.884* | void 1 |
| Rb-on-Sb antisite | Sb1 −198.410*; Sb2 −201.352*; Sb3 −199.922*; Sb4 −198.215*; Sb5 −201.516* | Sb5 |
| Sb vacancy | Sb1 −195.076*; Sb2 −196.469*; Sb3 −195.057*; Sb4 −194.560; Sb5 −196.437 | Sb2 |
| Sb interstitial | void 1 −208.891; void 2 −208.624; void 3 −209.750; void 4 −209.091; void 5 −208.859*; void 6 −208.810*; void 7 −209.982; void 8 −208.088* | void 7 |
| Sb-on-Rb antisite | Rb1 −204.332; Rb2 −204.084*; Rb3 −204.622 | Rb3 |
| Br vacancy | Br1 −201.793*; Br2 −201.751; Br3 −201.951; Br4 −201.682; Br5 −201.802; Br6 −201.782; Br7 −201.697*; Br8 −201.648; Br9 −201.771; Br10 −201.599; Br11 −201.922; Br12 −201.604; Br13 −201.854; Br14 −201.859; Br15 −201.609; Br16 −201.671; Br17 −201.484; Br18 −201.565*; Br19 −201.636; Br20 −201.756; Br21 −201.643; Br22 −201.755; Br23 −201.725; Br24 −201.670; Br25 −201.650; Br26 −201.962; Br27 −201.641; Br28 −201.773* | Br26 |
| Br interstitial | void 1 −205.328; void 2 −205.540; void 3 −205.160; void 4 −205.234; void 5 −204.922; void 6 −204.632; void 7 −205.230; void 8 −204.866* | void 2 |

Together these 68 relaxations took 2 min of wall time on 60 CPU cores.

### How a charged supercell is read

A charged supercell has a neutralising background, and its charge meets its own images. The correction is that of Kumagai and Oba: the energy of a point charge's lattice in the permittivity above is taken away, and so is q times the constant by which the potential at the far atoms differs from that point charge's. The scatter about that constant, to which strain, shifted layers and any carrier held far from the defect also add, goes into the error bar. One thing is added to their method. A host atom whose potential misses the far atoms' median by over 1.5 V, and five times their median miss, has usually changed its charge or its bonds. So it and its nearest neighbours aren't counted among the far atoms.

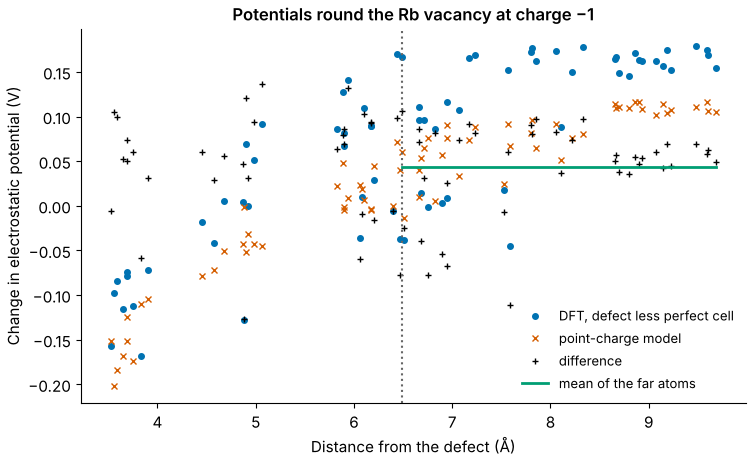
The change in potential at each atom round the Rb vacancy at charge −1, against that of a screened point charge. Beyond the dotted line, at 6.49 Å, the difference averages 0.043 V and scatters by 0.051 V.

Each defect's orbitals are measured from the perfect supercell's highest filled level, −0.416 eV, after aligning the two cells' mean potentials. Those well inside its gap, which ends at 0.93 eV on this scale, are listed, with the last filled and first empty ones. That highest level isn't E_v, since the supercell's one k-point misses the true band edges. In the same functional those lie at −0.03 and 0.89 eV on this scale. Atoms are numbered as in each supercell.

An orbital spans 1/Σw² atoms, where w are its shares in the atoms' spheres. The perfect supercell's highest filled and lowest empty orbitals span 7.4 and 35. A carrier counts as gone to a band if its orbital spans over 40% as many atoms as that band's, and lies no more than 0.35 eV into the gap from it. If the orbital closely resembles the band's own, twice that depth is allowed. An orbital that spans at most 12 atoms, and is centred within 3.2 Å of the defect, always counts as the defect's own. So does one that is mostly on a single ion, or whose band's edge is itself a level of single ions.

### The defects, one by one

Each energy's error bar adds these in quadrature, in this order: its change with the second sampling of k, the charge times the scatter of the far atoms' potentials, and the energy that the optimiser still expected to gain, or that of the last three steps where a large force was left. The sum goes up to the next 0.01 eV, unless it's within 0.003 eV of the one below, and is never under 0.01 eV. In VASP's lines F is the free energy and E0 the energy without smearing, which is the one used, and the count of steps starts again whenever the program did. Each defect's first charges were guessed from its ions' nominal charges or valence electrons, and go up to three steps towards neutral or just past it. The cheaper defects at least got a further charge where the last had a half-filled level or lost a carrier to a band, and some a second start where two charges had relaxed to different structures. A transition level's error bar is found in the same way, from the difference of its two states' changes with k and from their other parts, over the change of charge.

The nominal charges, +1 for Rb, +5 for Sb and −1 for Br, balance the formula and choose the charges and dopants that are tried. They needn't be the ions' real ones.

#### The Rb vacancy, on site Rb2

##### Charge 0

VASP printed this energy after each step of the relaxation, in eV, and then these last iterations.

```
   1 F= -.11017863E+04 E0= -.11017808E+04  d E =-.109588E-01  mag=     1.0021
   1 F= -.11022122E+04 E0= -.11022073E+04  d E =-.110221E+04  mag=     1.0006
   2 F= -.11022968E+04 E0= -.11022916E+04  d E =-.110230E+04  mag=     0.9975
   3 F= -.11023136E+04 E0= -.11023089E+04  d E =-.110231E+04  mag=     0.9988
   4 F= -.11023383E+04 E0= -.11023336E+04  d E =-.110234E+04  mag=     1.0009
   5 F= -.11023440E+04 E0= -.11023394E+04  d E =-.110234E+04  mag=     1.0018
   6 F= -.11023509E+04 E0= -.11023464E+04  d E =-.110235E+04  mag=     1.0033
   7 F= -.11023546E+04 E0= -.11023503E+04  d E =-.110235E+04  mag=     1.0013
   1 F= -.11023560E+04 E0= -.11023519E+04  d E =-.833572E-02  mag=     1.0000

       N       E                     dE             d eps       ncg     rms          rms(c)
...
DAV:   5    -0.110235346002E+04    0.12021E-01   -0.92201E-02  1080   0.479E-01    0.756E-01
DAV:   6    -0.110235728223E+04   -0.38222E-02   -0.13821E-02  1064   0.221E-01    0.531E-01
DAV:   7    -0.110235668499E+04    0.59724E-03   -0.14267E-02  1176   0.162E-01    0.372E-01
DAV:   8    -0.110235566890E+04    0.10161E-02   -0.89392E-03  1056   0.130E-01    0.119E-01
DAV:   9    -0.110235602286E+04   -0.35397E-03   -0.13149E-03  1008   0.730E-02    0.905E-02
DAV:  10    -0.110235603168E+04   -0.88175E-05   -0.26305E-04   544   0.319E-02
   1 F= -.11023560E+04 E0= -.11023519E+04  d E =-.833572E-02  mag=     1.0000

  free  energy   TOTEN  =     -1102.35603168 eV
  energy  without entropy=    -1102.34769596  energy(sigma->0) =    -1102.35186382
```

It started from PET-MAD's structure, with the bonds round one or two ions bent to hold the extra charge, slightly shaken. In 9 steps F fell by 0.57 eV, E0 ended at −1102.3519 eV, and the largest force ended at 0.032 eV/Å. The cell's moment is 1.00 μB. The relaxation and the second sampling of k took 42 min of wall time on 16 CPU cores.

Its atoms are Br 1 to 56, Rb 57 to 61 and Sb 62 to 71. These are the relaxed atoms nearest to the defect, and any others that moved far or hold much spin, with the moments that VASP found in their spheres.

| Atom | From the defect (Å) | Offset x, y, z (Å) | Moved (Å) | Moment (μB) |
|---|---|---|---|---|
| Br21 | 3.56 | 2.60 −2.21 0.99 | 0.06 | 0.01 |
| Br2 | 3.56 | −1.83 −0.64 −2.99 | 0.06 | 0.07 |
| Br40 | 3.57 | −2.74 1.23 1.92 | 0.06 | 0.00 |
| Br25 | 3.64 | 1.64 2.78 −1.67 | 0.07 | 0.00 |
| Br32 | 3.69 | −2.84 −2.23 0.75 | 0.07 | 0.00 |
| Br23 | 3.69 | 2.68 1.25 2.22 | 0.05 | 0.01 |
| Br8 | 3.75 | −2.02 2.72 −1.60 | 0.10 | 0.01 |
| Br35 | 3.78 | 0.29 −3.38 −1.67 | 0.06 | 0.01 |
| Br37 | 3.91 | −0.12 3.65 1.41 | 0.09 | 0.00 |
| Br41 | 4.43 | 4.31 0.43 −0.92 | 0.06 | 0.01 |
| Sb62 | 4.56 | −0.21 4.43 −1.04 | 0.09 | 0.00 |
| Sb65 | 4.68 | 4.41 −0.48 1.49 | 0.05 | 0.00 |
| Sb63 | 4.85 | −1.46 −3.08 −3.45 | 0.11 | 0.03 |
| Sb70 | 4.86 | −4.60 −0.52 1.48 | 0.04 | 0.00 |

VASP's levels round the last filled one were these, in eV.

```
 spin component 1
 k-point     1 :       0.1880   -0.1880    0.1670
  band No.  band energies     occupation
    234      -0.8379      1.00000
    235      -0.8019      1.00000
    236      -0.7782      1.00000
    237      -0.7487      1.00000
    238      -0.7365      1.00000
    239      -0.6957      0.99999
    240       0.4828      0.00000
    241       0.6982      0.00000
    242       0.7658      0.00000
    243       0.8294      0.00000
    244       0.8684      0.00000
    245       0.9494      0.00000
 spin component 2
 k-point     1 :       0.1880   -0.1880    0.1670
  band No.  band energies     occupation
    233      -0.8282      1.00000
    234      -0.8014      1.00000
    235      -0.7744      1.00000
    236      -0.7311      1.00000
    237      -0.6812      0.99952
    238      -0.6455      0.78313
    239      -0.6234      0.21735
    240       0.4883      0.00000
    241       0.7015      0.00000
    242       0.7748      0.00000
    243       0.8345      0.00000
    244       0.8742      0.00000
```

The mean potential at the atoms differs from the perfect cell's so that +0.096 eV is added to each, and the perfect cell's highest filled level, −0.416 eV, is taken away. The shares are from VASP's projections on the atoms.

| Spin | Band | Level (eV) | Filling | Atoms spanned | Largest shares |
|---|---|---|---|---|---|
| up | 239 | −0.18 | 1.00 | 9.3 | Br26 23%, Br28 19%, Br48 6% |
| up | 240 | 0.99 | 0.00 | 30.2 | Sb67 11%, Br1 5%, Sb70 4% |
| down | 238 | −0.13 | 0.78 | 16.4 | Br19 12%, Br47 10%, Br20 9% |
| down | 239 | −0.11 | 0.22 | 16 | Br11 13%, Br2 10%, Br47 10% |

The orbital that holds the hole, or part of it, spans 16.4 atoms and lies near the valence band's edge, so the hole has gone to the band. From this start the defect doesn't localise that carrier, so this isn't counted as a charge state of its own. The carrier is taken as free, which leaves out any weaker binding.

##### Charge −1

VASP printed this energy after each step of the relaxation, in eV, and then these last iterations.

```
   1 F= -.11028585E+04 E0= -.11028585E+04  d E =-.194563E-11
   1 F= -.11028638E+04 E0= -.11028638E+04  d E =-.110286E+04
   2 F= -.11029237E+04 E0= -.11029237E+04  d E =-.110292E+04
   3 F= -.11029282E+04 E0= -.11029282E+04  d E =-.110293E+04
   4 F= -.11029347E+04 E0= -.11029347E+04  d E =-.110293E+04
   5 F= -.11029358E+04 E0= -.11029358E+04  d E =-.110294E+04
   6 F= -.11029374E+04 E0= -.11029374E+04  d E =-.110294E+04
   7 F= -.11029385E+04 E0= -.11029385E+04  d E =-.110294E+04
   8 F= -.11029395E+04 E0= -.11029395E+04  d E =-.110294E+04
   1 F= -.11029396E+04 E0= -.11029396E+04  d E =-.370484E-23

       N       E                     dE             d eps       ncg     rms          rms(c)
...
DAV:   3    -0.110294065178E+04    0.35918E-01   -0.11998E-01   544   0.641E-01    0.336E-01
DAV:   4    -0.110294017686E+04    0.47492E-03   -0.44429E-02   528   0.365E-01    0.295E-01
DAV:   5    -0.110294006759E+04    0.10927E-03   -0.41193E-03   576   0.115E-01    0.195E-01
DAV:   6    -0.110293981478E+04    0.25280E-03   -0.42596E-04   312   0.401E-02    0.103E-01
DAV:   7    -0.110293965679E+04    0.15799E-03   -0.87560E-04   480   0.599E-02    0.513E-02
DAV:   8    -0.110293963264E+04    0.24153E-04   -0.16362E-04   272   0.322E-02
   1 F= -.11029396E+04 E0= -.11029396E+04  d E =-.370484E-23

  free  energy   TOTEN  =     -1102.93963264 eV
  energy  without entropy=    -1102.93963264  energy(sigma->0) =    -1102.93963264
```

At this charge every ion could keep its nominal one. It started from the perfect crystal's positions, slightly shaken. In 10 steps F fell by 0.08 eV, E0 ended at −1102.9396 eV, and the largest force ended at 0.014 eV/Å. Its electrons are even in number, and this run had no unpaired spins. The relaxation and the second sampling of k took 24 min of wall time on 16 CPU cores.

Its atoms are Br 1 to 56, Rb 57 to 61 and Sb 62 to 71. These are the relaxed atoms nearest to the defect, and any others that moved far.

| Atom | From the defect (Å) | Offset x, y, z (Å) | Moved (Å) |
|---|---|---|---|
| Br2 | 3.53 | −1.86 −0.67 −2.92 | 0.06 |
| Br21 | 3.56 | 2.61 −2.21 0.98 | 0.05 |
| Br40 | 3.59 | −2.75 1.25 1.94 | 0.04 |
| Br25 | 3.65 | 1.69 2.78 −1.66 | 0.06 |
| Br32 | 3.69 | −2.84 −2.23 0.76 | 0.05 |
| Br23 | 3.69 | 2.68 1.25 2.21 | 0.06 |
| Br8 | 3.75 | −1.97 2.74 −1.64 | 0.04 |
| Br35 | 3.83 | 0.22 −3.45 −1.66 | 0.09 |
| Br37 | 3.90 | −0.11 3.64 1.39 | 0.08 |
| Br41 | 4.45 | 4.33 0.42 −0.93 | 0.06 |
| Sb62 | 4.57 | −0.15 4.44 −1.06 | 0.05 |
| Sb65 | 4.67 | 4.41 −0.48 1.48 | 0.04 |
| Sb70 | 4.87 | −4.61 −0.51 1.49 | 0.03 |
| Sb63 | 4.88 | −1.54 −3.10 −3.44 | 0.04 |

VASP's levels round the last filled one were these, in eV.

```
 k-point     1 :       0.1880   -0.1880    0.1670
  band No.  band energies     occupation
    234      -0.7339      2.00000
    235      -0.7153      2.00000
    236      -0.6656      2.00000
    237      -0.6301      2.00000
    238      -0.5553      2.00000
    239      -0.5196      2.00000
    240       0.4555      0.00000
    241       0.6704      0.00000
    242       0.7896      0.00000
    243       0.8435      0.00000
    244       0.8795      0.00000
    245       0.9548      0.00000
```

The mean potential at the atoms differs from the perfect cell's so that +0.067 eV is added to each, and the perfect cell's highest filled level, −0.416 eV, is taken away. The shares are from VASP's projections on the atoms.

| Band | Level (eV) | Filling | Atoms spanned | Largest shares |
|---|---|---|---|---|
| 239 | −0.04 | 1.00 | 7.6 | Br19 22%, Br47 17%, Br20 15% |
| 240 | 0.94 | 0.00 | 20.6 | Sb67 14%, Br1 6%, Br36 6% |

VASP's potentials at the atoms were these, in eV.

```
       1 -70.0943       2 -69.2014       3 -69.5656       4 -69.5745       5 -69.6047
       6 -69.8915       7 -69.7079       8 -69.5373       9 -69.8899      10 -69.6586
      11 -69.4030      12 -69.6994      13 -69.6249      14 -69.5710      15 -69.5634
      16 -69.8472      17 -69.6387      18 -69.5757      19 -69.9001      20 -70.2674
      21 -69.5277      22 -69.5198      23 -69.4699      24 -69.7250      25 -69.5624
      26 -70.4690      27 -69.8292      28 -70.3648      29 -69.9177      30 -69.5309
      31 -69.6417      32 -69.4816      33 -69.5856      34 -69.8286      35 -69.3703
      36 -69.8270      37 -69.6631      38 -69.5531      39 -69.4856      40 -69.6156
      41 -69.6072      42 -69.6528      43 -69.5138      44 -69.6420      45 -69.5728
      46 -69.3699      47 -69.9448      48 -70.3067      49 -69.6343      50 -69.6094
      51 -69.5472      52 -69.6570      53 -69.8516      54 -70.3119      55 -69.6256
      56 -70.1584      57 -16.2329      58 -16.3650      59 -16.2917      60 -16.5427
      61 -16.3474      62 -99.1508      63 -97.9909      64 -99.1591      65 -99.1327
      66 -98.2578      67 -99.3551      68 -98.2974      69 -99.0822      70 -99.1318
      71 -98.1911
```

The point-charge model gives +0.210 eV for the images. Beyond 6.49 Å the 39 far atoms' potentials differ from the model's by +0.043 V, with a scatter of 0.051 V. So E_corr = 0.210 − (−1)(0.043) = +0.253 eV.

E_defect − E_perfect = −1102.9396 − (−1121.2005) = 18.261 eV.

With the second sampling of k the same atoms gave this.

```
   1 F= -.11029616E+04 E0= -.11029616E+04  d E =-.133798E-16
```

There the difference is −1102.9616 − (−1121.2236) = 18.262 eV. The error bar is √(0.001² + 0.051² + 0.001²), which is rounded to 0.05 eV.

Against the pure elements, with E_F = 0, E_f = 18.261 + (0.253) + (−13.635) + (−1)(−0.898) = 5.78 ± 0.05 eV. It becomes 5.78 + (−4.54) = 1.24 eV when fixed by the rival phases.

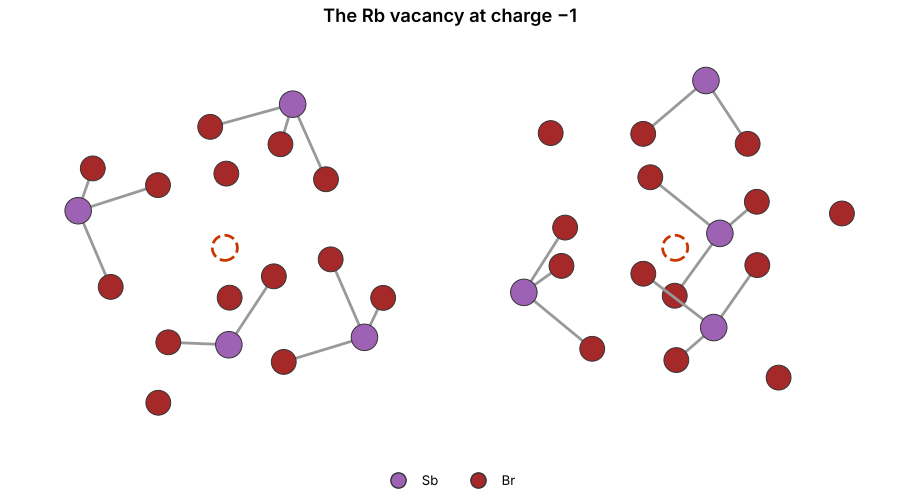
The relaxed atoms within 5.1 Å of the Rb vacancy at charge −1, in two views. The dashed ring is the site that was emptied. No atom here has moved over 0.1 Å.

##### Its transition levels

Only charge −1 counts as a state of its own, so no level is found.

#### The Rb interstitial, from void 1

##### Charge +1

VASP printed this energy after each step of the relaxation, in eV, and then these last iterations.

```
   1 F= -.11386976E+04 E0= -.11386976E+04  d E =-.140689E-17
   1 F= -.11387715E+04 E0= -.11387715E+04  d E =-.113877E+04
   2 F= -.11388301E+04 E0= -.11388301E+04  d E =-.113883E+04
   3 F= -.11388660E+04 E0= -.11388660E+04  d E =-.113887E+04
   4 F= -.11388883E+04 E0= -.11388883E+04  d E =-.113889E+04
   5 F= -.11389032E+04 E0= -.11389032E+04  d E =-.113890E+04
   6 F= -.11389115E+04 E0= -.11389115E+04  d E =-.113891E+04
   7 F= -.11389171E+04 E0= -.11389171E+04  d E =-.113892E+04
   8 F= -.11389226E+04 E0= -.11389226E+04  d E =-.113892E+04
   9 F= -.11389263E+04 E0= -.11389263E+04  d E =-.113893E+04
  10 F= -.11389292E+04 E0= -.11389292E+04  d E =-.113893E+04
   1 F= -.11389311E+04 E0= -.11389311E+04  d E =-.152738E-11
   1 F= -.11388396E+04 E0= -.11388396E+04  d E =-.103737E-15
   1 F= -.11389311E+04 E0= -.11389311E+04  d E =-.357382E-15

       N       E                     dE             d eps       ncg     rms          rms(c)
...
DAV:   8    -0.113893623388E+04   -0.16402E-01   -0.52676E-01   544   0.120E+00    0.957E-01
DAV:   9    -0.113893300186E+04    0.32320E-02   -0.25470E-02   624   0.315E-01    0.690E-01
DAV:  10    -0.113893072957E+04    0.22723E-02   -0.26290E-02   664   0.338E-01    0.185E-01
DAV:  11    -0.113893133312E+04   -0.60355E-03   -0.84629E-03   536   0.163E-01    0.202E-01
DAV:  12    -0.113893105804E+04    0.27508E-03   -0.87470E-04   496   0.663E-02    0.111E-01
DAV:  13    -0.113893108121E+04   -0.23171E-04   -0.13473E-03   528   0.642E-02
   1 F= -.11389311E+04 E0= -.11389311E+04  d E =-.357382E-15

  free  energy   TOTEN  =     -1138.93108121 eV
  energy  without entropy=    -1138.93108121  energy(sigma->0) =    -1138.93108121
```

At this charge every ion could keep its nominal one. It started from PET-MAD's structure, slightly shaken. In 14 steps F fell by 0.23 eV, E0 ended at −1138.9311 eV, and the largest force ended at 0.059 eV/Å. Its electrons are even in number, and this run had no unpaired spins. The relaxation and the second sampling of k took 56 min of wall time on 16 CPU cores.

Its atoms are Br 1 to 56, Rb 57 to 63 and Sb 64 to 73. These are the relaxed atoms nearest to the defect, and any others that moved far.

| Atom | From the defect (Å) | Offset x, y, z (Å) | Moved (Å) |
|---|---|---|---|
| Rb63 (the defect's) | 0.00 | 0.00 0.00 0.00 |  |
| Br15 | 3.36 | 2.00 −2.65 −0.55 | 0.61 |
| Br39 | 3.38 | −1.68 2.19 −1.96 | 0.29 |
| Br13 | 3.47 | 2.49 1.35 2.01 | 0.27 |
| Br7 | 3.53 | −1.85 −2.73 1.24 | 0.19 |
| Br19 | 3.53 | 2.05 2.69 −1.03 | 0.58 |
| Br18 | 3.55 | −1.83 −1.81 −2.43 | 0.26 |
| Br53 | 3.66 | −0.43 3.33 1.46 | 0.37 |
| Br30 | 3.73 | −3.72 0.16 0.16 | 0.25 |
| Br49 | 3.95 | 0.62 −1.32 3.67 | 0.29 |
| Sb70 | 4.27 | −3.57 −2.27 −0.62 | 0.12 |
| Rb61 | 4.34 | −2.22 0.80 3.64 | 0.74 |
| Sb68 | 4.34 | 1.58 −2.60 −3.10 | 0.43 |
| Br17 | 4.75 | 3.17 −0.67 −3.47 | 0.30 |
| Br1 | 6.25 | −2.27 5.79 −0.61 | 0.41 |
| Br10 | 6.61 | 3.30 −4.33 −3.76 | 0.42 |

These pairs are much closer than any of their kind in the perfect crystal: Rb–Rb at 4.34 Å.

VASP's levels round the last filled one were these, in eV.

```
 k-point     1 :       0.1880   -0.1880    0.1670
  band No.  band energies     occupation
    240      -0.6124      2.00000
    241      -0.5680      2.00000
    242      -0.5166      2.00000
    243      -0.4117      2.00000
    244      -0.3706      2.00000
    245      -0.3382      2.00000
    246       0.5605      0.00000
    247       0.7717      0.00000
    248       0.8163      0.00000
    249       0.9723      0.00000
    250       1.0351      0.00000
    251       1.1000      0.00000
```

The mean potential at the atoms differs from the perfect cell's so that −0.053 eV is added to each, and the perfect cell's highest filled level, −0.416 eV, is taken away. The shares are from VASP's projections on the atoms.

| Band | Level (eV) | Filling | Atoms spanned | Largest shares |
|---|---|---|---|---|
| 245 | 0.03 | 1.00 | 6.6 | Br47 28%, Br48 23%, Br11 11% |
| 246 | 0.92 | 0.00 | 28.6 | Sb69 9%, Sb72 8%, Br1 4% |

VASP's potentials at the atoms were these, in eV.

```
       1 -69.7735       2 -69.1789       3 -69.3682       4 -69.4835       5 -69.5308
       6 -69.6310       7 -69.6477       8 -69.5092       9 -69.6784      10 -69.6699
      11 -69.1579      12 -69.6722      13 -69.7373      14 -69.3699      15 -69.5950
      16 -69.6358      17 -69.6259      18 -69.6152      19 -69.7363      20 -70.1012
      21 -69.5349      22 -69.3073      23 -69.4602      24 -69.4818      25 -69.5233
      26 -70.2446      27 -69.6404      28 -70.2242      29 -69.8254      30 -69.4839
      31 -69.4443      32 -69.5481      33 -69.5930      34 -69.7403      35 -69.4117
      36 -69.6248      37 -69.5775      38 -69.4070      39 -69.2978      40 -69.6533
      41 -69.5681      42 -69.4221      43 -69.3896      44 -69.5235      45 -69.4448
      46 -69.2772      47 -69.7912      48 -70.0482      49 -69.6715      50 -69.3852
      51 -69.5296      52 -69.4578      53 -69.6950      54 -70.1441      55 -69.5346
      56 -70.0470      57 -15.9427      58 -16.2029      59 -16.0652      60 -16.0577
      61 -16.4127      62 -16.1002      63 -16.3757      64 -99.0222      65 -97.9459
      66 -98.9332      67 -99.0426      68 -98.2519      69 -99.1823      70 -98.2803
      71 -98.8792      72 -99.1344      73 -98.0194
```

The point-charge model gives +0.210 eV for the images. Beyond 6.49 Å the 39 far atoms' potentials differ from the model's by −0.013 V, with a scatter of 0.057 V. So E_corr = 0.210 − (+1)(−0.013) = +0.223 eV.

E_defect − E_perfect = −1138.9311 − (−1121.2005) = −17.731 eV.

With the second sampling of k the same atoms gave this.

```
   1 F= -.11389445E+04 E0= -.11389445E+04  d E =-.304752E-11
```

There the difference is −1138.9444 − (−1121.2236) = −17.721 eV. The error bar is √(0.010² + 0.057² + 0.002²), which is rounded to 0.06 eV.

Against the pure elements, with E_F = 0, E_f = −17.731 + (0.223) − (−13.635) + (+1)(−0.898) = −4.77 ± 0.06 eV. It becomes −4.77 − (−4.54) = −0.23 eV when fixed by the rival phases.

##### Charge 0

VASP printed this energy after each step of the relaxation, in eV, and then these last iterations.

```
   1 F= -.11378299E+04 E0= -.11378297E+04  d E =-.316346E-03  mag=     0.9953
   1 F= -.11380449E+04 E0= -.11380449E+04  d E =-.113804E+04  mag=     0.9974
   2 F= -.11382702E+04 E0= -.11382702E+04  d E =-.113827E+04  mag=     0.9986
   3 F= -.11383340E+04 E0= -.11383340E+04  d E =-.113833E+04  mag=     0.9985
   4 F= -.11383660E+04 E0= -.11383660E+04  d E =-.113837E+04  mag=     0.9988
   5 F= -.11383855E+04 E0= -.11383855E+04  d E =-.113839E+04  mag=     0.9992
   6 F= -.11384051E+04 E0= -.11384051E+04  d E =-.113841E+04  mag=     0.9995
   7 F= -.11384140E+04 E0= -.11384140E+04  d E =-.113841E+04  mag=     0.9996
   8 F= -.11384185E+04 E0= -.11384185E+04  d E =-.113842E+04  mag=     0.9996
   9 F= -.11384227E+04 E0= -.11384227E+04  d E =-.113842E+04  mag=     0.9996
  10 F= -.11384270E+04 E0= -.11384270E+04  d E =-.113843E+04  mag=     0.9997
  11 F= -.11384305E+04 E0= -.11384305E+04  d E =-.113843E+04  mag=     0.9997
   1 F= -.11384330E+04 E0= -.11384330E+04  d E =-.130120E-04  mag=     0.9997
   1 F= -.11383931E+04 E0= -.11383931E+04  d E =-.148384E-05  mag=     1.0000
   1 F= -.11384359E+04 E0= -.11384359E+04  d E =-.538349E-05  mag=     0.9999

       N       E                     dE             d eps       ncg     rms          rms(c)
...
DAV:  11    -0.113843638742E+04    0.26964E-02   -0.14574E-02  1656   0.361E-01    0.219E-01
DAV:  12    -0.113843642834E+04   -0.40918E-04   -0.10758E-02  1120   0.207E-01    0.247E-01
DAV:  13    -0.113843626457E+04    0.16378E-03   -0.23073E-03  1112   0.795E-02    0.192E-01
DAV:  14    -0.113843600121E+04    0.26336E-03   -0.53211E-04   824   0.421E-02    0.127E-01
DAV:  15    -0.113843585177E+04    0.14943E-03   -0.93452E-04   944   0.585E-02    0.492E-02
DAV:  16    -0.113843586161E+04   -0.98404E-05   -0.16303E-04   592   0.276E-02
   1 F= -.11384359E+04 E0= -.11384359E+04  d E =-.538349E-05  mag=     0.9999

  free  energy   TOTEN  =     -1138.43586161 eV
  energy  without entropy=    -1138.43585623  energy(sigma->0) =    -1138.43585892
```

It started from PET-MAD's structure, with the bonds round one or two ions bent to hold the extra charge, slightly shaken. In 15 steps F fell by 0.61 eV, E0 ended at −1138.4359 eV, and the largest force ended at 0.069 eV/Å. The cell's moment is 1.00 μB. The relaxation and the second sampling of k took 54 min of wall time on 16 CPU cores.

Its atoms are Br 1 to 56, Rb 57 to 63 and Sb 64 to 73. These are the relaxed atoms nearest to the defect, and any others that moved far or hold much spin, with the moments that VASP found in their spheres.

| Atom | From the defect (Å) | Offset x, y, z (Å) | Moved (Å) | Moment (μB) |
|---|---|---|---|---|
| Rb63 (the defect's) | 0.00 | 0.00 0.00 0.00 |  | 0.00 |
| Br15 | 3.38 | 1.96 −2.71 −0.49 | 0.64 | 0.00 |
| Br39 | 3.40 | −1.70 2.18 −1.98 | 0.30 | 0.00 |
| Br13 | 3.45 | 2.44 1.34 2.03 | 0.30 | 0.02 |
| Br19 | 3.52 | 1.98 2.74 −0.99 | 0.67 | 0.01 |
| Br18 | 3.54 | −1.82 −1.79 −2.46 | 0.35 | 0.00 |
| Br7 | 3.54 | −1.88 −2.75 1.21 | 0.17 | 0.00 |
| Br53 | 3.60 | −0.46 3.28 1.40 | 0.33 | 0.04 |
| Br30 | 3.75 | −3.75 0.13 0.14 | 0.25 | 0.00 |
| Br49 | 3.93 | 0.55 −1.36 3.64 | 0.32 | 0.01 |
| Sb70 | 4.29 | −3.57 −2.30 −0.66 | 0.18 | 0.00 |
| Rb61 | 4.33 | −2.26 0.88 3.58 | 0.68 | 0.00 |
| Sb68 | 4.33 | 1.56 −2.67 −3.03 | 0.46 | 0.00 |
| Br17 | 4.60 | 3.08 −0.68 −3.35 | 0.38 | 0.01 |
| Br36 | 5.57 | −4.20 3.34 1.47 | 0.30 | 0.06 |
| Sb69 | 5.95 | −2.34 5.14 1.89 | 0.16 | 0.10 |
| Br1 | 6.28 | −2.42 5.75 −0.69 | 0.46 | 0.05 |
| Br10 | 6.62 | 3.32 −4.32 −3.75 | 0.47 | 0.00 |
| Br12 | 6.71 | 0.31 −2.44 −6.25 | 0.33 | 0.00 |

These pairs are much closer than any of their kind in the perfect crystal: Rb–Rb at 4.33 Å.

VASP's levels round the last filled one were these, in eV.

```
 spin component 1
 k-point     1 :       0.1880   -0.1880    0.1670
  band No.  band energies     occupation
    241      -0.5919      1.00000
    242      -0.5349      1.00000
    243      -0.4302      1.00000
    244      -0.3961      1.00000
    245      -0.3673      1.00000
    246       0.4244      0.99995
    247       0.6514      0.00000
    248       0.7379      0.00000
    249       0.8891      0.00000
    250       1.0047      0.00000
    251       1.0553      0.00000
    252       1.7795      0.00000
 spin component 2
 k-point     1 :       0.1880   -0.1880    0.1670
  band No.  band energies     occupation
    240      -0.6237      1.00000
    241      -0.5869      1.00000
    242      -0.5295      1.00000
    243      -0.4221      1.00000
    244      -0.3917      1.00000
    245      -0.3629      1.00000
    246       0.5350      0.00005
    247       0.7618      0.00000
    248       0.8194      0.00000
    249       0.9243      0.00000
    250       1.0203      0.00000
    251       1.0777      0.00000
```

The mean potential at the atoms differs from the perfect cell's so that −0.084 eV is added to each, and the perfect cell's highest filled level, −0.416 eV, is taken away. The shares are from VASP's projections on the atoms.

| Spin | Band | Level (eV) | Filling | Atoms spanned | Largest shares |
|---|---|---|---|---|---|
| up | 246 | 0.76 | 1.00 | 19.9 | Sb69 14%, Br27 7%, Br36 7% |
| up | 247 | 0.98 | 0.00 | 24.4 | Sb69 10%, Sb72 7%, Sb64 5% |
| down | 245 | −0.03 | 1.00 | 10.4 | Br47 19%, Br48 17%, Br20 8% |
| down | 246 | 0.87 | 0.00 | 33.2 | Sb72 8%, Sb69 6%, Sb64 4% |

The orbital that holds the electron, or part of it, spans 19.9 atoms and lies near the conduction band's edge, so the electron has gone to the band. From this start the defect doesn't localise that carrier, so this isn't counted as a charge state of its own. The carrier is taken as free, which leaves out any weaker binding.

##### Its transition levels

Only charge +1 counts as a state of its own, so no level is found.

#### The Rb-on-Sb antisite, on site Sb5

##### Charge −2

VASP printed this energy after each step of the relaxation, in eV, and then these last iterations.

```
   1 F= -.11049709E+04 E0= -.11049700E+04  d E =-.187638E-02  mag=     0.0021
   1 F= -.11075312E+04 E0= -.11075309E+04  d E =-.110753E+04  mag=    -0.0002
   2 F= -.11083016E+04 E0= -.11083015E+04  d E =-.110830E+04  mag=    -0.0364
   3 F= -.11086498E+04 E0= -.11086498E+04  d E =-.110865E+04  mag=     0.1290
   4 F= -.11088778E+04 E0= -.11088778E+04  d E =-.110888E+04  mag=    -0.0546
   5 F= -.11090137E+04 E0= -.11090137E+04  d E =-.110901E+04  mag=    -0.0029
   6 F= -.11090988E+04 E0= -.11090988E+04  d E =-.110910E+04  mag=     0.0014
   7 F= -.11091689E+04 E0= -.11091689E+04  d E =-.110917E+04  mag=     0.0006
   8 F= -.11092324E+04 E0= -.11092324E+04  d E =-.110923E+04  mag=    -0.0025
   9 F= -.11093355E+04 E0= -.11093355E+04  d E =-.110934E+04  mag=     0.0019
  10 F= -.11093882E+04 E0= -.11093882E+04  d E =-.110939E+04  mag=     0.0007
  11 F= -.11093695E+04 E0= -.11093695E+04  d E =-.110937E+04  mag=    -0.0022
  12 F= -.11094610E+04 E0= -.11094610E+04  d E =-.110946E+04  mag=     0.0004
  13 F= -.11094784E+04 E0= -.11094784E+04  d E =-.110948E+04  mag=    -0.0006
  14 F= -.11095158E+04 E0= -.11095158E+04  d E =-.110952E+04  mag=    -0.0005
  15 F= -.11095291E+04 E0= -.11095291E+04  d E =-.110953E+04  mag=    -0.0003
  16 F= -.11095521E+04 E0= -.11095521E+04  d E =-.110955E+04  mag=     0.0002
  17 F= -.11095740E+04 E0= -.11095740E+04  d E =-.110957E+04  mag=     0.0005
  18 F= -.11095902E+04 E0= -.11095902E+04  d E =-.110959E+04  mag=    -0.0008
  19 F= -.11096015E+04 E0= -.11096015E+04  d E =-.110960E+04  mag=     0.0007
  20 F= -.11096093E+04 E0= -.11096093E+04  d E =-.110961E+04  mag=     0.0006
  21 F= -.11096150E+04 E0= -.11096150E+04  d E =-.110962E+04  mag=     0.0003
  22 F= -.11096194E+04 E0= -.11096194E+04  d E =-.110962E+04  mag=    -0.0002
  23 F= -.11096226E+04 E0= -.11096226E+04  d E =-.110962E+04  mag=    -0.0004
   1 F= -.11096247E+04 E0= -.11096247E+04  d E =-.110657E-13  mag=    -0.0000
   1 F= -.11096063E+04 E0= -.11096063E+04  d E =-.499716E-12  mag=    -0.0000
   1 F= -.11096258E+04 E0= -.11096258E+04  d E =-.523826E-12  mag=     0.0000

       N       E                     dE             d eps       ncg     rms          rms(c)
...
DAV:   9    -0.110962708720E+04    0.12668E-02   -0.17960E-02  1088   0.219E-01    0.234E-01
DAV:  10    -0.110962631747E+04    0.76973E-03   -0.31070E-03  1216   0.138E-01    0.116E-01
DAV:  11    -0.110962607525E+04    0.24222E-03   -0.36465E-03  1280   0.166E-01    0.137E-01
DAV:  12    -0.110962603869E+04    0.36558E-04   -0.21419E-03  1088   0.839E-02    0.152E-01
DAV:  13    -0.110962586045E+04    0.17824E-03   -0.33505E-04   640   0.382E-02    0.974E-02
DAV:  14    -0.110962580557E+04    0.54883E-04   -0.28974E-04   576   0.302E-02
   1 F= -.11096258E+04 E0= -.11096258E+04  d E =-.523826E-12  mag=     0.0000

  free  energy   TOTEN  =     -1109.62580557 eV
  energy  without entropy=    -1109.62580557  energy(sigma->0) =    -1109.62580557
```

It started from the perfect crystal's positions, with the bonds round one or two ions bent to hold the extra charge, slightly shaken. In 27 steps F fell by 4.65 eV, E0 ended at −1109.6258 eV, and the largest force ended at 0.051 eV/Å. The cell's moment is 0.00 μB. The relaxation and the second sampling of k took 103 min of wall time on 16 CPU cores.

Its atoms are Br 1 to 56, Rb 57 to 63 and Sb 64 to 72. These are the relaxed atoms nearest to the defect, and any others that moved far or hold much spin, with the moments that VASP found in their spheres.

| Atom | From the defect (Å) | Offset x, y, z (Å) | Moved (Å) | Moment (μB) |
|---|---|---|---|---|
| Rb60 (the defect's) | 0.00 | 0.00 0.00 0.00 | 1.50 | 0.00 |
| Br15 | 3.36 | 1.92 −0.78 2.64 | 1.19 | 0.00 |
| Br18 | 3.49 | −3.29 −1.10 −0.32 | 0.76 | 0.00 |
| Br17 | 3.53 | 2.63 −0.45 −2.30 | 1.51 | 0.00 |
| Br10 | 3.55 | 2.49 −2.42 −0.74 | 0.75 | 0.00 |
| Br24 | 3.64 | −0.06 2.34 −2.78 | 0.10 | 0.00 |
| Br19 | 3.66 | 1.43 3.24 0.93 | 0.22 | 0.00 |
| Br39 | 3.79 | −2.18 3.09 0.19 | 0.15 | 0.00 |
| Br7 | 3.87 | −1.95 −0.93 3.21 | 0.64 | 0.00 |
| Br12 | 4.34 | −0.16 −1.28 −4.15 | 0.17 | 0.00 |
| Br26 | 4.42 | −0.68 −4.19 1.22 | 0.30 | 0.00 |
| Sb69 | 4.81 | −4.21 −1.14 2.04 | 0.34 | 0.00 |
| Br5 | 4.92 | −1.77 −3.96 −2.32 | 0.15 | 0.00 |
| Br1 | 5.00 | 2.15 −4.34 1.24 | 0.50 | 0.00 |
| Br28 | 5.57 | −3.02 −4.40 1.61 | 0.51 | 0.00 |

VASP's levels round the last filled one were these, in eV. The second spin's were the same.

```
 spin component 1
 k-point     1 :       0.1880   -0.1880    0.1670
  band No.  band energies     occupation
    239      -0.6244      1.00000
    240      -0.5702      1.00000
    241      -0.4359      1.00000
    242      -0.1950      1.00000
    243       0.0173      1.00000
    244       0.1484      1.00000
    245       0.3964      0.00000
    246       0.6106      0.00000
    247       0.6620      0.00000
    248       0.7246      0.00000
    249       0.8594      0.00000
    250       1.4742      0.00000
```

The mean potential at the atoms differs from the perfect cell's so that +0.042 eV is added to each, and the perfect cell's highest filled level, −0.416 eV, is taken away. The shares are from VASP's projections on the atoms.

| Band | Level (eV) | Filling | Atoms spanned | Largest shares |
|---|---|---|---|---|
| 242 | 0.26 | 1.00 | 2.3 | Br15 65%, Br2 10%, Br16 3% |
| 243 | 0.47 | 1.00 | 5.6 | Br15 37%, Br46 14%, Sb65 12% |
| 244 | 0.61 | 1.00 | 14.4 | Sb68 13%, Br53 11%, Br36 11% |
| 245 | 0.85 | 0.00 | 23.8 | Sb64 12%, Sb67 6%, Br29 5% |

The defect, or an ion beside it, has given up one or more of the electrons that its nominal charge would keep. The orbital that holds the electron, or part of it, spans 14.4 atoms and lies near the conduction band's edge, so the electron has gone to the band. From this start the defect doesn't localise that carrier, so this isn't counted as a charge state of its own. The carrier is taken as free, which leaves out any weaker binding.

##### Charge −3

VASP printed this energy after each step of the relaxation, in eV, and then these last iterations.

```
   1 F= -.11043828E+04 E0= -.11043802E+04  d E =-.509692E-02  mag=     1.0000
   1 F= -.11070100E+04 E0= -.11070098E+04  d E =-.110701E+04  mag=     1.0000
   2 F= -.11079548E+04 E0= -.11079548E+04  d E =-.110795E+04  mag=     1.0000
   3 F= -.11083917E+04 E0= -.11083917E+04  d E =-.110839E+04  mag=     1.0000
   4 F= -.11086222E+04 E0= -.11086222E+04  d E =-.110862E+04  mag=     1.0000
   5 F= -.11086975E+04 E0= -.11086975E+04  d E =-.110870E+04  mag=     1.0000
   6 F= -.11088025E+04 E0= -.11088025E+04  d E =-.110880E+04  mag=     1.0000
   7 F= -.11088773E+04 E0= -.11088773E+04  d E =-.110888E+04  mag=     1.0000
   8 F= -.11089278E+04 E0= -.11089278E+04  d E =-.110893E+04  mag=     1.0000
   9 F= -.11089879E+04 E0= -.11089879E+04  d E =-.110899E+04  mag=     1.0000
  10 F= -.11090542E+04 E0= -.11090542E+04  d E =-.110905E+04  mag=     1.0000
  11 F= -.11090698E+04 E0= -.11090698E+04  d E =-.110907E+04  mag=     1.0000
  12 F= -.11091099E+04 E0= -.11091099E+04  d E =-.110911E+04  mag=     0.9999
  13 F= -.11091183E+04 E0= -.11091183E+04  d E =-.110912E+04  mag=     0.9999
  14 F= -.11091673E+04 E0= -.11091673E+04  d E =-.110917E+04  mag=     0.9999
  15 F= -.11091783E+04 E0= -.11091783E+04  d E =-.110918E+04  mag=     0.9999
  16 F= -.11092017E+04 E0= -.11092017E+04  d E =-.110920E+04  mag=     0.9999
  17 F= -.11092115E+04 E0= -.11092115E+04  d E =-.110921E+04  mag=     0.9999
  18 F= -.11092260E+04 E0= -.11092260E+04  d E =-.110923E+04  mag=     0.9999
  19 F= -.11092354E+04 E0= -.11092354E+04  d E =-.110924E+04  mag=     0.9999
  20 F= -.11092418E+04 E0= -.11092418E+04  d E =-.110924E+04  mag=     0.9999
  21 F= -.11092543E+04 E0= -.11092543E+04  d E =-.110925E+04  mag=     0.9999
  22 F= -.11092632E+04 E0= -.11092632E+04  d E =-.110926E+04  mag=     1.0000
  23 F= -.11092608E+04 E0= -.11092608E+04  d E =-.110926E+04  mag=     1.0000
  24 F= -.11092736E+04 E0= -.11092736E+04  d E =-.110927E+04  mag=     1.0000
  25 F= -.11092764E+04 E0= -.11092764E+04  d E =-.110928E+04  mag=     1.0000
  26 F= -.11092786E+04 E0= -.11092786E+04  d E =-.110928E+04  mag=     1.0000
  27 F= -.11092810E+04 E0= -.11092810E+04  d E =-.110928E+04  mag=     1.0000
  28 F= -.11092825E+04 E0= -.11092825E+04  d E =-.110928E+04  mag=     1.0000
  29 F= -.11092848E+04 E0= -.11092848E+04  d E =-.110928E+04  mag=     1.0000
  30 F= -.11091518E+04 E0= -.11091518E+04  d E =-.110915E+04  mag=     1.0000
  31 F= -.11092839E+04 E0= -.11092839E+04  d E =-.110928E+04  mag=     1.0000
  32 F= -.11092865E+04 E0= -.11092865E+04  d E =-.110929E+04  mag=     1.0000
  33 F= -.11092838E+04 E0= -.11092838E+04  d E =-.110928E+04  mag=     1.0000
  34 F= -.11092850E+04 E0= -.11092850E+04  d E =-.110928E+04  mag=     1.0000
   1 F= -.11092857E+04 E0= -.11092857E+04  d E =-.309704E-06  mag=     1.0000

       N       E                     dE             d eps       ncg     rms          rms(c)
DAV:   1    -0.110928571246E+04   -0.11093E+04   -0.30463E-05   520   0.611E-03    0.545E-03
DAV:   2    -0.110928571268E+04   -0.21395E-06   -0.41949E-06   520   0.304E-03    0.569E-03
DAV:   3    -0.110928571270E+04   -0.28442E-07   -0.12113E-06   520   0.143E-03
   1 F= -.11092857E+04 E0= -.11092857E+04  d E =-.309704E-06  mag=     1.0000

  free  energy   TOTEN  =     -1109.28571270 eV
  energy  without entropy=    -1109.28571240  energy(sigma->0) =    -1109.28571255
```

It started from the perfect crystal's positions, with the bonds round one or two ions bent to hold the extra charge, slightly shaken. In 36 steps F fell by 4.90 eV, E0 ended at −1109.2857 eV, and the largest force ended at 0.047 eV/Å. The cell's moment is 1.00 μB. The relaxation and the second sampling of k took 166 min of wall time on 16 CPU cores.

Its atoms are Br 1 to 56, Rb 57 to 63 and Sb 64 to 72. These are the relaxed atoms nearest to the defect, and any others that moved far or hold much spin, with the moments that VASP found in their spheres.

| Atom | From the defect (Å) | Offset x, y, z (Å) | Moved (Å) | Moment (μB) |
|---|---|---|---|---|
| Rb60 (the defect's) | 0.00 | 0.00 0.00 0.00 | 1.38 | 0.00 |
| Br15 | 3.34 | 1.89 −0.61 2.68 | 1.08 | 0.01 |
| Br18 | 3.49 | −3.34 −1.00 −0.13 | 0.88 | 0.00 |
| Br10 | 3.51 | 2.57 −2.29 −0.66 | 0.71 | 0.00 |
| Br17 | 3.53 | 2.71 −0.32 −2.23 | 1.56 | 0.01 |
| Br24 | 3.66 | 0.01 2.49 −2.67 | 0.12 | 0.01 |
| Br19 | 3.71 | 1.47 3.25 1.01 | 0.37 | 0.00 |
| Br39 | 3.84 | −2.14 3.18 0.32 | 0.22 | 0.00 |
| Br7 | 3.89 | −1.86 −0.73 3.34 | 0.68 | 0.00 |
| Br12 | 4.16 | −0.16 −1.05 −4.03 | 0.20 | 0.02 |
| Br26 | 4.31 | −0.56 −4.04 1.38 | 0.35 | 0.00 |
| Br5 | 4.66 | −1.67 −3.78 −2.13 | 0.14 | 0.01 |
| Sb69 | 4.84 | −4.16 −0.99 2.27 | 0.46 | 0.00 |
| Br1 | 4.92 | 2.23 −4.18 1.35 | 0.51 | 0.00 |
| Sb65 | 5.19 | 4.68 −0.91 2.05 | 0.36 | 0.01 |
| Br28 | 5.47 | −2.91 −4.24 1.84 | 0.64 | 0.00 |
| Sb64 | 9.81 | −7.11 −5.34 4.13 | 0.04 | 0.12 |

VASP's levels round the last filled one were these, in eV.

```
 spin component 1
 k-point     1 :       0.1880   -0.1880    0.1670
  band No.  band energies     occupation
    240      -0.5857      1.00000
    241      -0.4523      1.00000
    242      -0.2049      1.00000
    243      -0.0436      1.00000
    244       0.0882      1.00000
    245       0.2655      1.00000
    246       0.5312      0.00000
    247       0.6135      0.00000
    248       0.6908      0.00000
    249       0.8272      0.00000
    250       1.5150      0.00000
    251       1.8061      0.00000
 spin component 2
 k-point     1 :       0.1880   -0.1880    0.1670
  band No.  band energies     occupation
    239      -0.6290      1.00000
    240      -0.5818      1.00000
    241      -0.4468      1.00000
    242      -0.1958      1.00000
    243      -0.0149      1.00000
    244       0.1251      1.00000
    245       0.3951      0.00000
    246       0.6241      0.00000
    247       0.6721      0.00000
    248       0.7135      0.00000
    249       0.8367      0.00000
    250       1.5189      0.00000
```

The mean potential at the atoms differs from the perfect cell's so that +0.008 eV is added to each, and the perfect cell's highest filled level, −0.416 eV, is taken away. The shares are from VASP's projections on the atoms.

| Spin | Band | Level (eV) | Filling | Atoms spanned | Largest shares |
|---|---|---|---|---|---|
| up | 242 | 0.22 | 1.00 | 2.3 | Br15 65%, Br2 9%, Br16 3% |
| up | 243 | 0.38 | 1.00 | 5.9 | Br15 36%, Br46 11%, Sb65 11% |
| up | 244 | 0.51 | 1.00 | 14.4 | Sb68 12%, Br53 11%, Br36 10% |
| up | 245 | 0.69 | 1.00 | 18.7 | Sb64 14%, Br29 7%, Br44 7% |
| up | 246 | 0.95 | 0.00 | 22.8 | Sb67 9%, Sb66 8%, Sb64 7% |
| down | 242 | 0.23 | 1.00 | 2.2 | Br15 67%, Br2 9%, Br16 3% |
| down | 243 | 0.41 | 1.00 | 5 | Br15 40%, Br46 13%, Sb65 12% |
| down | 244 | 0.55 | 1.00 | 13.2 | Sb68 13%, Br53 12%, Br36 11% |
| down | 245 | 0.82 | 0.00 | 30.1 | Sb67 8%, Sb64 8%, Sb66 4% |

The defect, or an ion beside it, has given up one or more of the electrons that its nominal charge would keep. The orbital that holds the electron, or part of it, spans 18.7 atoms and lies near the conduction band's edge, so the electron has gone to the band. From this start the defect doesn't localise that carrier, so this isn't counted as a charge state of its own. The carrier is taken as free, which leaves out any weaker binding.

##### Charge −4

VASP printed this energy after each step of the relaxation, in eV, and then these last iterations.

```
   1 F= -.11036097E+04 E0= -.11036095E+04  d E =-.373804E-03
   1 F= -.11065809E+04 E0= -.11065809E+04  d E =-.110658E+04
   2 F= -.11074592E+04 E0= -.11074592E+04  d E =-.110746E+04
   3 F= -.11079668E+04 E0= -.11079668E+04  d E =-.110797E+04
   4 F= -.11083048E+04 E0= -.11083048E+04  d E =-.110830E+04
   5 F= -.11084457E+04 E0= -.11084457E+04  d E =-.110845E+04
   6 F= -.11085364E+04 E0= -.11085364E+04  d E =-.110854E+04
   7 F= -.11085932E+04 E0= -.11085932E+04  d E =-.110859E+04
   8 F= -.11086366E+04 E0= -.11086366E+04  d E =-.110864E+04
   9 F= -.11086680E+04 E0= -.11086680E+04  d E =-.110867E+04
  10 F= -.11087099E+04 E0= -.11087099E+04  d E =-.110871E+04
  11 F= -.11087377E+04 E0= -.11087377E+04  d E =-.110874E+04
  12 F= -.11087656E+04 E0= -.11087656E+04  d E =-.110877E+04
  13 F= -.11087980E+04 E0= -.11087980E+04  d E =-.110880E+04
  14 F= -.11088187E+04 E0= -.11088187E+04  d E =-.110882E+04
  15 F= -.11088356E+04 E0= -.11088356E+04  d E =-.110884E+04
  16 F= -.11088489E+04 E0= -.11088489E+04  d E =-.110885E+04
  17 F= -.11088637E+04 E0= -.11088637E+04  d E =-.110886E+04
  18 F= -.11088764E+04 E0= -.11088764E+04  d E =-.110888E+04
  19 F= -.11088870E+04 E0= -.11088870E+04  d E =-.110889E+04
  20 F= -.11089002E+04 E0= -.11089002E+04  d E =-.110890E+04
  21 F= -.11089122E+04 E0= -.11089122E+04  d E =-.110891E+04
  22 F= -.11089237E+04 E0= -.11089237E+04  d E =-.110892E+04
  23 F= -.11089312E+04 E0= -.11089312E+04  d E =-.110893E+04
  24 F= -.11089390E+04 E0= -.11089390E+04  d E =-.110894E+04
  25 F= -.11089449E+04 E0= -.11089449E+04  d E =-.110894E+04
  26 F= -.11089494E+04 E0= -.11089494E+04  d E =-.110895E+04
  27 F= -.11089527E+04 E0= -.11089527E+04  d E =-.110895E+04
   1 F= -.11089546E+04 E0= -.11089546E+04  d E =-.163088E-11

       N       E                     dE             d eps       ncg     rms          rms(c)
...
DAV:   3    -0.110895934474E+04    0.21275E+00   -0.10354E+00   520   0.159E+00    0.112E+00
DAV:   4    -0.110895499682E+04    0.43479E-02   -0.36313E-01   552   0.863E-01    0.813E-01
DAV:   5    -0.110895492108E+04    0.75733E-04   -0.57077E-02   552   0.370E-01    0.510E-01
DAV:   6    -0.110895511710E+04   -0.19601E-03   -0.88814E-03   576   0.142E-01    0.324E-01
DAV:   7    -0.110895461566E+04    0.50144E-03   -0.31890E-03   536   0.877E-02    0.101E-01
DAV:   8    -0.110895456299E+04    0.52672E-04   -0.11170E-03   496   0.573E-02
   1 F= -.11089546E+04 E0= -.11089546E+04  d E =-.163088E-11

  free  energy   TOTEN  =     -1108.95456299 eV
  energy  without entropy=    -1108.95456299  energy(sigma->0) =    -1108.95456299
```

It started from the perfect crystal's positions, slightly shaken. In 29 steps F fell by 5.34 eV, E0 ended at −1108.9546 eV, and the largest force ended at 0.022 eV/Å. Its electrons are even in number, and this run had no unpaired spins. The relaxation and the second sampling of k took 54 min of wall time on 16 CPU cores.

Its atoms are Br 1 to 56, Rb 57 to 63 and Sb 64 to 72. These are the relaxed atoms nearest to the defect, and any others that moved far.

| Atom | From the defect (Å) | Offset x, y, z (Å) | Moved (Å) |
|---|---|---|---|
| Rb60 (the defect's) | 0.00 | 0.00 0.00 0.00 | 1.37 |
| Br15 | 3.39 | 1.93 −0.61 2.72 | 1.12 |
| Br18 | 3.49 | −3.35 −0.97 −0.09 | 0.89 |
| Br10 | 3.51 | 2.61 −2.27 −0.63 | 0.72 |
| Br17 | 3.54 | 2.75 −0.28 −2.21 | 1.54 |
| Br24 | 3.66 | −0.01 2.49 −2.69 | 0.14 |
| Br19 | 3.70 | 1.47 3.25 0.98 | 0.41 |
| Br7 | 3.86 | −1.82 −0.62 3.35 | 0.75 |
| Br39 | 3.87 | −2.13 3.21 0.33 | 0.21 |
| Br12 | 4.11 | −0.19 −0.98 −3.99 | 0.26 |
| Br26 | 4.27 | −0.56 −3.98 1.43 | 0.35 |
| Br5 | 4.70 | −1.68 −3.84 −2.12 | 0.22 |
| Sb69 | 4.85 | −4.15 −0.92 2.33 | 0.50 |
| Br1 | 4.90 | 2.23 −4.15 1.34 | 0.52 |
| Sb65 | 5.17 | 4.69 −0.90 1.98 | 0.31 |
| Br28 | 5.43 | −2.90 −4.16 1.94 | 0.71 |
| Rb62 | 6.55 | −2.66 2.53 5.42 | 0.31 |
| Br41 | 7.60 | −2.32 −1.92 −6.98 | 0.33 |

VASP's levels round the last filled one were these, in eV.

```
 k-point     1 :       0.1880   -0.1880    0.1670
  band No.  band energies     occupation
    240      -0.6065      2.00000
    241      -0.4834      2.00000
    242      -0.2239      2.00000
    243      -0.0609      2.00000
    244       0.0692      2.00000
    245       0.2662      2.00000
    246       0.5641      0.00000
    247       0.6128      0.00000
    248       0.6541      0.00000
    249       0.7904      0.00000
    250       1.5180      0.00000
    251       1.7596      0.00000
```

The mean potential at the atoms differs from the perfect cell's so that −0.023 eV is added to each, and the perfect cell's highest filled level, −0.416 eV, is taken away. The shares are from VASP's projections on the atoms.

| Band | Level (eV) | Filling | Atoms spanned | Largest shares |
|---|---|---|---|---|
| 242 | 0.17 | 1.00 | 2.4 | Br15 63%, Br2 10%, Br46 4% |
| 243 | 0.33 | 1.00 | 5.3 | Br15 39%, Br46 12%, Sb65 11% |
| 244 | 0.46 | 1.00 | 13.9 | Sb68 12%, Br53 12%, Br36 11% |
| 245 | 0.66 | 1.00 | 27 | Sb64 10%, Sb67 6%, Br44 5% |
| 246 | 0.96 | 0.00 | 17.8 | Sb66 13%, Sb64 9%, Br42 6% |

The defect, or an ion beside it, has given up one or more of the electrons that its nominal charge would keep. The orbital that holds the electron, or part of it, spans 27 atoms and lies near the conduction band's edge, so the electron has gone to the band. From this start the defect doesn't localise that carrier, so this isn't counted as a charge state of its own. The carrier is taken as free, which leaves out any weaker binding.

#### The Sb vacancy, on site Sb2

##### Charge +1, from the atoms of charge 0

VASP printed this energy after each step of the relaxation, in eV, and then these last iterations.

```
   1 F= -.10917287E+04 E0= -.10917276E+04  d E =-.233275E-02
   1 F= -.10919501E+04 E0= -.10919501E+04  d E =-.109195E+04
   2 F= -.10920671E+04 E0= -.10920671E+04  d E =-.109207E+04
   3 F= -.10920964E+04 E0= -.10920964E+04  d E =-.109210E+04
   4 F= -.10921333E+04 E0= -.10921333E+04  d E =-.109213E+04
   5 F= -.10921597E+04 E0= -.10921597E+04  d E =-.109216E+04
   6 F= -.10921575E+04 E0= -.10921575E+04  d E =-.109216E+04
   7 F= -.10921681E+04 E0= -.10921681E+04  d E =-.109217E+04
   8 F= -.10921786E+04 E0= -.10921786E+04  d E =-.109218E+04
   9 F= -.10921823E+04 E0= -.10921823E+04  d E =-.109218E+04
  10 F= -.10921868E+04 E0= -.10921868E+04  d E =-.109219E+04
  11 F= -.10921889E+04 E0= -.10921889E+04  d E =-.109219E+04
  12 F= -.10921904E+04 E0= -.10921904E+04  d E =-.109219E+04
   1 F= -.10921913E+04 E0= -.10921913E+04  d E =-.547543E-18
   1 F= -.10920670E+04 E0= -.10920670E+04  d E =-.385579E-15
   1 F= -.10921912E+04 E0= -.10921912E+04  d E =-.146359E-17

       N       E                     dE             d eps       ncg     rms          rms(c)
...
DAV:   9    -0.109219083234E+04    0.24722E-02   -0.32235E-02   632   0.330E-01    0.596E-01
DAV:  10    -0.109219035782E+04    0.47452E-03   -0.18923E-02   656   0.288E-01    0.254E-01
DAV:  11    -0.109219140110E+04   -0.10433E-02   -0.73977E-03   544   0.175E-01    0.187E-01
DAV:  12    -0.109219107596E+04    0.32515E-03   -0.19159E-03   632   0.967E-02    0.893E-02
DAV:  13    -0.109219124257E+04   -0.16661E-03   -0.13584E-03   504   0.690E-02    0.831E-02
DAV:  14    -0.109219123050E+04    0.12064E-04   -0.30491E-04   304   0.489E-02
   1 F= -.10921912E+04 E0= -.10921912E+04  d E =-.146359E-17

  free  energy   TOTEN  =     -1092.19123050 eV
  energy  without entropy=    -1092.19123050  energy(sigma->0) =    -1092.19123050
```

It has 6 holes more than the nominal charges would give. It started from an earlier relaxed structure of charge 0, whose atoms had ended in other places. In 16 steps F fell by 0.46 eV, E0 ended at −1092.1912 eV, and the largest force ended at 0.045 eV/Å. Its electrons are even in number, and this run had no unpaired spins. The relaxation and the second sampling of k took 48 min of wall time on 16 CPU cores.

Its atoms are Br 1 to 56, Rb 57 to 62 and Sb 63 to 71. These are the relaxed atoms nearest to the defect, and any others that moved far.

| Atom | From the defect (Å) | Offset x, y, z (Å) | Moved (Å) |
|---|---|---|---|
| Br2 | 1.08 | 0.19 0.99 −0.38 | 1.79 |
| Br35 | 2.22 | 1.71 0.43 1.35 | 0.82 |
| Br56 | 3.09 | 0.85 −2.91 −0.60 | 0.37 |
| Br17 | 3.46 | −1.56 1.69 −2.58 | 0.65 |
| Br15 | 3.53 | −3.52 0.12 0.24 | 0.30 |
| Br46 | 3.78 | 2.95 0.76 −2.24 | 1.51 |
| Br27 | 4.28 | −1.18 −2.81 3.00 | 0.06 |
| Br10 | 4.33 | −2.58 −1.85 −2.94 | 0.07 |
| Sb66 | 4.34 | −3.70 0.30 −2.24 | 0.41 |
| Br54 | 4.45 | 3.17 −3.09 −0.52 | 0.16 |
| Br32 | 4.56 | −1.18 0.97 4.30 | 0.11 |
| Br1 | 4.74 | −2.94 −3.71 −0.05 | 0.11 |
| Rb58 | 4.98 | 1.46 3.27 3.46 | 0.18 |
| Br11 | 5.06 | 1.96 4.39 −1.56 | 0.18 |
| Br43 | 5.64 | 5.62 0.16 0.35 | 0.43 |
| Sb71 | 5.73 | 5.34 0.28 −2.07 | 0.51 |
| Br38 | 6.98 | 5.99 −1.86 −3.05 | 0.55 |
| Sb68 | 8.82 | −8.82 −0.16 0.04 | 0.31 |

VASP's levels round the last filled one were these, in eV.

```
 k-point     1 :       0.1880   -0.1880    0.1670
  band No.  band energies     occupation
    234      -0.7549      2.00000
    235      -0.7380      2.00000
    236      -0.6335      2.00000
    237      -0.6041      2.00000
    238      -0.5505      2.00000
    239      -0.5154      2.00000
    240       0.0895      0.00000
    241       0.3953      0.00000
    242       0.6460      0.00000
    243       0.7253      0.00000
    244       0.7755      0.00000
    245       0.8119      0.00000
```

The mean potential at the atoms differs from the perfect cell's so that +0.220 eV is added to each, and the perfect cell's highest filled level, −0.416 eV, is taken away. The shares are from VASP's projections on the atoms.

| Band | Level (eV) | Filling | Atoms spanned | Largest shares |
|---|---|---|---|---|
| 239 | 0.12 | 1.00 | 5.9 | Br54 27%, Br56 24%, Br20 15% |
| 240 | 0.73 | 0.00 | 6.6 | Sb71 21%, Br46 19%, Br45 18% |

VASP's potentials at the atoms were these, in eV.

```
       1 -69.9945       2 -70.5537       3 -69.5406       4 -69.6555       5 -69.6479
       6 -69.8892       7 -69.7755       8 -69.7755       9 -69.7249      10 -69.5397
      11 -69.4165      12 -69.7358      13 -69.6514      14 -69.6513      15 -69.4995
      16 -69.7057      17 -69.9058      18 -69.6283      19 -70.0053      20 -70.2524
      21 -69.7395      22 -69.6396      23 -69.6459      24 -69.6705      25 -69.7944
      26 -70.2420      27 -69.6603      28 -70.1195      29 -69.8995      30 -69.4522
      31 -69.6430      32 -69.5876      33 -69.5743      34 -69.8905      35 -70.1902
      36 -69.6915      37 -69.8298      38 -71.0596      39 -69.4758      40 -69.6622
      41 -69.7353      42 -69.7334      43 -71.0190      44 -69.8137      45 -71.1555
      46 -71.0893      47 -69.9897      48 -70.3165      49 -69.5965      50 -69.5422
      51 -69.5800      52 -69.6877      53 -69.7055      54 -70.2546      55 -69.7990
      56 -70.0107      57 -16.1891      58 -16.4413      59 -16.2591      60 -16.1483
      61 -16.3496      62 -16.2288      63 -99.3329      64 -99.1429      65 -99.2164
      66 -98.1980      67 -99.2311      68 -98.2670      69 -99.1537      70 -99.1270
      71-100.1296
```

Sb71, 5.7 Å away, lies 1.8 V from the far atoms' median. So the alignment leaves out Br38 and Br45.

The point-charge model gives +0.210 eV for the images. Beyond 6.49 Å the 38 remaining far atoms' potentials differ from the model's by +0.175 V, with a scatter of 0.097 V. So E_corr = 0.210 − (+1)(0.175) = +0.035 eV.

E_defect − E_perfect = −1092.1912 − (−1121.2005) = 29.009 eV.

With the second sampling of k the same atoms gave this.

```
   1 F= -.10922279E+04 E0= -.10922279E+04  d E =-.594720E-22
```

There the difference is −1092.2279 − (−1121.2236) = 28.996 eV. The error bar is √(0.014² + 0.097² + 0.001²), which is rounded to 0.10 eV.

Against the pure elements, with E_F = 0, E_f = 29.009 + (0.035) + (−25.542) + (+1)(−0.898) = 2.60 ± 0.10 eV. It becomes 2.60 + (−2.66) = −0.06 eV when fixed by the rival phases.

##### Charge +1, another start

VASP printed this energy after each step of the relaxation, in eV, and then these last iterations.

```
   1 F= -.10869161E+04 E0= -.10869105E+04  d E =-.112847E-01  mag=     2.6718
   1 F= -.10898472E+04 E0= -.10898453E+04  d E =-.108985E+04  mag=    -0.0039
   2 F= -.10907469E+04 E0= -.10907431E+04  d E =-.109075E+04  mag=     0.0342
   3 F= -.10907883E+04 E0= -.10907836E+04  d E =-.109079E+04  mag=    -0.0323
   4 F= -.10908750E+04 E0= -.10908701E+04  d E =-.109087E+04  mag=    -0.0046
   5 F= -.10910253E+04 E0= -.10910209E+04  d E =-.109103E+04  mag=     0.0035
   6 F= -.10911128E+04 E0= -.10911096E+04  d E =-.109111E+04  mag=    -0.0037
   7 F= -.10912463E+04 E0= -.10912463E+04  d E =-.109125E+04  mag=     0.0039
   8 F= -.10913996E+04 E0= -.10913996E+04  d E =-.109140E+04  mag=    -0.0001
   9 F= -.10916093E+04 E0= -.10916093E+04  d E =-.109161E+04  mag=     0.0020
  10 F= -.10916912E+04 E0= -.10916912E+04  d E =-.109169E+04  mag=    -0.0003
  11 F= -.10916456E+04 E0= -.10916456E+04  d E =-.109165E+04  mag=    -0.0009
  12 F= -.10917461E+04 E0= -.10917461E+04  d E =-.109175E+04  mag=    -0.0004
  13 F= -.10917952E+04 E0= -.10917952E+04  d E =-.109180E+04  mag=     0.0012
  14 F= -.10918121E+04 E0= -.10918121E+04  d E =-.109181E+04  mag=    -0.0038
  15 F= -.10918313E+04 E0= -.10918313E+04  d E =-.109183E+04  mag=    -0.0009
  16 F= -.10918518E+04 E0= -.10918518E+04  d E =-.109185E+04  mag=    -0.0006
  17 F= -.10918812E+04 E0= -.10918812E+04  d E =-.109188E+04  mag=    -0.0001
  18 F= -.10919133E+04 E0= -.10919133E+04  d E =-.109191E+04  mag=    -0.0020
  19 F= -.10919340E+04 E0= -.10919340E+04  d E =-.109193E+04  mag=    -0.0005
  20 F= -.10919708E+04 E0= -.10919708E+04  d E =-.109197E+04  mag=    -0.0003
  21 F= -.10919643E+04 E0= -.10919643E+04  d E =-.109196E+04  mag=    -0.0001
  22 F= -.10919928E+04 E0= -.10919928E+04  d E =-.109199E+04  mag=     0.0005
  23 F= -.10919857E+04 E0= -.10919857E+04  d E =-.109199E+04  mag=    -0.0014
  24 F= -.10920121E+04 E0= -.10920121E+04  d E =-.109201E+04  mag=     0.0001
  25 F= -.10920144E+04 E0= -.10920144E+04  d E =-.109201E+04  mag=    -0.0011
  26 F= -.10920192E+04 E0= -.10920192E+04  d E =-.109202E+04  mag=     0.0001
  27 F= -.10920222E+04 E0= -.10920222E+04  d E =-.109202E+04  mag=    -0.0003
   1 F= -.10920238E+04 E0= -.10920238E+04  d E =-.781531E-24  mag=    -0.0000

       N       E                     dE             d eps       ncg     rms          rms(c)
...
DAV:   4    -0.109202688724E+04    0.50637E-02   -0.19239E-01  1072   0.750E-01    0.547E-01
DAV:   5    -0.109202651029E+04    0.37695E-03   -0.20456E-02  1136   0.255E-01    0.432E-01
DAV:   6    -0.109202523676E+04    0.12735E-02   -0.23715E-03  1088   0.983E-02    0.172E-01
DAV:   7    -0.109202398372E+04    0.12530E-02   -0.27676E-03  1088   0.136E-01    0.827E-02
DAV:   8    -0.109202376374E+04    0.21998E-03   -0.16371E-03  1232   0.955E-02    0.116E-01
DAV:   9    -0.109202379365E+04   -0.29915E-04   -0.12453E-03   992   0.674E-02
   1 F= -.10920238E+04 E0= -.10920238E+04  d E =-.781531E-24  mag=    -0.0000

  free  energy   TOTEN  =     -1092.02379365 eV
  energy  without entropy=    -1092.02379365  energy(sigma->0) =    -1092.02379365
```

It has 6 holes more than the nominal charges would give. It started from the perfect crystal's positions, with the bonds round one or two ions bent to hold the extra charge, slightly shaken. In 29 steps F fell by 5.11 eV, E0 ended at −1092.0238 eV, and the largest force ended at 0.027 eV/Å. The cell's moment is 0.00 μB. The relaxation and the second sampling of k took 45 min of wall time on 16 CPU cores.

Its atoms are Br 1 to 56, Rb 57 to 62 and Sb 63 to 71. These are the relaxed atoms nearest to the defect, and any others that moved far or hold much spin, with the moments that VASP found in their spheres.

| Atom | From the defect (Å) | Offset x, y, z (Å) | Moved (Å) | Moment (μB) |
|---|---|---|---|---|
| Br2 | 1.10 | 0.46 0.93 −0.36 | 1.98 | 0.00 |
| Br35 | 2.28 | 1.17 −0.13 1.95 | 0.64 | 0.00 |
| Br46 | 2.55 | 1.37 −0.52 −2.09 | 0.93 | 0.00 |
| Br15 | 3.41 | −3.41 0.23 0.05 | 0.32 | 0.00 |
| Br56 | 3.86 | 1.12 −3.69 −0.07 | 0.68 | 0.00 |
| Br17 | 4.03 | −1.89 1.72 −3.12 | 0.22 | 0.00 |
| Br27 | 4.11 | −1.26 −2.67 2.86 | 0.17 | 0.00 |
| Br10 | 4.34 | −2.47 −1.90 −3.02 | 0.12 | 0.00 |
| Sb66 | 4.52 | −3.80 0.17 −2.44 | 0.19 | 0.00 |
| Br3 | 4.62 | 1.59 −1.11 4.19 | 0.93 | 0.00 |
| Br11 | 4.70 | 1.93 4.06 −1.37 | 0.28 | 0.00 |
| Br1 | 4.75 | −3.06 −3.63 −0.14 | 0.15 | 0.00 |
| Br54 | 4.83 | 3.40 −3.40 −0.44 | 0.30 | 0.00 |
| Br32 | 4.99 | −1.31 1.06 4.69 | 0.44 | 0.00 |
| Br33 | 5.05 | 2.40 −2.35 −3.77 | 0.44 | 0.00 |
| Rb58 | 5.20 | 1.56 3.20 3.79 | 0.31 | 0.00 |
| Br19 | 5.62 | −3.61 4.24 −0.73 | 0.30 | 0.00 |
| Rb62 | 6.13 | 1.62 −4.86 3.38 | 0.44 | 0.00 |
| Br14 | 6.24 | 0.47 3.77 −4.95 | 0.46 | 0.00 |
| Br49 | 6.95 | −4.97 1.06 4.74 | 0.31 | 0.00 |

VASP's levels round the last filled one were these, in eV. The second spin's were the same.

```
 spin component 1
 k-point     1 :       0.1880   -0.1880    0.1670
  band No.  band energies     occupation
    234      -0.7533      1.00000
    235      -0.7034      1.00000
    236      -0.6779      1.00000
    237      -0.6307      1.00000
    238      -0.5763      1.00000
    239      -0.4858      1.00000
    240       0.1114      0.00000
    241       0.3799      0.00000
    242       0.5855      0.00000
    243       0.7095      0.00000
    244       0.8351      0.00000
    245       0.9499      0.00000
```

The mean potential at the atoms differs from the perfect cell's so that +0.205 eV is added to each, and the perfect cell's highest filled level, −0.416 eV, is taken away. The shares are from VASP's projections on the atoms.

| Band | Level (eV) | Filling | Atoms spanned | Largest shares |
|---|---|---|---|---|
| 239 | 0.14 | 1.00 | 5.9 | Br47 24%, Br48 23%, Br26 22% |
| 240 | 0.73 | 0.00 | 7.6 | Sb69 23%, Br22 16%, Br14 15% |

VASP's potentials at the atoms were these, in eV.

```
       1 -69.8708       2 -70.8907       3 -70.0058       4 -69.5811       5 -69.6086
       6 -69.7865       7 -69.5151       8 -69.7460       9 -69.8316      10 -69.3625
      11 -70.5519      12 -69.7207      13 -69.9515      14 -70.4669      15 -69.2727
      16 -69.6508      17 -69.4255      18 -69.3588      19 -70.1984      20 -70.4601
      21 -69.7121      22 -70.4150      23 -69.5621      24 -69.5895      25 -69.7999
      26 -70.2036      27 -69.6635      28 -70.1407      29 -69.9400      30 -69.3108
      31 -69.5473      32 -69.9327      33 -70.4158      34 -70.3527      35 -70.5738
      36 -69.6715      37 -69.8446      38 -69.6325      39 -69.3478      40 -69.9975
      41 -69.6254      42 -69.4950      43 -69.5357      44 -69.8132      45 -69.5946
      46 -70.6853      47 -69.8391      48 -70.1997      49 -69.9227      50 -69.4629
      51 -69.9203      52 -70.2752      53 -69.6731      54 -70.3838      55 -69.7145
      56 -70.1943      57 -16.2260      58 -16.6522      59 -16.1437      60 -16.3376
      61 -16.3489      62 -16.4025      63 -99.2858      64 -99.0220      65 -99.1464
      66 -97.9862      67 -99.1590      68 -98.0633      69 -99.7900      70 -99.3897
      71 -98.1951
```

The point-charge model gives +0.210 eV for the images. Beyond 6.49 Å the 41 far atoms' potentials differ from the model's by +0.201 V, with a scatter of 0.222 V. So E_corr = 0.210 − (+1)(0.201) = +0.010 eV.

E_defect − E_perfect = −1092.0238 − (−1121.2005) = 29.177 eV.

With the second sampling of k the same atoms gave this.

```
   1 F= -.10920527E+04 E0= -.10920527E+04  d E =-.473022E-25  mag=    -0.0000
```

There the difference is −1092.0527 − (−1121.2236) = 29.171 eV. The error bar is √(0.006² + 0.222² + 0.002²), which is rounded to 0.22 eV.

Against the pure elements, with E_F = 0, E_f = 29.177 + (0.010) + (−25.542) + (+1)(−0.898) = 2.75 ± 0.22 eV. It becomes 2.75 + (−2.66) = 0.08 eV when fixed by the rival phases. The first start shown for this charge has a formation energy lower by 0.142 eV, and that one counts.

##### Charge 0

VASP printed this energy after each step of the relaxation, in eV, and then these last iterations.

```
   1 F= -.10885296E+04 E0= -.10885294E+04  d E =-.463789E-03  mag=     0.9929
   1 F= -.10916561E+04 E0= -.10916559E+04  d E =-.109166E+04  mag=     0.9315
   2 F= -.10920079E+04 E0= -.10920079E+04  d E =-.109201E+04  mag=     0.9938
   3 F= -.10920869E+04 E0= -.10920869E+04  d E =-.109209E+04  mag=     0.9769
   4 F= -.10921618E+04 E0= -.10921618E+04  d E =-.109216E+04  mag=     1.0004
   5 F= -.10921848E+04 E0= -.10921848E+04  d E =-.109218E+04  mag=     1.0018
   6 F= -.10921999E+04 E0= -.10921999E+04  d E =-.109220E+04  mag=     1.0008
   7 F= -.10922113E+04 E0= -.10922113E+04  d E =-.109221E+04  mag=     0.9992
   8 F= -.10922238E+04 E0= -.10922238E+04  d E =-.109222E+04  mag=     0.9980
   9 F= -.10922313E+04 E0= -.10922313E+04  d E =-.109223E+04  mag=     1.0048
  10 F= -.10922442E+04 E0= -.10922442E+04  d E =-.109224E+04  mag=     0.9941
  11 F= -.10922506E+04 E0= -.10922506E+04  d E =-.109225E+04  mag=     0.9992
  12 F= -.10922547E+04 E0= -.10922547E+04  d E =-.109225E+04  mag=     1.0004
  13 F= -.10922575E+04 E0= -.10922575E+04  d E =-.109226E+04  mag=     1.0016
  14 F= -.10922594E+04 E0= -.10922594E+04  d E =-.109226E+04  mag=     1.0019
  15 F= -.10922608E+04 E0= -.10922608E+04  d E =-.109226E+04  mag=     0.9997
  16 F= -.10922619E+04 E0= -.10922619E+04  d E =-.109226E+04  mag=     0.9992
   1 F= -.10922628E+04 E0= -.10922628E+04  d E =-.104347E-12  mag=     1.0000

       N       E                     dE             d eps       ncg     rms          rms(c)
...
DAV:   3    -0.109226198607E+04    0.65915E-01   -0.21266E-01  1072   0.832E-01    0.447E-01
DAV:   4    -0.109226342037E+04   -0.14343E-02   -0.68429E-02  1096   0.421E-01    0.445E-01
DAV:   5    -0.109226329581E+04    0.12456E-03   -0.45472E-03  1128   0.116E-01    0.269E-01
DAV:   6    -0.109226300167E+04    0.29414E-03   -0.56562E-04   864   0.481E-02    0.113E-01
DAV:   7    -0.109226282416E+04    0.17751E-03   -0.68600E-04   936   0.604E-02    0.568E-02
DAV:   8    -0.109226278675E+04    0.37412E-04   -0.25627E-04   608   0.459E-02
   1 F= -.10922628E+04 E0= -.10922628E+04  d E =-.104347E-12  mag=     1.0000

  free  energy   TOTEN  =     -1092.26278675 eV
  energy  without entropy=    -1092.26278675  energy(sigma->0) =    -1092.26278675
```

It has 5 holes more than the nominal charges would give. It started from PET-MAD's structure, with the bonds round one or two ions bent to hold the extra charge, slightly shaken. In 18 steps F fell by 3.73 eV, E0 ended at −1092.2628 eV, and the largest force ended at 0.031 eV/Å. The cell's moment is 1.00 μB. The relaxation and the second sampling of k took 62 min of wall time on 16 CPU cores.

Its atoms are Br 1 to 56, Rb 57 to 62 and Sb 63 to 71. These are the relaxed atoms nearest to the defect, and any others that moved far or hold much spin, with the moments that VASP found in their spheres.

| Atom | From the defect (Å) | Offset x, y, z (Å) | Moved (Å) | Moment (μB) |
|---|---|---|---|---|
| Br2 | 1.03 | 0.07 1.02 0.00 | 1.56 | 0.02 |
| Br35 | 2.35 | 1.71 0.41 1.57 | 0.70 | 0.00 |
| Br56 | 3.02 | 0.97 −2.79 −0.63 | 0.49 | 0.00 |
| Br17 | 3.37 | −1.60 1.72 −2.42 | 0.74 | 0.00 |
| Br46 | 3.68 | 2.78 0.79 −2.28 | 1.35 | 0.23 |
| Br15 | 3.72 | −3.71 0.15 0.26 | 0.25 | 0.00 |
| Br27 | 4.26 | −1.17 −2.80 2.99 | 0.06 | 0.00 |
| Br10 | 4.33 | −2.66 −1.80 −2.91 | 0.18 | 0.00 |
| Sb66 | 4.40 | −3.77 0.38 −2.23 | 0.41 | 0.00 |
| Br54 | 4.52 | 3.29 −3.05 −0.56 | 0.21 | 0.00 |
| Br32 | 4.53 | −1.17 0.94 4.28 | 0.09 | 0.00 |
| Br1 | 4.72 | −2.95 −3.68 −0.06 | 0.09 | 0.00 |
| Br11 | 5.03 | 1.96 4.36 −1.56 | 0.14 | 0.01 |
| Rb58 | 5.07 | 1.50 3.28 3.56 | 0.22 | 0.00 |
| Br43 | 5.58 | 5.57 0.11 0.24 | 0.34 | 0.06 |
| Sb71 | 5.61 | 5.14 −0.19 −2.23 | 0.44 | 0.14 |
| Br45 | 7.50 | 6.66 1.66 −3.01 | 0.37 | 0.04 |
| Br38 | 7.80 | 6.90 −2.01 −3.03 | 0.37 | 0.24 |

VASP's levels round the last filled one were these, in eV.

```
 spin component 1
 k-point     1 :       0.1880   -0.1880    0.1670
  band No.  band energies     occupation
    235      -0.7881      1.00000
    236      -0.7395      1.00000
    237      -0.6356      1.00000
    238      -0.6162      1.00000
    239      -0.5890      1.00000
    240      -0.3355      1.00000
    241       0.3269      0.00000
    242       0.5549      0.00000
    243       0.6519      0.00000
    244       0.6961      0.00000
    245       0.7678      0.00000
    246       0.8371      0.00000
 spin component 2
 k-point     1 :       0.1880   -0.1880    0.1670
  band No.  band energies     occupation
    234      -0.7948      1.00000
    235      -0.7703      1.00000
    236      -0.7345      1.00000
    237      -0.6313      1.00000
    238      -0.6132      1.00000
    239      -0.5869      1.00000
    240       0.3138      0.00000
    241       0.3707      0.00000
    242       0.5574      0.00000
    243       0.6527      0.00000
    244       0.6975      0.00000
    245       0.7720      0.00000
```

The mean potential at the atoms differs from the perfect cell's so that +0.190 eV is added to each, and the perfect cell's highest filled level, −0.416 eV, is taken away. The shares are from VASP's projections on the atoms.

| Spin | Band | Level (eV) | Filling | Atoms spanned | Largest shares |
|---|---|---|---|---|---|
| up | 240 | 0.27 | 1.00 | 6.3 | Br38 23%, Br46 23%, Sb71 19% |
| up | 241 | 0.93 | 0.00 | 35.3 | Sb63 6%, Sb67 6%, Sb65 6% |
| down | 239 | 0.02 | 1.00 | 9.2 | Br47 19%, Br19 15%, Br48 14% |
| down | 240 | 0.92 | 0.00 | 34 | Br38 7%, Br46 7%, Sb71 5% |

E_defect − E_perfect = −1092.2628 − (−1121.2005) = 28.938 eV.

With the second sampling of k the same atoms gave this.

```
   1 F= -.10922915E+04 E0= -.10922915E+04  d E =-.212148E-12  mag=     1.0000
```

There the difference is −1092.2915 − (−1121.2236) = 28.932 eV. The error bar is √(0.006² + 0.004²), which is rounded to 0.01 eV.

Against the pure elements, with E_F = 0, E_f = 28.938 + (−25.542) = 3.40 ± 0.01 eV. It becomes 3.40 + (−2.66) = 0.73 eV when fixed by the rival phases.

##### Charge 0, another start, from the atoms of charge +1

VASP printed this energy after each step of the relaxation, in eV, and then these last iterations.

```
   1 F= -.10917673E+04 E0= -.10917673E+04  d E =-.112428E-04  mag=     1.0003
   1 F= -.10918891E+04 E0= -.10918891E+04  d E =-.109189E+04  mag=     1.0008
   2 F= -.10919497E+04 E0= -.10919497E+04  d E =-.109195E+04  mag=     1.0004
   3 F= -.10919686E+04 E0= -.10919686E+04  d E =-.109197E+04  mag=     1.0007
   4 F= -.10919848E+04 E0= -.10919848E+04  d E =-.109198E+04  mag=     1.0005
   5 F= -.10919893E+04 E0= -.10919893E+04  d E =-.109199E+04  mag=     1.0000
   6 F= -.10919938E+04 E0= -.10919938E+04  d E =-.109199E+04  mag=     0.9998
   7 F= -.10919966E+04 E0= -.10919966E+04  d E =-.109200E+04  mag=     0.9998
   8 F= -.10919984E+04 E0= -.10919984E+04  d E =-.109200E+04  mag=     0.9999
   1 F= -.10919998E+04 E0= -.10919998E+04  d E =-.217170E-12  mag=     1.0000

       N       E                     dE             d eps       ncg     rms          rms(c)
...
DAV:   6    -0.109200391710E+04    0.24000E-02   -0.48008E-03  1040   0.134E-01    0.242E-01
DAV:   7    -0.109200085610E+04    0.30610E-02   -0.43936E-03  1192   0.197E-01    0.822E-02
DAV:   8    -0.109200008677E+04    0.76934E-03   -0.37824E-03  1240   0.153E-01    0.148E-01
DAV:   9    -0.109200007689E+04    0.98802E-05   -0.37196E-03  1224   0.123E-01    0.964E-02
DAV:  10    -0.109199988914E+04    0.18774E-03   -0.58138E-04   792   0.611E-02    0.577E-02
DAV:  11    -0.109199981687E+04    0.72272E-04   -0.25704E-04   568   0.402E-02
   1 F= -.10919998E+04 E0= -.10919998E+04  d E =-.217170E-12  mag=     1.0000

  free  energy   TOTEN  =     -1091.99981687 eV
  energy  without entropy=    -1091.99981687  energy(sigma->0) =    -1091.99981687
```

It has 5 holes more than the nominal charges would give. It started from an earlier relaxed structure of charge +1, whose atoms had ended in other places. In 10 steps F fell by 0.23 eV, E0 ended at −1091.9998 eV, and the largest force ended at 0.032 eV/Å. The cell's moment is 1.00 μB. The relaxation and the second sampling of k took 31 min of wall time on 16 CPU cores.

Its atoms are Br 1 to 56, Rb 57 to 62 and Sb 63 to 71. These are the relaxed atoms nearest to the defect, and any others that moved far or hold much spin, with the moments that VASP found in their spheres.

| Atom | From the defect (Å) | Offset x, y, z (Å) | Moved (Å) | Moment (μB) |
|---|---|---|---|---|
| Br2 | 1.18 | 0.61 0.97 −0.29 | 1.98 | 0.01 |
| Br35 | 2.39 | 1.20 −0.17 2.06 | 0.64 | 0.02 |
| Br46 | 2.54 | 1.40 −0.50 −2.06 | 0.90 | 0.00 |
| Br15 | 3.39 | −3.38 0.19 0.04 | 0.35 | 0.00 |
| Br56 | 3.83 | 1.07 −3.68 0.02 | 0.73 | 0.00 |
| Br17 | 4.05 | −1.93 1.70 −3.13 | 0.21 | 0.00 |
| Br27 | 4.15 | −1.29 −2.71 2.87 | 0.18 | 0.00 |
| Br10 | 4.37 | −2.47 −1.92 −3.05 | 0.14 | 0.00 |
| Sb66 | 4.52 | −3.81 0.15 −2.44 | 0.18 | 0.00 |
| Br3 | 4.73 | 1.54 −1.15 4.33 | 0.78 | 0.00 |
| Br54 | 4.73 | 3.33 −3.34 −0.41 | 0.22 | 0.00 |
| Br1 | 4.74 | −3.03 −3.64 −0.17 | 0.15 | 0.00 |
| Br11 | 4.78 | 1.97 4.09 −1.50 | 0.23 | 0.02 |
| Br32 | 4.98 | −1.30 1.05 4.69 | 0.44 | 0.00 |
| Br33 | 5.03 | 2.36 −2.36 −3.77 | 0.45 | 0.00 |
| Br19 | 5.49 | −3.49 4.19 −0.65 | 0.33 | 0.00 |
| Br14 | 6.10 | 0.39 3.57 −4.93 | 0.34 | 0.14 |
| Rb62 | 6.20 | 1.61 −4.85 3.51 | 0.30 | 0.00 |
| Sb69 | 6.73 | 2.15 5.16 −3.75 | 0.09 | 0.15 |
| Br22 | 8.62 | 3.19 −0.42 8.00 | 0.19 | 0.16 |

VASP's levels round the last filled one were these, in eV.

```
 spin component 1
 k-point     1 :       0.1880   -0.1880    0.1670
  band No.  band energies     occupation
    235      -0.7580      1.00000
    236      -0.7336      1.00000
    237      -0.6145      1.00000
    238      -0.5879      1.00000
    239      -0.5416      1.00000
    240      -0.0651      1.00000
    241       0.3555      0.00000
    242       0.5409      0.00000
    243       0.6473      0.00000
    244       0.7659      0.00000
    245       0.8737      0.00000
    246       1.1946      0.00000
 spin component 2
 k-point     1 :       0.1880   -0.1880    0.1670
  band No.  band energies     occupation
    234      -0.7619      1.00000
    235      -0.7478      1.00000
    236      -0.7214      1.00000
    237      -0.6097      1.00000
    238      -0.5794      1.00000
    239      -0.5337      1.00000
    240       0.2976      0.00000
    241       0.4755      0.00000
    242       0.5451      0.00000
    243       0.6501      0.00000
    244       0.7693      0.00000
    245       0.8749      0.00000
```

The mean potential at the atoms differs from the perfect cell's so that +0.173 eV is added to each, and the perfect cell's highest filled level, −0.416 eV, is taken away. The shares are from VASP's projections on the atoms.

| Spin | Band | Level (eV) | Filling | Atoms spanned | Largest shares |
|---|---|---|---|---|---|
| up | 240 | 0.52 | 1.00 | 8.2 | Sb69 19%, Br22 17%, Br14 15% |
| up | 241 | 0.94 | 0.00 | 17.1 | Sb70 16%, Br32 7%, Br51 7% |
| down | 239 | 0.05 | 1.00 | 8.9 | Br19 18%, Br47 17%, Br48 15% |
| down | 240 | 0.89 | 0.00 | 24 | Sb70 12%, Sb69 6%, Br22 5% |

E_defect − E_perfect = −1091.9998 − (−1121.2005) = 29.201 eV.

With the second sampling of k the same atoms gave this.

```
   1 F= -.10920197E+04 E0= -.10920197E+04  d E =-.559651E-18  mag=     1.0000
```

There the difference is −1092.0197 − (−1121.2236) = 29.204 eV. The error bar is √(0.003² + 0.001²), which is rounded to 0.01 eV.

Against the pure elements, with E_F = 0, E_f = 29.201 + (−25.542) = 3.66 ± 0.01 eV. It becomes 3.66 + (−2.66) = 0.99 eV when fixed by the rival phases. The first start shown for this charge has a formation energy lower by 0.263 eV, and that one counts.

##### Charge −1

VASP printed this energy after each step of the relaxation, in eV, and then these last iterations.

```
   1 F= -.10893393E+04 E0= -.10893390E+04  d E =-.575598E-03  mag=     2.0049
   1 F= -.10908262E+04 E0= -.10908262E+04  d E =-.109083E+04  mag=     2.0001
   2 F= -.10911718E+04 E0= -.10911718E+04  d E =-.109117E+04  mag=     1.9991
   3 F= -.10913285E+04 E0= -.10913285E+04  d E =-.109133E+04  mag=     1.9990
   4 F= -.10914112E+04 E0= -.10914112E+04  d E =-.109141E+04  mag=     2.0014
   5 F= -.10914787E+04 E0= -.10914787E+04  d E =-.109148E+04  mag=     1.9995
   6 F= -.10915248E+04 E0= -.10915248E+04  d E =-.109152E+04  mag=     2.0000
   7 F= -.10915789E+04 E0= -.10915789E+04  d E =-.109158E+04  mag=     1.9999
   8 F= -.10916343E+04 E0= -.10916343E+04  d E =-.109163E+04  mag=     2.0000
   9 F= -.10916722E+04 E0= -.10916722E+04  d E =-.109167E+04  mag=     1.9999
  10 F= -.10916935E+04 E0= -.10916935E+04  d E =-.109169E+04  mag=     1.9999
  11 F= -.10917822E+04 E0= -.10917822E+04  d E =-.109178E+04  mag=     1.9999
  12 F= -.10918153E+04 E0= -.10918153E+04  d E =-.109182E+04  mag=     2.0000
  13 F= -.10918359E+04 E0= -.10918359E+04  d E =-.109184E+04  mag=     1.9999
  14 F= -.10918537E+04 E0= -.10918537E+04  d E =-.109185E+04  mag=     2.0002
  15 F= -.10918719E+04 E0= -.10918719E+04  d E =-.109187E+04  mag=     2.0000
  16 F= -.10918900E+04 E0= -.10918900E+04  d E =-.109189E+04  mag=     1.9996
  17 F= -.10919049E+04 E0= -.10919048E+04  d E =-.109190E+04  mag=     1.9998
  18 F= -.10919191E+04 E0= -.10919191E+04  d E =-.109192E+04  mag=     1.9998
  19 F= -.10919272E+04 E0= -.10919272E+04  d E =-.109193E+04  mag=     1.9985
  20 F= -.10919351E+04 E0= -.10919351E+04  d E =-.109194E+04  mag=     1.9997
  21 F= -.10919390E+04 E0= -.10919390E+04  d E =-.109194E+04  mag=     1.9999
  22 F= -.10919423E+04 E0= -.10919423E+04  d E =-.109194E+04  mag=     1.9999
   1 F= -.10919438E+04 E0= -.10919438E+04  d E =-.120128E-04  mag=     1.9997
   1 F= -.10918572E+04 E0= -.10918572E+04  d E =-.522507E-10  mag=    -0.0001
   1 F= -.10919661E+04 E0= -.10919661E+04  d E =-.396533E-10  mag=     0.0000

       N       E                     dE             d eps       ncg     rms          rms(c)
...
DAV:   9    -0.109195223670E+04   -0.86830E-02   -0.78764E-02  1176   0.558E-01    0.590E-01
DAV:  10    -0.109195932309E+04   -0.70864E-02   -0.25028E-02  1320   0.333E-01    0.254E-01
DAV:  11    -0.109196514497E+04   -0.58219E-02   -0.88373E-03  1072   0.248E-01    0.138E-01
DAV:  12    -0.109196590286E+04   -0.75789E-03   -0.57535E-03  1272   0.182E-01    0.120E-01
DAV:  13    -0.109196612357E+04   -0.22071E-03   -0.23686E-03  1232   0.121E-01    0.664E-02
DAV:  14    -0.109196614049E+04   -0.16922E-04   -0.58978E-04   912   0.621E-02
   1 F= -.10919661E+04 E0= -.10919661E+04  d E =-.396533E-10  mag=     0.0000

  free  energy   TOTEN  =     -1091.96614049 eV
  energy  without entropy=    -1091.96614049  energy(sigma->0) =    -1091.96614049
```

It started from the perfect crystal's positions, with the bonds round one or two ions bent to hold the extra charge, slightly shaken. In 26 steps F fell by 2.63 eV, E0 ended at −1091.9661 eV, and the largest force ended at 0.093 eV/Å. The cell's moment is 0.00 μB. The relaxation and the second sampling of k took 62 min of wall time on 16 CPU cores.

Its atoms are Br 1 to 56, Rb 57 to 62 and Sb 63 to 71. These are the relaxed atoms nearest to the defect, and any others that moved far or hold much spin, with the moments that VASP found in their spheres.

| Atom | From the defect (Å) | Offset x, y, z (Å) | Moved (Å) | Moment (μB) |
|---|---|---|---|---|
| Br35 | 2.60 | 1.53 0.18 2.09 | 0.56 | −0.03 |
| Br2 | 2.61 | 1.57 2.02 0.52 | 1.99 | −0.03 |
| Br56 | 2.92 | 0.68 −2.76 −0.69 | 0.54 | 0.01 |
| Br15 | 3.34 | −3.33 0.13 0.13 | 0.44 | 0.00 |
| Br46 | 3.48 | 2.38 0.29 −2.52 | 1.04 | 0.22 |
| Br17 | 3.92 | −1.91 1.65 −2.99 | 0.18 | 0.00 |
| Br27 | 4.17 | −1.18 −2.76 2.90 | 0.06 | 0.00 |
| Br54 | 4.31 | 2.98 −3.08 −0.48 | 0.25 | 0.00 |
| Br10 | 4.36 | −2.46 −1.96 −3.02 | 0.14 | 0.00 |
| Sb66 | 4.46 | −3.79 0.10 −2.35 | 0.27 | 0.00 |
| Br32 | 4.47 | −1.24 0.97 4.18 | 0.09 | 0.00 |
| Br1 | 4.77 | −3.01 −3.69 −0.14 | 0.11 | −0.01 |
| Br11 | 4.84 | 1.94 4.21 −1.38 | 0.11 | −0.03 |
| Rb58 | 5.22 | 1.51 3.30 3.76 | 0.35 | 0.00 |
| Sb71 | 5.50 | 4.94 0.47 −2.36 | 0.37 | 0.14 |
| Br38 | 6.77 | 5.79 −1.81 −3.00 | 0.73 | 0.04 |
| Sb69 | 6.78 | 2.19 5.12 −3.86 | 0.04 | −0.11 |
| Br45 | 7.99 | 7.22 1.63 −2.99 | 0.25 | 0.20 |

VASP's levels round the last filled one were these, in eV.

```
 spin component 1
 k-point     1 :       0.1880   -0.1880    0.1670
  band No.  band energies     occupation
    235      -0.7500      1.00000
    236      -0.7093      1.00000
    237      -0.6671      1.00000
    238      -0.5967      1.00000
    239      -0.5477      1.00000
    240      -0.3192      1.00000
    241       0.2646      0.00000
    242       0.4925      0.00000
    243       0.5495      0.00000
    244       0.6443      0.00000
    245       0.6960      0.00000
    246       0.8223      0.00000
 spin component 2
 k-point     1 :       0.1880   -0.1880    0.1670
  band No.  band energies     occupation
    235      -0.7543      1.00000
    236      -0.7168      1.00000
    237      -0.6682      1.00000
    238      -0.6001      1.00000
    239      -0.5546      1.00000
    240       0.0880      1.00000
    241       0.3331      0.00000
    242       0.4056      0.00000
    243       0.5331      0.00000
    244       0.6252      0.00000
    245       0.6906      0.00000
    246       0.8193      0.00000
```

The mean potential at the atoms differs from the perfect cell's so that +0.164 eV is added to each, and the perfect cell's highest filled level, −0.416 eV, is taken away. The shares are from VASP's projections on the atoms.

| Spin | Band | Level (eV) | Filling | Atoms spanned | Largest shares |
|---|---|---|---|---|---|
| up | 240 | 0.26 | 1.00 | 6 | Br45 24%, Br46 24%, Sb71 20% |
| up | 241 | 0.84 | 0.00 | 32.9 | Sb69 8%, Br22 6%, Br14 5% |
| down | 240 | 0.67 | 1.00 | 16.1 | Sb69 15%, Br22 11%, Br14 9% |
| down | 241 | 0.91 | 0.00 | 8.5 | Br46 21%, Br45 19%, Sb71 16% |

The defect, or an ion beside it, has given up one or more of the electrons that its nominal charge would keep. The orbital that holds the electron, or part of it, spans 16.1 atoms and lies near the conduction band's edge, so the electron has gone to the band. From this start the defect doesn't localise that carrier, so this isn't counted as a charge state of its own. The carrier is taken as free, which leaves out any weaker binding.

##### Charge −2

VASP printed this energy after each step of the relaxation, in eV, and then these last iterations.

```
   1 F= -.10904311E+04 E0= -.10904311E+04  d E =-.555355E-04  mag=     1.0009
   1 F= -.10908276E+04 E0= -.10908275E+04  d E =-.109083E+04  mag=     0.9980
   2 F= -.10911857E+04 E0= -.10911856E+04  d E =-.109119E+04  mag=     1.0027
   3 F= -.10907509E+04 E0= -.10907508E+04  d E =-.109075E+04  mag=    -1.0010
   4 F= -.10913571E+04 E0= -.10913561E+04  d E =-.109136E+04  mag=     0.8948
   5 F= -.10915227E+04 E0= -.10915226E+04  d E =-.109152E+04  mag=     1.0115
   6 F= -.10915724E+04 E0= -.10915723E+04  d E =-.109157E+04  mag=     0.9797
   7 F= -.10915977E+04 E0= -.10915976E+04  d E =-.109160E+04  mag=     0.9921
   8 F= -.10916081E+04 E0= -.10916081E+04  d E =-.109161E+04  mag=     0.9677
   9 F= -.10916199E+04 E0= -.10916198E+04  d E =-.109162E+04  mag=     0.9880
  10 F= -.10916270E+04 E0= -.10916270E+04  d E =-.109163E+04  mag=     0.9969
  11 F= -.10916293E+04 E0= -.10916292E+04  d E =-.109163E+04  mag=     0.9989
  12 F= -.10916401E+04 E0= -.10916400E+04  d E =-.109164E+04  mag=     1.0016
  13 F= -.10916461E+04 E0= -.10916461E+04  d E =-.109165E+04  mag=     0.9902
  14 F= -.10916545E+04 E0= -.10916545E+04  d E =-.109165E+04  mag=     1.0001
  15 F= -.10916613E+04 E0= -.10916613E+04  d E =-.109166E+04  mag=     0.9957
  16 F= -.10916662E+04 E0= -.10916662E+04  d E =-.109167E+04  mag=     0.9938
   1 F= -.10916699E+04 E0= -.10916699E+04  d E =-.669546E-04  mag=     0.9986
   1 F= -.10916602E+04 E0= -.10916602E+04  d E =-.358277E-04  mag=     1.0019
   1 F= -.10916726E+04 E0= -.10916726E+04  d E =-.510407E-04  mag=     0.9990

       N       E                     dE             d eps       ncg     rms          rms(c)
...
DAV:   6    -0.109167337421E+04    0.10712E-01   -0.32758E-02  1088   0.364E-01    0.876E-01
DAV:   7    -0.109167218122E+04    0.11930E-02   -0.34128E-02  1088   0.321E-01    0.350E-01
DAV:   8    -0.109167216094E+04    0.20275E-04   -0.51364E-03  1176   0.146E-01    0.237E-01
DAV:   9    -0.109167245039E+04   -0.28945E-03   -0.25942E-03  1144   0.908E-02    0.828E-02
DAV:  10    -0.109167259973E+04   -0.14933E-03   -0.90966E-04   920   0.920E-02    0.514E-02
DAV:  11    -0.109167262449E+04   -0.24767E-04   -0.11174E-03  1016   0.680E-02
   1 F= -.10916726E+04 E0= -.10916726E+04  d E =-.510407E-04  mag=     0.9990

  free  energy   TOTEN  =     -1091.67262449 eV
  energy  without entropy=    -1091.67257345  energy(sigma->0) =    -1091.67259897
```

It started from the perfect crystal's positions, with the bonds round one or two ions bent to hold the extra charge, slightly shaken. In 20 steps F fell by 1.24 eV, E0 ended at −1091.6726 eV, and the largest force ended at 0.047 eV/Å. The cell's moment is 1.00 μB. The relaxation and the second sampling of k took 64 min of wall time on 16 CPU cores.

Its atoms are Br 1 to 56, Rb 57 to 62 and Sb 63 to 71. These are the relaxed atoms nearest to the defect, and any others that moved far or hold much spin, with the moments that VASP found in their spheres.

| Atom | From the defect (Å) | Offset x, y, z (Å) | Moved (Å) | Moment (μB) |
|---|---|---|---|---|
| Br46 | 1.26 | 0.67 0.66 −0.84 | 1.47 | 0.00 |
| Br2 | 2.31 | −0.46 2.23 0.41 | 0.31 | 0.00 |
| Br35 | 2.90 | 1.48 −0.47 2.45 | 0.79 | 0.02 |
| Br56 | 3.33 | 0.93 −3.14 −0.58 | 0.11 | 0.00 |
| Br15 | 3.45 | −3.45 −0.01 −0.06 | 0.37 | 0.00 |
| Br27 | 3.97 | −1.10 −2.70 2.70 | 0.25 | 0.01 |
| Br17 | 4.18 | −2.18 1.63 −3.17 | 0.24 | 0.01 |
| Br10 | 4.45 | −2.36 −1.99 −3.21 | 0.30 | 0.00 |
| Br32 | 4.58 | −1.19 0.93 4.32 | 0.09 | 0.01 |
| Br54 | 4.59 | 3.27 −3.19 −0.51 | 0.06 | 0.00 |
| Sb66 | 4.67 | −3.91 −0.10 −2.54 | 0.27 | 0.00 |
| Rb58 | 4.79 | 1.58 3.04 3.34 | 0.14 | 0.00 |
| Br1 | 4.79 | −2.96 −3.76 −0.26 | 0.24 | 0.01 |
| Br11 | 4.97 | 2.03 4.31 −1.39 | 0.09 | 0.00 |

VASP's levels round the last filled one were these, in eV.

```
 spin component 1
 k-point     1 :       0.1880   -0.1880    0.1670
  band No.  band energies     occupation
    236      -0.6368      1.00000
    237      -0.6006      1.00000
    238      -0.5573      1.00000
    239      -0.5318      1.00000
    240      -0.3325      1.00000
    241       0.2883      0.99949
    242       0.5354      0.00000
    243       0.5521      0.00000
    244       0.6364      0.00000
    245       0.7617      0.00000
    246       1.0358      0.00000
    247       1.5368      0.00000
 spin component 2
 k-point     1 :       0.1880   -0.1880    0.1670
  band No.  band energies     occupation
    235      -0.6813      1.00000
    236      -0.6285      1.00000
    237      -0.5912      1.00000
    238      -0.5523      1.00000
    239      -0.5239      1.00000
    240      -0.2997      1.00000
    241       0.3812      0.00051
    242       0.6133      0.00000
    243       0.6278      0.00000
    244       0.7150      0.00000
    245       0.7997      0.00000
    246       1.0473      0.00000
```

The mean potential at the atoms differs from the perfect cell's so that +0.114 eV is added to each, and the perfect cell's highest filled level, −0.416 eV, is taken away. The shares are from VASP's projections on the atoms.

| Spin | Band | Level (eV) | Filling | Atoms spanned | Largest shares |
|---|---|---|---|---|---|
| up | 240 | 0.20 | 1.00 | 5.6 | Br35 38%, Br46 9%, Br22 8% |
| up | 241 | 0.82 | 1.00 | 27.7 | Sb65 9%, Sb63 8%, Br41 4% |
| up | 242 | 1.07 | 0.00 | 19.8 | Sb63 12%, Sb67 8%, Br44 6% |
| down | 240 | 0.23 | 1.00 | 5.5 | Br35 39%, Br46 9%, Br22 8% |
| down | 241 | 0.91 | 0.00 | 33.3 | Sb65 7%, Sb63 7%, Sb67 5% |

The defect, or an ion beside it, has given up one or more of the electrons that its nominal charge would keep. The orbital that holds the electron, or part of it, spans 27.7 atoms and lies near the conduction band's edge, so the electron has gone to the band. From this start the defect doesn't localise that carrier, so this isn't counted as a charge state of its own. The carrier is taken as free, which leaves out any weaker binding.

##### Charge −3

VASP printed this energy after each step of the relaxation, in eV, and then these last iterations.

```
   1 F= -.10900708E+04 E0= -.10900708E+04  d E =-.672927E-04  mag=     1.9988
   1 F= -.10904970E+04 E0= -.10904932E+04  d E =-.109050E+04  mag=     1.6225
   2 F= -.10907434E+04 E0= -.10907393E+04  d E =-.109074E+04  mag=     0.4211
   3 F= -.10909059E+04 E0= -.10909059E+04  d E =-.109091E+04  mag=    -0.0000
   4 F= -.10893384E+04 E0= -.10893384E+04  d E =-.108934E+04  mag=     0.0000
   5 F= -.10911110E+04 E0= -.10911110E+04  d E =-.109111E+04  mag=     0.0000
   6 F= -.10912035E+04 E0= -.10912035E+04  d E =-.109120E+04  mag=     0.0000
   7 F= -.10912439E+04 E0= -.10912439E+04  d E =-.109124E+04  mag=     0.0000
   8 F= -.10912715E+04 E0= -.10912715E+04  d E =-.109127E+04  mag=    -0.0000
   9 F= -.10912811E+04 E0= -.10912811E+04  d E =-.109128E+04  mag=    -0.0000
  10 F= -.10912983E+04 E0= -.10912983E+04  d E =-.109130E+04  mag=    -0.0000
  11 F= -.10913035E+04 E0= -.10913035E+04  d E =-.109130E+04  mag=    -0.0000
  12 F= -.10913156E+04 E0= -.10913156E+04  d E =-.109132E+04  mag=    -0.0000
  13 F= -.10913148E+04 E0= -.10913148E+04  d E =-.109131E+04  mag=    -0.0000
  14 F= -.10913331E+04 E0= -.10913331E+04  d E =-.109133E+04  mag=    -0.0000
  15 F= -.10913222E+04 E0= -.10913222E+04  d E =-.109132E+04  mag=    -0.0000
  16 F= -.10913387E+04 E0= -.10913387E+04  d E =-.109134E+04  mag=    -0.0000
  17 F= -.10913410E+04 E0= -.10913410E+04  d E =-.109134E+04  mag=    -0.0000
  18 F= -.10913121E+04 E0= -.10913121E+04  d E =-.109131E+04  mag=    -0.0000
  19 F= -.10913463E+04 E0= -.10913463E+04  d E =-.109135E+04  mag=    -0.0000
  20 F= -.10913463E+04 E0= -.10913463E+04  d E =-.109135E+04  mag=    -0.0000
  21 F= -.10913469E+04 E0= -.10913469E+04  d E =-.109135E+04  mag=     0.0000
  22 F= -.10912389E+04 E0= -.10912389E+04  d E =-.109124E+04  mag=     0.0000
  23 F= -.10913432E+04 E0= -.10913432E+04  d E =-.109134E+04  mag=     0.0000
  24 F= -.10913452E+04 E0= -.10913452E+04  d E =-.109135E+04  mag=     0.0000
   1 F= -.10913467E+04 E0= -.10913467E+04  d E =-.971695E-17  mag=    -0.0000

       N       E                     dE             d eps       ncg     rms          rms(c)
DAV:   1    -0.109134669299E+04   -0.10913E+04   -0.28042E-04   560   0.130E-02    0.199E-02
DAV:   2    -0.109134669100E+04    0.19976E-05   -0.17682E-05   544   0.679E-03    0.196E-02
DAV:   3    -0.109134669009E+04    0.90824E-06   -0.53177E-06   560   0.296E-03
   1 F= -.10913467E+04 E0= -.10913467E+04  d E =-.971695E-17  mag=    -0.0000

  free  energy   TOTEN  =     -1091.34669009 eV
  energy  without entropy=    -1091.34669009  energy(sigma->0) =    -1091.34669009
```

It started from the perfect crystal's positions, with the bonds round one or two ions bent to hold the extra charge, slightly shaken. In 26 steps F fell by 1.28 eV, E0 ended at −1091.3467 eV, and the largest force ended at 0.066 eV/Å. The cell's moment is 0.00 μB. The relaxation and the second sampling of k took 111 min of wall time on 16 CPU cores.

Its atoms are Br 1 to 56, Rb 57 to 62 and Sb 63 to 71. These are the relaxed atoms nearest to the defect, and any others that moved far or hold much spin, with the moments that VASP found in their spheres.

| Atom | From the defect (Å) | Offset x, y, z (Å) | Moved (Å) | Moment (μB) |
|---|---|---|---|---|
| Br46 | 1.18 | 0.58 0.68 −0.76 | 1.59 | 0.00 |
| Br2 | 2.46 | −0.42 2.38 0.43 | 0.16 | 0.00 |
| Br35 | 2.90 | 1.49 −0.39 2.46 | 0.78 | 0.00 |
| Br56 | 3.31 | 1.01 −3.11 −0.51 | 0.17 | 0.00 |
| Br15 | 3.40 | −3.40 0.01 −0.02 | 0.39 | 0.00 |
| Br27 | 3.98 | −1.14 −2.66 2.73 | 0.23 | 0.00 |
| Br17 | 4.12 | −2.12 1.66 −3.11 | 0.14 | 0.00 |
| Br10 | 4.41 | −2.32 −1.95 −3.20 | 0.30 | 0.00 |
| Br32 | 4.58 | −1.21 0.95 4.32 | 0.09 | 0.00 |
| Sb66 | 4.60 | −3.86 −0.05 −2.51 | 0.23 | 0.00 |
| Br54 | 4.70 | 3.37 −3.24 −0.49 | 0.13 | 0.00 |
| Br1 | 4.81 | −3.00 −3.74 −0.28 | 0.25 | 0.00 |
| Rb58 | 4.90 | 1.60 3.08 3.45 | 0.06 | 0.00 |
| Br11 | 4.98 | 2.03 4.31 −1.46 | 0.04 | 0.00 |

VASP's levels round the last filled one were these, in eV. The second spin's were the same.

```
 spin component 1
 k-point     1 :       0.1880   -0.1880    0.1670
  band No.  band energies     occupation
    236      -0.6411      1.00000
    237      -0.6033      1.00000
    238      -0.5469      1.00000
    239      -0.5196      1.00000
    240      -0.2977      1.00000
    241       0.2656      1.00000
    242       0.5094      0.00000
    243       0.5590      0.00000
    244       0.6314      0.00000
    245       0.7458      0.00000
    246       1.0621      0.00000
    247       1.5244      0.00000
```

The mean potential at the atoms differs from the perfect cell's so that +0.081 eV is added to each, and the perfect cell's highest filled level, −0.416 eV, is taken away. The shares are from VASP's projections on the atoms.

| Band | Level (eV) | Filling | Atoms spanned | Largest shares |
|---|---|---|---|---|
| 240 | 0.20 | 1.00 | 6.1 | Br35 36%, Br46 9%, Br14 8% |
| 241 | 0.76 | 1.00 | 30.6 | Sb63 8%, Sb65 7%, Sb67 4% |
| 242 | 1.01 | 0.00 | 15.6 | Sb67 14%, Sb63 9%, Br27 7% |

The defect, or an ion beside it, has given up one or more of the electrons that its nominal charge would keep. The orbital that holds the electron, or part of it, spans 30.6 atoms and lies near the conduction band's edge, so the electron has gone to the band. From this start the defect doesn't localise that carrier, so this isn't counted as a charge state of its own. The carrier is taken as free, which leaves out any weaker binding.

##### Charge −4

VASP printed this energy after each step of the relaxation, in eV, and then these last iterations.

```
   1 F= -.10894998E+04 E0= -.10894998E+04  d E =-.352884E-04  mag=     0.9971
   1 F= -.10901325E+04 E0= -.10901325E+04  d E =-.109013E+04  mag=     1.0005
   2 F= -.10903521E+04 E0= -.10903521E+04  d E =-.109035E+04  mag=     0.9997
   3 F= -.10904715E+04 E0= -.10904713E+04  d E =-.109047E+04  mag=     0.9995
   4 F= -.10905422E+04 E0= -.10905420E+04  d E =-.109054E+04  mag=     0.9997
   5 F= -.10906074E+04 E0= -.10906074E+04  d E =-.109061E+04  mag=     0.9997
   6 F= -.10906351E+04 E0= -.10906351E+04  d E =-.109064E+04  mag=     0.9996
   7 F= -.10906773E+04 E0= -.10906773E+04  d E =-.109068E+04  mag=     0.9995
   8 F= -.10907163E+04 E0= -.10907163E+04  d E =-.109072E+04  mag=     0.9999
   9 F= -.10907651E+04 E0= -.10907651E+04  d E =-.109077E+04  mag=     0.9987
  10 F= -.10907850E+04 E0= -.10907850E+04  d E =-.109078E+04  mag=     0.9998
  11 F= -.10908269E+04 E0= -.10908269E+04  d E =-.109083E+04  mag=     0.9997
  12 F= -.10908652E+04 E0= -.10908652E+04  d E =-.109087E+04  mag=     1.0010
  13 F= -.10909000E+04 E0= -.10909000E+04  d E =-.109090E+04  mag=     1.0000
  14 F= -.10909517E+04 E0= -.10909517E+04  d E =-.109095E+04  mag=     0.9999
  15 F= -.10909913E+04 E0= -.10909913E+04  d E =-.109099E+04  mag=     1.0003
  16 F= -.10911038E+04 E0= -.10911038E+04  d E =-.109110E+04  mag=     0.9997
  17 F= -.10912041E+04 E0= -.10912041E+04  d E =-.109120E+04  mag=     1.0002
  18 F= -.10913223E+04 E0= -.10913223E+04  d E =-.109132E+04  mag=     0.9997
  19 F= -.10913462E+04 E0= -.10913462E+04  d E =-.109135E+04  mag=     1.0000
  20 F= -.10914227E+04 E0= -.10914227E+04  d E =-.109142E+04  mag=     1.0001
  21 F= -.10914480E+04 E0= -.10914480E+04  d E =-.109145E+04  mag=     1.0001
  22 F= -.10914703E+04 E0= -.10914703E+04  d E =-.109147E+04  mag=     0.9998
  23 F= -.10914836E+04 E0= -.10914836E+04  d E =-.109148E+04  mag=     0.9998
  24 F= -.10914926E+04 E0= -.10914926E+04  d E =-.109149E+04  mag=     1.0001
  25 F= -.10914964E+04 E0= -.10914964E+04  d E =-.109150E+04  mag=     0.9999
  26 F= -.10914996E+04 E0= -.10914996E+04  d E =-.109150E+04  mag=     1.0000
  27 F= -.10915011E+04 E0= -.10915011E+04  d E =-.109150E+04  mag=     1.0000
   1 F= -.10915025E+04 E0= -.10915025E+04  d E =-.444869E-06  mag=     1.0000

       N       E                     dE             d eps       ncg     rms          rms(c)
...
DAV:   3    -0.109150388821E+04    0.71417E-01   -0.25302E-01  1072   0.862E-01    0.490E-01
DAV:   4    -0.109150376675E+04    0.12147E-03   -0.76125E-02  1080   0.446E-01    0.428E-01
DAV:   5    -0.109150341708E+04    0.34967E-03   -0.55824E-03  1264   0.128E-01    0.283E-01
DAV:   6    -0.109150284798E+04    0.56910E-03   -0.90626E-04  1040   0.591E-02    0.116E-01
DAV:   7    -0.109150254139E+04    0.30658E-03   -0.99842E-04  1016   0.729E-02    0.635E-02
DAV:   8    -0.109150247387E+04    0.67525E-04   -0.43966E-04   720   0.579E-02
   1 F= -.10915025E+04 E0= -.10915025E+04  d E =-.444869E-06  mag=     1.0000

  free  energy   TOTEN  =     -1091.50247387 eV
  energy  without entropy=    -1091.50247342  energy(sigma->0) =    -1091.50247364
```

It started from the perfect crystal's positions, with the bonds round one or two ions bent to hold the extra charge, slightly shaken. In 29 steps F fell by 2.00 eV, E0 ended at −1091.5025 eV, and the largest force ended at 0.032 eV/Å. The cell's moment is 1.00 μB. The relaxation and the second sampling of k took 102 min of wall time on 16 CPU cores.

Its atoms are Br 1 to 56, Rb 57 to 62 and Sb 63 to 71. These are the relaxed atoms nearest to the defect, and any others that moved far or hold much spin, with the moments that VASP found in their spheres.

| Atom | From the defect (Å) | Offset x, y, z (Å) | Moved (Å) | Moment (μB) |
|---|---|---|---|---|
| Br2 | 2.68 | 1.55 2.10 0.63 | 1.95 | 0.02 |
| Br35 | 2.75 | 1.51 0.22 2.28 | 0.71 | 0.04 |
| Br46 | 3.19 | 2.27 0.04 −2.25 | 0.86 | 0.00 |
| Br15 | 3.22 | −3.22 0.03 0.17 | 0.58 | 0.00 |
| Br56 | 3.24 | 0.75 −3.13 −0.38 | 0.19 | 0.00 |
| Br17 | 3.66 | −1.65 1.68 −2.80 | 0.48 | 0.00 |
| Br27 | 4.13 | −1.21 −2.69 2.89 | 0.10 | 0.06 |
| Sb66 | 4.30 | −3.62 0.21 −2.31 | 0.43 | 0.00 |
| Br10 | 4.40 | −2.44 −1.88 −3.14 | 0.21 | 0.00 |
| Br54 | 4.50 | 3.08 −3.26 −0.40 | 0.14 | 0.00 |
| Br32 | 4.51 | −1.26 1.03 4.20 | 0.12 | 0.00 |
| Br11 | 4.66 | 1.91 3.99 −1.46 | 0.29 | 0.01 |
| Br1 | 4.81 | −3.02 −3.74 −0.25 | 0.22 | 0.05 |
| Br43 | 5.22 | 5.21 0.32 0.15 | 0.20 | 0.00 |
| Rb58 | 5.31 | 1.50 3.32 3.87 | 0.46 | 0.00 |
| Sb71 | 5.36 | 4.78 0.58 −2.36 | 0.53 | 0.00 |
| Br33 | 5.56 | 2.14 −2.98 −4.18 | 0.40 | 0.00 |
| Br49 | 6.47 | −4.94 0.86 4.09 | 0.38 | 0.00 |
| Br38 | 6.58 | 5.58 −1.78 −3.00 | 0.95 | 0.00 |
| Br47 | 6.94 | 5.43 4.21 −0.97 | 0.40 | 0.00 |
| Br18 | 7.25 | −7.04 0.47 −1.67 | 0.60 | 0.00 |
| Br45 | 8.24 | 7.71 1.17 −2.66 | 0.97 | 0.00 |
| Sb68 | 9.02 | 9.01 0.20 −0.33 | 0.36 | 0.00 |

VASP's levels round the last filled one were these, in eV.

```
 spin component 1
 k-point     1 :       0.1880   -0.1880    0.1670
  band No.  band energies     occupation
    237      -0.6008      1.00000
    238      -0.5628      1.00000
    239      -0.5234      1.00000
    240      -0.3632      1.00000
    241      -0.0103      1.00000
    242       0.1958      1.00000
    243       0.3706      0.00000
    244       0.5404      0.00000
    245       0.5560      0.00000
    246       0.7195      0.00000
    247       1.5539      0.00000
    248       1.7763      0.00000
 spin component 2
 k-point     1 :       0.1880   -0.1880    0.1670
  band No.  band energies     occupation
    236      -0.6543      1.00000
    237      -0.5883      1.00000
    238      -0.5540      1.00000
    239      -0.5188      1.00000
    240      -0.3566      1.00000
    241       0.1030      1.00000
    242       0.3231      0.00000
    243       0.4332      0.00000
    244       0.5473      0.00000
    245       0.5941      0.00000
    246       0.7252      0.00000
    247       1.5581      0.00000
```

The mean potential at the atoms differs from the perfect cell's so that +0.071 eV is added to each, and the perfect cell's highest filled level, −0.416 eV, is taken away. The shares are from VASP's projections on the atoms.

| Spin | Band | Level (eV) | Filling | Atoms spanned | Largest shares |
|---|---|---|---|---|---|
| up | 240 | 0.12 | 1.00 | 6.8 | Br45 25%, Br46 23%, Sb71 15% |
| up | 241 | 0.48 | 1.00 | 18 | Sb69 12%, Br22 11%, Br14 9% |
| up | 242 | 0.68 | 1.00 | 20.7 | Sb67 13%, Br27 7%, Br9 6% |
| up | 243 | 0.86 | 0.00 | 16.4 | Sb63 15%, Br44 7%, Br8 7% |
| down | 240 | 0.13 | 1.00 | 6.7 | Br45 25%, Br46 23%, Sb71 15% |
| down | 241 | 0.59 | 1.00 | 27.8 | Br22 9%, Sb69 9%, Br14 7% |
| down | 242 | 0.81 | 0.00 | 24.3 | Sb69 9%, Br22 8%, Br14 7% |

The defect, or an ion beside it, has given up one or more of the electrons that its nominal charge would keep. The orbital that holds the electron, or part of it, spans 20.7 atoms and lies near the conduction band's edge, so the electron has gone to the band. From this start the defect doesn't localise that carrier, so this isn't counted as a charge state of its own. The carrier is taken as free, which leaves out any weaker binding.

##### Charge −5

VASP printed this energy after each step of the relaxation, in eV, and then these last iterations.

```
   1 F= -.10885362E+04 E0= -.10885340E+04  d E =-.441227E-02
   1 F= -.10893798E+04 E0= -.10893794E+04  d E =-.108938E+04
   2 F= -.10898272E+04 E0= -.10898272E+04  d E =-.108983E+04
   3 F= -.10899889E+04 E0= -.10899889E+04  d E =-.108999E+04
   4 F= -.10900352E+04 E0= -.10900352E+04  d E =-.109004E+04
   5 F= -.10901749E+04 E0= -.10901749E+04  d E =-.109017E+04
   6 F= -.10902823E+04 E0= -.10902823E+04  d E =-.109028E+04
   7 F= -.10904097E+04 E0= -.10904097E+04  d E =-.109041E+04
   8 F= -.10905416E+04 E0= -.10905416E+04  d E =-.109054E+04
   9 F= -.10906484E+04 E0= -.10906484E+04  d E =-.109065E+04
  10 F= -.10907463E+04 E0= -.10907463E+04  d E =-.109075E+04
  11 F= -.10909151E+04 E0= -.10909151E+04  d E =-.109092E+04
  12 F= -.10910274E+04 E0= -.10910274E+04  d E =-.109103E+04
  13 F= -.10910258E+04 E0= -.10910258E+04  d E =-.109103E+04
  14 F= -.10911413E+04 E0= -.10911413E+04  d E =-.109114E+04
  15 F= -.10911648E+04 E0= -.10911648E+04  d E =-.109116E+04
  16 F= -.10911989E+04 E0= -.10911989E+04  d E =-.109120E+04
  17 F= -.10912107E+04 E0= -.10912107E+04  d E =-.109121E+04
  18 F= -.10912247E+04 E0= -.10912247E+04  d E =-.109122E+04
  19 F= -.10912308E+04 E0= -.10912308E+04  d E =-.109123E+04
  20 F= -.10912357E+04 E0= -.10912357E+04  d E =-.109124E+04
  21 F= -.10912382E+04 E0= -.10912382E+04  d E =-.109124E+04
   1 F= -.10912401E+04 E0= -.10912401E+04  d E =-.602041E-08

       N       E                     dE             d eps       ncg     rms          rms(c)
...
DAV:   3    -0.109126375931E+04    0.74951E-01   -0.78457E-01   536   0.117E+00    0.971E-01
DAV:   4    -0.109123926843E+04    0.24491E-01   -0.37053E-01   544   0.785E-01    0.521E-01
DAV:   5    -0.109124054060E+04   -0.12722E-02   -0.52517E-02   536   0.358E-01    0.284E-01
DAV:   6    -0.109124055105E+04   -0.10449E-04   -0.71131E-03   536   0.133E-01    0.279E-01
DAV:   7    -0.109124015311E+04    0.39794E-03   -0.21377E-03   536   0.826E-02    0.756E-02
DAV:   8    -0.109124014253E+04    0.10580E-04   -0.79065E-04   520   0.546E-02
   1 F= -.10912401E+04 E0= -.10912401E+04  d E =-.602041E-08

  free  energy   TOTEN  =     -1091.24014253 eV
  energy  without entropy=    -1091.24014252  energy(sigma->0) =    -1091.24014252
```

It started from the perfect crystal's positions, slightly shaken. In 23 steps F fell by 2.70 eV, E0 ended at −1091.2401 eV, and the largest force ended at 0.035 eV/Å. Its electrons are even in number, and this run had no unpaired spins. The relaxation and the second sampling of k took 53 min of wall time on 16 CPU cores.

Its atoms are Br 1 to 56, Rb 57 to 62 and Sb 63 to 71. These are the relaxed atoms nearest to the defect, and any others that moved far.

| Atom | From the defect (Å) | Offset x, y, z (Å) | Moved (Å) |
|---|---|---|---|
| Br2 | 2.69 | 1.61 2.06 0.63 | 2.02 |
| Br35 | 2.82 | 1.51 0.16 2.38 | 0.75 |
| Br46 | 3.19 | 2.27 −0.01 −2.25 | 0.88 |
| Br15 | 3.27 | −3.26 0.05 0.22 | 0.55 |
| Br56 | 3.30 | 0.81 −3.18 −0.33 | 0.19 |
| Br17 | 3.46 | −1.45 1.63 −2.69 | 0.71 |
| Br27 | 4.12 | −1.21 −2.67 2.90 | 0.10 |
| Sb66 | 4.24 | −3.56 0.37 −2.26 | 0.54 |
| Br10 | 4.44 | −2.59 −1.82 −3.12 | 0.17 |
| Br32 | 4.47 | −1.29 1.05 4.15 | 0.16 |
| Br11 | 4.53 | 1.93 3.85 −1.43 | 0.44 |
| Br54 | 4.57 | 3.15 −3.29 −0.38 | 0.13 |
| Br1 | 4.78 | −3.00 −3.71 −0.25 | 0.20 |
| Br43 | 5.22 | 5.21 0.28 0.13 | 0.18 |
| Rb58 | 5.29 | 1.51 3.32 3.83 | 0.42 |
| Sb71 | 5.36 | 4.77 0.57 −2.37 | 0.53 |
| Br19 | 5.55 | −3.55 4.19 −0.82 | 0.32 |
| Br33 | 5.58 | 2.12 −2.99 −4.22 | 0.44 |
| Br14 | 5.97 | 0.37 3.34 −4.93 | 0.32 |
| Br49 | 6.48 | −4.97 0.88 4.06 | 0.40 |
| Br38 | 6.60 | 5.58 −1.76 −3.06 | 0.95 |
| Br47 | 6.88 | 5.35 4.20 −1.05 | 0.49 |
| Br18 | 7.28 | −7.06 0.49 −1.73 | 0.57 |
| Br45 | 8.22 | 7.69 1.19 −2.67 | 0.95 |

VASP's levels round the last filled one were these, in eV.

```
 k-point     1 :       0.1880   -0.1880    0.1670
  band No.  band energies     occupation
    237      -0.5713      2.00000
    238      -0.5158      2.00000
    239      -0.4874      2.00000
    240      -0.3780      2.00000
    241       0.0285      2.00000
    242       0.2070      2.00000
    243       0.3626      0.00000
    244       0.5222      0.00000
    245       0.5691      0.00000
    246       0.6876      0.00000
    247       1.5182      0.00000
    248       1.7437      0.00000
```

The mean potential at the atoms differs from the perfect cell's so that +0.037 eV is added to each, and the perfect cell's highest filled level, −0.416 eV, is taken away. The shares are from VASP's projections on the atoms.

| Band | Level (eV) | Filling | Atoms spanned | Largest shares |
|---|---|---|---|---|
| 241 | 0.48 | 1.00 | 25.2 | Br22 10%, Br14 9%, Sb69 8% |
| 242 | 0.66 | 1.00 | 24.9 | Br22 8%, Sb69 8%, Br14 8% |
| 243 | 0.82 | 0.00 | 15.1 | Sb63 14%, Sb67 10%, Br44 7% |

The defect, or an ion beside it, has given up one or more of the electrons that its nominal charge would keep. The orbital that holds the electron, or part of it, spans 24.9 atoms and lies near the conduction band's edge, so the electron has gone to the band. From this start the defect doesn't localise that carrier, so this isn't counted as a charge state of its own. The carrier is taken as free, which leaves out any weaker binding.

##### Its transition levels

Its lowest states cross where E_F = (3.40 − (2.60))/1 = 0.79 eV, from +1 to 0.

#### The Sb interstitial, from void 7

##### Charge +5

VASP printed this energy after each step of the relaxation, in eV, and then these last iterations.

```
   1 F= -.11468189E+04 E0= -.11468051E+04  d E =-.274998E-01
   1 F= -.11471790E+04 E0= -.11471674E+04  d E =-.114718E+04
   2 F= -.11473603E+04 E0= -.11473484E+04  d E =-.114736E+04
   3 F= -.11475036E+04 E0= -.11474921E+04  d E =-.114750E+04
   4 F= -.11476085E+04 E0= -.11475987E+04  d E =-.114761E+04
   5 F= -.11477000E+04 E0= -.11476920E+04  d E =-.114770E+04
   6 F= -.11477918E+04 E0= -.11477832E+04  d E =-.114779E+04
   7 F= -.11478702E+04 E0= -.11478618E+04  d E =-.114787E+04
   8 F= -.11479453E+04 E0= -.11479373E+04  d E =-.114795E+04
   9 F= -.11479790E+04 E0= -.11479713E+04  d E =-.114798E+04
  10 F= -.11480299E+04 E0= -.11480229E+04  d E =-.114803E+04
  11 F= -.11479011E+04 E0= -.11478947E+04  d E =-.114790E+04
  12 F= -.11480635E+04 E0= -.11480560E+04  d E =-.114806E+04
  13 F= -.11481015E+04 E0= -.11480940E+04  d E =-.114810E+04
  14 F= -.11481099E+04 E0= -.11481020E+04  d E =-.114811E+04
  15 F= -.11481251E+04 E0= -.11481170E+04  d E =-.114813E+04
  16 F= -.11481374E+04 E0= -.11481287E+04  d E =-.114814E+04
  17 F= -.11481525E+04 E0= -.11481436E+04  d E =-.114815E+04
  18 F= -.11481692E+04 E0= -.11481617E+04  d E =-.114817E+04
  19 F= -.11481793E+04 E0= -.11481709E+04  d E =-.114818E+04
  20 F= -.11481869E+04 E0= -.11481789E+04  d E =-.114819E+04
  21 F= -.11482043E+04 E0= -.11481983E+04  d E =-.114820E+04
  22 F= -.11482047E+04 E0= -.11482016E+04  d E =-.114820E+04
  23 F= -.11482215E+04 E0= -.11482178E+04  d E =-.114822E+04
  24 F= -.11482247E+04 E0= -.11482202E+04  d E =-.114822E+04
  25 F= -.11482312E+04 E0= -.11482289E+04  d E =-.114823E+04
  26 F= -.11482102E+04 E0= -.11482075E+04  d E =-.114821E+04
  27 F= -.11482346E+04 E0= -.11482317E+04  d E =-.114823E+04
  28 F= -.11482375E+04 E0= -.11482369E+04  d E =-.114824E+04
  29 F= -.11482354E+04 E0= -.11482346E+04  d E =-.114824E+04
  30 F= -.11482395E+04 E0= -.11482380E+04  d E =-.114824E+04
   1 F= -.11482399E+04 E0= -.11482387E+04  d E =-.243262E-02

       N       E                     dE             d eps       ncg     rms          rms(c)
...
DAV:   5    -0.114824170853E+04    0.15301E-02   -0.54313E-02   544   0.272E-01    0.364E-01
DAV:   6    -0.114824014746E+04    0.15611E-02   -0.61440E-03   528   0.142E-01    0.200E-01
DAV:   7    -0.114824061233E+04   -0.46488E-03   -0.67271E-03   568   0.104E-01    0.259E-01
DAV:   8    -0.114823967750E+04    0.93483E-03   -0.33759E-03   408   0.714E-02    0.605E-02
DAV:   9    -0.114823991165E+04   -0.23415E-03   -0.37316E-04   328   0.383E-02    0.616E-02
DAV:  10    -0.114823986894E+04    0.42706E-04   -0.48881E-04   288   0.307E-02
   1 F= -.11482399E+04 E0= -.11482387E+04  d E =-.243262E-02

  free  energy   TOTEN  =     -1148.23986894 eV
  energy  without entropy=    -1148.23743632  energy(sigma->0) =    -1148.23865263
```

It started from PET-MAD's structure, slightly shaken. In 32 steps F fell by 1.42 eV, E0 ended at −1148.2387 eV, and the largest force ended at 0.044 eV/Å. Its electrons are even in number, and this run had no unpaired spins. The relaxation and the second sampling of k took 91 min of wall time on 16 CPU cores.

Its atoms are Br 1 to 56, Rb 57 to 62 and Sb 63 to 73. These are the relaxed atoms nearest to the defect, and any others that moved far.

| Atom | From the defect (Å) | Offset x, y, z (Å) | Moved (Å) |
|---|---|---|---|
| Sb73 (the defect's) | 0.00 | 0.00 0.00 0.00 |  |
| Br28 | 2.58 | 0.56 −0.71 2.42 | 0.17 |
| Br5 | 2.63 | 2.45 −0.40 −0.86 | 0.25 |
| Br22 | 2.81 | −0.43 −2.76 −0.30 | 0.25 |
| Br18 | 2.89 | 0.83 2.60 0.96 | 0.55 |
| Br38 | 3.17 | −3.10 0.66 −0.12 | 0.41 |
| Br23 | 3.32 | 0.20 2.06 −2.59 | 0.19 |
| Br21 | 3.98 | 0.27 −1.33 −3.74 | 0.16 |
| Sb69 | 4.15 | −0.40 2.46 3.32 | 0.33 |
| Sb66 | 4.20 | 2.06 0.52 −3.63 | 0.24 |
| Br26 | 4.46 | 3.59 −0.79 2.52 | 0.59 |
| Br29 | 4.89 | −3.84 −1.14 2.80 | 0.69 |
| Br45 | 4.91 | −2.34 4.31 −0.13 | 0.24 |
| Br34 | 5.01 | −4.23 −2.64 −0.56 | 0.25 |
| Sb72 | 5.19 | −4.31 2.86 0.41 | 0.32 |
| Br25 | 5.78 | −1.51 −3.50 4.35 | 0.49 |
| Sb67 | 5.86 | 5.27 2.40 0.88 | 0.56 |
| Br55 | 5.89 | −1.62 −0.16 5.67 | 0.44 |
| Br10 | 6.41 | 6.39 0.50 −0.25 | 0.31 |
| Br1 | 6.61 | 5.78 −1.53 2.82 | 0.44 |
| Br15 | 7.51 | 6.44 2.08 3.27 | 1.45 |
| Br46 | 8.08 | −7.42 3.04 0.92 | 0.46 |
| Sb68 | 8.35 | 5.78 −2.19 5.61 | 0.34 |
| Br56 | 9.11 | −8.80 −0.10 2.33 | 0.83 |

VASP's levels round the last filled one were these, in eV.

```
 k-point     1 :       0.1880   -0.1880    0.1670
  band No.  band energies     occupation
    237      -0.4975      2.00000
    238      -0.4216      2.00000
    239      -0.3568      2.00000
    240      -0.3309      2.00000
    241      -0.3165      2.00000
    242      -0.1577      1.96520
    243      -0.0980      0.03480
    244       0.5139      0.00000
    245       0.7676      0.00000
    246       0.8765      0.00000
    247       0.9522      0.00000
    248       1.2449      0.00000
```

The mean potential at the atoms differs from the perfect cell's so that −0.049 eV is added to each, and the perfect cell's highest filled level, −0.416 eV, is taken away. The shares are from VASP's projections on the atoms.

| Band | Level (eV) | Filling | Atoms spanned | Largest shares |
|---|---|---|---|---|
| 242 | 0.21 | 0.98 | 6.4 | Br19 28%, Br20 19%, Br39 14% |
| 243 | 0.27 | 0.02 | 11.1 | Sb64 18%, Br56 12%, Br46 11% |

The defect, or an ion beside it, has taken one or more electrons from the host, each of which leaves a hole. The orbital that holds the hole, or part of it, spans 11.1 atoms and lies near the valence band's edge, so the hole has gone to the band. From this start the defect doesn't localise that carrier, so this isn't counted as a charge state of its own. The carrier is taken as free, which leaves out any weaker binding.

##### Charge +4

VASP printed this energy after each step of the relaxation, in eV, and then these last iterations.

```
   1 F= -.11471932E+04 E0= -.11471880E+04  d E =-.105222E-01  mag=     1.1144
   1 F= -.11476418E+04 E0= -.11476389E+04  d E =-.114764E+04  mag=    -1.0082
   2 F= -.11478256E+04 E0= -.11478239E+04  d E =-.114783E+04  mag=    -0.9954
   3 F= -.11479561E+04 E0= -.11479542E+04  d E =-.114796E+04  mag=    -0.9986
   4 F= -.11480265E+04 E0= -.11480260E+04  d E =-.114803E+04  mag=    -1.0017
   5 F= -.11481366E+04 E0= -.11481364E+04  d E =-.114814E+04  mag=    -1.0001
   6 F= -.11482157E+04 E0= -.11482155E+04  d E =-.114822E+04  mag=    -1.0023
   7 F= -.11482466E+04 E0= -.11482463E+04  d E =-.114825E+04  mag=    -1.0011
   8 F= -.11482977E+04 E0= -.11482972E+04  d E =-.114830E+04  mag=    -1.0001
   9 F= -.11483456E+04 E0= -.11483448E+04  d E =-.114835E+04  mag=    -1.0002
  10 F= -.11484171E+04 E0= -.11484163E+04  d E =-.114842E+04  mag=    -1.0007
  11 F= -.11484401E+04 E0= -.11484389E+04  d E =-.114844E+04  mag=    -0.9990
  12 F= -.11484617E+04 E0= -.11484602E+04  d E =-.114846E+04  mag=    -1.0009
  13 F= -.11484819E+04 E0= -.11484796E+04  d E =-.114848E+04  mag=    -0.9991
  14 F= -.11484990E+04 E0= -.11484963E+04  d E =-.114850E+04  mag=    -0.9989
  15 F= -.11485052E+04 E0= -.11485023E+04  d E =-.114851E+04  mag=    -0.9995
  16 F= -.11485138E+04 E0= -.11485107E+04  d E =-.114851E+04  mag=    -1.0002
  17 F= -.11485194E+04 E0= -.11485159E+04  d E =-.114852E+04  mag=    -1.0004
  18 F= -.11485244E+04 E0= -.11485205E+04  d E =-.114852E+04  mag=    -0.9997
  19 F= -.11485287E+04 E0= -.11485244E+04  d E =-.114853E+04  mag=    -1.0000
   1 F= -.11485306E+04 E0= -.11485264E+04  d E =-.841352E-02  mag=    -1.0000

       N       E                     dE             d eps       ncg     rms          rms(c)
...
DAV:   4    -0.114852223575E+04    0.52293E-01   -0.12851E-01  1048   0.768E-01    0.920E-01
DAV:   5    -0.114853591321E+04   -0.13677E-01   -0.21245E-01  1088   0.440E-01    0.113E+00
DAV:   6    -0.114852621974E+04    0.96935E-02   -0.71736E-02  1040   0.347E-01    0.354E-01
DAV:   7    -0.114853093605E+04   -0.47163E-02   -0.57892E-03  1024   0.156E-01    0.200E-01
DAV:   8    -0.114853069355E+04    0.24250E-03   -0.14976E-03  1072   0.786E-02    0.832E-02
DAV:   9    -0.114853062542E+04    0.68133E-04   -0.93051E-04   648   0.552E-02
   1 F= -.11485306E+04 E0= -.11485264E+04  d E =-.841352E-02  mag=    -1.0000

  free  energy   TOTEN  =     -1148.53062542 eV
  energy  without entropy=    -1148.52221190  energy(sigma->0) =    -1148.52641866
```

It started from PET-MAD's structure, with the bonds round one or two ions bent to hold the extra charge, slightly shaken. In 21 steps F fell by 1.34 eV, E0 ended at −1148.5264 eV, and the largest force ended at 0.064 eV/Å. The cell's moment is −1.00 μB. The relaxation and the second sampling of k took 61 min of wall time on 16 CPU cores.

Its atoms are Br 1 to 56, Rb 57 to 62 and Sb 63 to 73. These are the relaxed atoms nearest to the defect, and any others that moved far or hold much spin, with the moments that VASP found in their spheres.

| Atom | From the defect (Å) | Offset x, y, z (Å) | Moved (Å) | Moment (μB) |
|---|---|---|---|---|
| Sb73 (the defect's) | 0.00 | 0.00 0.00 0.00 |  | 0.00 |
| Br28 | 2.63 | 0.54 −0.77 2.45 | 0.14 | 0.00 |
| Br5 | 2.68 | 2.53 −0.39 −0.80 | 0.35 | 0.00 |
| Br18 | 2.85 | 0.73 2.54 1.07 | 0.63 | 0.00 |
| Br22 | 2.85 | −0.53 −2.80 −0.13 | 0.21 | 0.00 |
| Br38 | 3.02 | −2.98 0.51 −0.07 | 0.27 | 0.00 |
| Br23 | 3.25 | 0.26 2.05 −2.50 | 0.23 | 0.00 |
| Br21 | 3.79 | 0.24 −1.36 −3.53 | 0.35 | 0.00 |
| Sb66 | 4.11 | 2.08 0.43 −3.52 | 0.19 | 0.00 |
| Sb69 | 4.22 | −0.49 2.36 3.46 | 0.47 | 0.00 |
| Br26 | 4.34 | 3.37 −0.81 2.62 | 0.40 | 0.00 |
| Br29 | 4.62 | −3.42 −1.12 2.91 | 0.23 | −0.01 |
| Br45 | 4.82 | −2.44 4.16 −0.13 | 0.23 | 0.00 |
| Br34 | 5.11 | −4.31 −2.70 −0.45 | 0.13 | 0.00 |
| Rb57 | 5.30 | 2.27 −4.19 −2.31 | 0.34 | 0.00 |
| Br6 | 5.64 | 4.76 −3.02 −0.11 | 0.37 | 0.00 |
| Br39 | 6.97 | 1.97 6.47 1.70 | 0.36 | −0.04 |
| Br19 | 9.07 | 5.33 6.97 2.27 | 0.10 | −0.12 |

VASP's levels round the last filled one were these, in eV.

```
 spin component 1
 k-point     1 :       0.1880   -0.1880    0.1670
  band No.  band energies     occupation
    237      -0.5608      1.00000
    238      -0.4953      1.00000
    239      -0.4559      1.00000
    240      -0.4472      1.00000
    241      -0.4328      1.00000
    242      -0.2966      0.77822
    243      -0.2749      0.22178
    244       0.4254      0.00000
    245       0.7386      0.00000
    246       0.8541      0.00000
    247       1.0070      0.00000
    248       1.1533      0.00000
 spin component 2
 k-point     1 :       0.1880   -0.1880    0.1670
  band No.  band energies     occupation
    238      -0.5564      1.00000
    239      -0.5313      1.00000
    240      -0.4841      1.00000
    241      -0.4569      1.00000
    242      -0.4214      1.00000
    243      -0.4157      1.00000
    244       0.4218      0.00000
    245       0.7358      0.00000
    246       0.8475      0.00000
    247       1.0022      0.00000
    248       1.1445      0.00000
    249       1.2400      0.00000
```

The mean potential at the atoms differs from the perfect cell's so that −0.082 eV is added to each, and the perfect cell's highest filled level, −0.416 eV, is taken away. The shares are from VASP's projections on the atoms.

| Spin | Band | Level (eV) | Filling | Atoms spanned | Largest shares |
|---|---|---|---|---|---|
| up | 242 | 0.04 | 0.78 | 13.6 | Br19 13%, Br20 12%, Br47 11% |
| up | 243 | 0.06 | 0.22 | 13.9 | Br19 16%, Br56 11%, Br20 10% |
| up | 244 | 0.76 | 0.00 | 9.4 | Sb66 23%, Br21 12%, Br12 12% |
| down | 243 | −0.08 | 1.00 | 19.3 | Br54 10%, Br47 9%, Br56 9% |
| down | 244 | 0.76 | 0.00 | 9.4 | Sb66 23%, Br21 12%, Br12 12% |

The defect, or an ion beside it, has taken one or more electrons from the host, each of which leaves a hole. The orbital that holds the hole, or part of it, spans 13.6 atoms and lies near the valence band's edge, so the hole has gone to the band. From this start the defect doesn't localise that carrier, so this isn't counted as a charge state of its own. The carrier is taken as free, which leaves out any weaker binding.

##### Charge +3

VASP printed this energy after each step of the relaxation, in eV, and then these last iterations.

```
   1 F= -.11478277E+04 E0= -.11478190E+04  d E =-.172361E-01
   1 F= -.11480381E+04 E0= -.11480315E+04  d E =-.114804E+04
   2 F= -.11481379E+04 E0= -.11481328E+04  d E =-.114814E+04
   3 F= -.11482085E+04 E0= -.11482053E+04  d E =-.114821E+04
   4 F= -.11482710E+04 E0= -.11482701E+04  d E =-.114827E+04
   5 F= -.11483431E+04 E0= -.11483431E+04  d E =-.114834E+04
   6 F= -.11484102E+04 E0= -.11484102E+04  d E =-.114841E+04
   7 F= -.11484704E+04 E0= -.11484704E+04  d E =-.114847E+04
   8 F= -.11485455E+04 E0= -.11485455E+04  d E =-.114855E+04
   9 F= -.11485883E+04 E0= -.11485883E+04  d E =-.114859E+04
  10 F= -.11485703E+04 E0= -.11485703E+04  d E =-.114857E+04
  11 F= -.11486503E+04 E0= -.11486503E+04  d E =-.114865E+04
  12 F= -.11486477E+04 E0= -.11486477E+04  d E =-.114865E+04
  13 F= -.11486867E+04 E0= -.11486867E+04  d E =-.114869E+04
  14 F= -.11486890E+04 E0= -.11486890E+04  d E =-.114869E+04
  15 F= -.11487154E+04 E0= -.11487154E+04  d E =-.114872E+04
  16 F= -.11487223E+04 E0= -.11487223E+04  d E =-.114872E+04
  17 F= -.11487347E+04 E0= -.11487347E+04  d E =-.114873E+04
  18 F= -.11487374E+04 E0= -.11487374E+04  d E =-.114874E+04
  19 F= -.11487462E+04 E0= -.11487462E+04  d E =-.114875E+04
  20 F= -.11487499E+04 E0= -.11487499E+04  d E =-.114875E+04
  21 F= -.11487534E+04 E0= -.11487534E+04  d E =-.114875E+04
  22 F= -.11487560E+04 E0= -.11487560E+04  d E =-.114876E+04
   1 F= -.11487579E+04 E0= -.11487579E+04  d E =-.258536E-25
   1 F= -.11486577E+04 E0= -.11486577E+04  d E =-.223780E-26
   1 F= -.11487566E+04 E0= -.11487566E+04  d E =-.196594E-13

       N       E                     dE             d eps       ncg     rms          rms(c)
...
DAV:   8    -0.114876507238E+04   -0.24824E-01   -0.28954E-01   528   0.885E-01    0.104E+00
DAV:   9    -0.114875634842E+04    0.87240E-02   -0.21495E-02   680   0.327E-01    0.625E-01
DAV:  10    -0.114875704816E+04   -0.69974E-03   -0.39574E-02   680   0.397E-01    0.316E-01
DAV:  11    -0.114875691522E+04    0.13294E-03   -0.82918E-03   544   0.184E-01    0.260E-01
DAV:  12    -0.114875652309E+04    0.39212E-03   -0.37304E-03   648   0.988E-02    0.105E-01
DAV:  13    -0.114875657778E+04   -0.54689E-04   -0.64149E-04   456   0.536E-02
   1 F= -.11487566E+04 E0= -.11487566E+04  d E =-.196594E-13

  free  energy   TOTEN  =     -1148.75657778 eV
  energy  without entropy=    -1148.75657778  energy(sigma->0) =    -1148.75657778
```

It has 2 electrons more than the nominal charges would give. It started from PET-MAD's structure, slightly shaken. In 26 steps F fell by 0.93 eV, E0 ended at −1148.7566 eV, and the largest force ended at 0.057 eV/Å. Its electrons are even in number, and this run had no unpaired spins. The relaxation and the second sampling of k took 56 min of wall time on 16 CPU cores.

Its atoms are Br 1 to 56, Rb 57 to 62 and Sb 63 to 73. These are the relaxed atoms nearest to the defect, and any others that moved far.

| Atom | From the defect (Å) | Offset x, y, z (Å) | Moved (Å) |
|---|---|---|---|
| Sb73 (the defect's) | 0.00 | 0.00 0.00 0.00 |  |
| Br28 | 2.63 | 0.59 −0.67 2.48 | 0.10 |
| Br5 | 2.66 | 2.52 −0.26 −0.80 | 0.33 |
| Br22 | 2.73 | −0.42 −2.69 −0.17 | 0.28 |
| Br18 | 2.95 | 0.76 2.64 1.08 | 0.61 |
| Br38 | 3.06 | −3.00 0.62 −0.11 | 0.31 |
| Br23 | 3.39 | 0.28 2.21 −2.55 | 0.16 |
| Br21 | 3.77 | 0.23 −1.22 −3.56 | 0.30 |
| Sb66 | 4.15 | 2.07 0.57 −3.55 | 0.20 |
| Sb69 | 4.25 | −0.48 2.48 3.42 | 0.43 |
| Br26 | 4.35 | 3.37 −0.72 2.64 | 0.39 |
| Br29 | 4.45 | −3.25 −0.99 2.88 | 0.12 |
| Br45 | 4.91 | −2.44 4.26 −0.12 | 0.24 |
| Br34 | 5.03 | −4.26 −2.63 −0.46 | 0.14 |
| Rb57 | 5.23 | 2.28 −4.08 −2.34 | 0.33 |

VASP's levels round the last filled one were these, in eV.

```
 k-point     1 :       0.1880   -0.1880    0.1670
  band No.  band energies     occupation
    238      -0.4403      2.00000
    239      -0.4042      2.00000
    240      -0.3709      2.00000
    241      -0.3299      2.00000
    242      -0.1567      2.00000
    243      -0.1467      2.00000
    244       0.3768      0.00000
    245       0.6866      0.00000
    246       0.7945      0.00000
    247       1.0160      0.00000
    248       1.1777      0.00000
    249       1.2587      0.00000
```

The mean potential at the atoms differs from the perfect cell's so that −0.110 eV is added to each, and the perfect cell's highest filled level, −0.416 eV, is taken away. The shares are from VASP's projections on the atoms.

| Band | Level (eV) | Filling | Atoms spanned | Largest shares |
|---|---|---|---|---|
| 242 | 0.15 | 1.00 | 6.5 | Br19 22%, Br20 21%, Br54 21% |
| 243 | 0.16 | 1.00 | 5 | Br19 36%, Br20 24%, Br39 9% |
| 244 | 0.68 | 0.00 | 9.5 | Sb66 22%, Br12 11%, Br21 11% |

VASP's potentials at the atoms were these, in eV.

```
       1 -70.9796       2 -69.0011       3 -69.6016       4 -69.8328       5 -70.4200
       6 -69.5420       7 -69.5582       8 -69.3091       9 -69.8493      10 -69.1513
      11 -69.3749      12 -69.9079      13 -69.1809      14 -69.6518      15 -69.1743
      16 -69.6839      17 -69.2275      18 -70.0419      19 -69.6428      20 -69.8374
      21 -69.9471      22 -69.7261      23 -69.9149      24 -69.2922      25 -69.3638
      26 -70.5952      27 -69.5926      28 -70.3932      29 -69.6392      30 -69.5035
      31 -69.1939      32 -69.1287      33 -69.1782      34 -69.6640      35 -69.1790
      36 -69.5801      37 -69.4289      38 -69.7622      39 -69.0492      40 -69.2840
      41 -69.9350      42 -69.2243      43 -69.3594      44 -69.3464      45 -69.3823
      46 -69.0990      47 -69.6979      48 -70.0000      49 -69.1607      50 -69.1536
      51 -69.1034      52 -69.5832      53 -69.6595      54 -69.8862      55 -69.4066
      56 -69.7388      57 -15.8710      58 -15.9473      59 -15.9509      60 -15.6992
      61 -16.0552      62 -15.8558      63 -98.8566      64 -97.7413      65 -98.7131
      66 -99.2805      67 -97.7741      68 -99.1361      69 -98.2793      70 -98.9651
      71 -98.6814      72 -98.1113      73 -98.8323
```

The point-charge model gives +1.892 eV for the images. Beyond 6.49 Å the 35 far atoms' potentials differ from the model's by +0.024 V, with a scatter of 0.276 V. So E_corr = 1.892 − (+3)(0.024) = +1.821 eV.

E_defect − E_perfect = −1148.7566 − (−1121.2005) = −27.556 eV.

With the second sampling of k the same atoms gave this.

```
   1 F= -.11487679E+04 E0= -.11487679E+04  d E =-.570584E-13
```

There the difference is −1148.7679 − (−1121.2236) = −27.544 eV. The error bar is √(0.012² + 0.827² + 0.005²), which is rounded to 0.83 eV.

Against the pure elements, with E_F = 0, E_f = −27.556 + (1.821) − (−25.542) + (+3)(−0.898) = −2.89 ± 0.83 eV. It becomes −2.89 − (−2.66) = −0.22 eV when fixed by the rival phases.

##### Its transition levels

Only charge +3 counts as a state of its own, so no level is found.

#### The Sb-on-Rb antisite, on site Rb3

##### Charge +4

VASP printed this energy after each step of the relaxation, in eV, and then these last iterations.

```
   1 F= -.11264175E+04 E0= -.11264032E+04  d E =-.284480E-01
   1 F= -.11274082E+04 E0= -.11273957E+04  d E =-.112741E+04
   2 F= -.11279004E+04 E0= -.11278888E+04  d E =-.112790E+04
   3 F= -.11282053E+04 E0= -.11281934E+04  d E =-.112821E+04
   4 F= -.11285018E+04 E0= -.11284907E+04  d E =-.112850E+04
   5 F= -.11284618E+04 E0= -.11284515E+04  d E =-.112846E+04
   6 F= -.11287496E+04 E0= -.11287391E+04  d E =-.112875E+04
   7 F= -.11288596E+04 E0= -.11288490E+04  d E =-.112886E+04
   8 F= -.11288592E+04 E0= -.11288483E+04  d E =-.112886E+04
   9 F= -.11289043E+04 E0= -.11288937E+04  d E =-.112890E+04
  10 F= -.11289874E+04 E0= -.11289769E+04  d E =-.112899E+04
  11 F= -.11290425E+04 E0= -.11290321E+04  d E =-.112904E+04
  12 F= -.11290694E+04 E0= -.11290591E+04  d E =-.112907E+04
  13 F= -.11290986E+04 E0= -.11290883E+04  d E =-.112910E+04
  14 F= -.11291235E+04 E0= -.11291134E+04  d E =-.112912E+04
  15 F= -.11291359E+04 E0= -.11291259E+04  d E =-.112914E+04
  16 F= -.11291482E+04 E0= -.11291383E+04  d E =-.112915E+04
  17 F= -.11291569E+04 E0= -.11291472E+04  d E =-.112916E+04
  18 F= -.11291628E+04 E0= -.11291532E+04  d E =-.112916E+04
  19 F= -.11291665E+04 E0= -.11291570E+04  d E =-.112917E+04
  20 F= -.11291687E+04 E0= -.11291593E+04  d E =-.112917E+04
  21 F= -.11291710E+04 E0= -.11291617E+04  d E =-.112917E+04
   1 F= -.11291726E+04 E0= -.11291637E+04  d E =-.178493E-01

       N       E                     dE             d eps       ncg     rms          rms(c)
...
DAV:   9    -0.112917298607E+04    0.10979E-01   -0.77471E-02   564   0.232E-01    0.579E-01
DAV:  10    -0.112917117528E+04    0.18108E-02   -0.25185E-02   588   0.175E-01    0.200E-01
DAV:  11    -0.112917248301E+04   -0.13077E-02   -0.53975E-03   500   0.117E-01    0.121E-01
DAV:  12    -0.112917341027E+04   -0.92726E-03   -0.10471E-02   408   0.699E-02    0.319E-01
DAV:  13    -0.112917247605E+04    0.93422E-03   -0.17648E-02   356   0.962E-02    0.157E-01
DAV:  14    -0.112917261915E+04   -0.14311E-03   -0.86059E-04   416   0.577E-02
   1 F= -.11291726E+04 E0= -.11291637E+04  d E =-.178493E-01

  free  energy   TOTEN  =     -1129.17261915 eV
  energy  without entropy=    -1129.15476983  energy(sigma->0) =    -1129.16369449
```

It started from the perfect crystal's positions, slightly shaken. In 23 steps F fell by 2.76 eV, E0 ended at −1129.1637 eV, and the largest force ended at 0.038 eV/Å. Its electrons are even in number, and this run had no unpaired spins. The relaxation and the second sampling of k took 50 min of wall time on 16 CPU cores.

Its atoms are Br 1 to 56, Rb 57 to 61 and Sb 62 to 72. These are the relaxed atoms nearest to the defect, and any others that moved far.

| Atom | From the defect (Å) | Offset x, y, z (Å) | Moved (Å) |
|---|---|---|---|
| Sb62 (the defect's) | 0.00 | 0.00 0.00 0.00 | 1.31 |
| Br24 | 2.59 | 1.54 0.81 1.92 | 0.62 |
| Br23 | 2.61 | −1.49 −1.96 0.86 | 0.53 |
| Br42 | 2.78 | −1.93 1.37 1.45 | 0.30 |
| Br12 | 2.93 | 2.00 −2.13 0.18 | 0.23 |
| Br31 | 3.72 | 0.13 3.72 −0.02 | 0.17 |
| Br16 | 3.93 | 2.54 2.28 −1.94 | 0.41 |
| Br41 | 3.99 | −0.19 −3.11 −2.50 | 0.19 |
| Sb65 | 4.09 | −0.17 3.25 2.48 | 0.32 |
| Sb66 | 4.14 | 0.21 −4.13 −0.20 | 0.13 |
| Br25 | 4.22 | −2.72 −0.69 −3.15 | 0.21 |
| Br36 | 4.45 | 2.80 −1.06 −3.29 | 0.22 |
| Br55 | 4.55 | −2.93 2.75 −2.14 | 0.30 |
| Br37 | 4.64 | −4.64 0.08 −0.19 | 0.24 |
| Br18 | 4.81 | −0.29 −1.68 4.50 | 0.38 |
| Br39 | 5.16 | −0.50 2.12 4.68 | 0.38 |
| Sb67 | 5.61 | 3.22 −2.30 3.98 | 0.47 |
| Br21 | 5.91 | −1.87 −5.59 −0.35 | 0.40 |
| Br6 | 5.96 | −2.04 4.90 2.72 | 0.31 |
| Rb57 | 6.14 | −4.91 3.57 0.92 | 0.35 |
| Br28 | 6.17 | −0.90 2.34 −5.64 | 0.34 |
| Rb60 | 6.53 | 5.14 −3.52 −1.94 | 0.50 |
| Br1 | 6.93 | 4.17 1.63 −5.28 | 0.50 |
| Br27 | 7.14 | 6.15 2.74 −2.38 | 0.41 |

VASP's levels round the last filled one were these, in eV.

```
 k-point     1 :       0.1880   -0.1880    0.1670
  band No.  band energies     occupation
    234      -0.6098      2.00000
    235      -0.6007      2.00000
    236      -0.5362      2.00000
    237      -0.5011      2.00000
    238      -0.4481      1.99999
    239      -0.3949      1.50663
    240      -0.3755      0.49338
    241       0.2568      0.00000
    242       0.4344      0.00000
    243       0.8920      0.00000
    244       1.0219      0.00000
    245       1.1443      0.00000
```

The mean potential at the atoms differs from the perfect cell's so that −0.009 eV is added to each, and the perfect cell's highest filled level, −0.416 eV, is taken away. The shares are from VASP's projections on the atoms.

| Band | Level (eV) | Filling | Atoms spanned | Largest shares |
|---|---|---|---|---|
| 239 | 0.01 | 0.75 | 21.6 | Br28 10%, Br26 10%, Br19 6% |
| 240 | 0.03 | 0.25 | 21 | Br11 9%, Br2 9%, Br56 8% |
| 241 | 0.66 | 0.00 | 14.3 | Sb66 15%, Br41 10%, Br5 9% |

The defect, or an ion beside it, has taken one or more electrons from the host, each of which leaves a hole. The orbital that holds the hole, or part of it, spans 21.6 atoms and lies near the valence band's edge, so the hole has gone to the band. From this start the defect doesn't localise that carrier, so this isn't counted as a charge state of its own. The carrier is taken as free, which leaves out any weaker binding.

##### Charge +3

VASP printed this energy after each step of the relaxation, in eV, and then these last iterations.

```
   1 F= -.11261421E+04 E0= -.11261366E+04  d E =-.109596E-01  mag=     1.0229
   1 F= -.11274763E+04 E0= -.11274711E+04  d E =-.112748E+04  mag=    -1.0063
   2 F= -.11281609E+04 E0= -.11281560E+04  d E =-.112816E+04  mag=    -1.0035
   3 F= -.11285261E+04 E0= -.11285214E+04  d E =-.112853E+04  mag=    -0.9977
   4 F= -.11288061E+04 E0= -.11288013E+04  d E =-.112881E+04  mag=    -1.0072
   5 F= -.11290166E+04 E0= -.11290120E+04  d E =-.112902E+04  mag=    -1.0073
   6 F= -.11292514E+04 E0= -.11292470E+04  d E =-.112925E+04  mag=    -1.0022
   7 F= -.11292119E+04 E0= -.11292072E+04  d E =-.112921E+04  mag=    -0.9986
   8 F= -.11293479E+04 E0= -.11293433E+04  d E =-.112935E+04  mag=    -0.9999
   9 F= -.11294241E+04 E0= -.11294193E+04  d E =-.112942E+04  mag=    -1.0021
  10 F= -.11294453E+04 E0= -.11294406E+04  d E =-.112945E+04  mag=    -0.9989
  11 F= -.11294894E+04 E0= -.11294849E+04  d E =-.112949E+04  mag=    -1.0013
  12 F= -.11295122E+04 E0= -.11295077E+04  d E =-.112951E+04  mag=    -1.0010
  13 F= -.11295349E+04 E0= -.11295310E+04  d E =-.112953E+04  mag=    -0.9983
  14 F= -.11295430E+04 E0= -.11295397E+04  d E =-.112954E+04  mag=    -1.0008
  15 F= -.11295539E+04 E0= -.11295508E+04  d E =-.112955E+04  mag=    -0.9984
  16 F= -.11295598E+04 E0= -.11295567E+04  d E =-.112956E+04  mag=    -0.9998
  17 F= -.11295673E+04 E0= -.11295644E+04  d E =-.112957E+04  mag=    -1.0000
  18 F= -.11295728E+04 E0= -.11295704E+04  d E =-.112957E+04  mag=    -1.0010
  19 F= -.11295765E+04 E0= -.11295744E+04  d E =-.112958E+04  mag=    -1.0002
  20 F= -.11295799E+04 E0= -.11295780E+04  d E =-.112958E+04  mag=    -1.0001
   1 F= -.11295826E+04 E0= -.11295808E+04  d E =-.356926E-02  mag=    -1.0002
   1 F= -.11295725E+04 E0= -.11295722E+04  d E =-.523738E-03  mag=     1.0103
   1 F= -.11295862E+04 E0= -.11295850E+04  d E =-.248720E-02  mag=     0.9997

       N       E                     dE             d eps       ncg     rms          rms(c)
...
DAV:   9    -0.112958550666E+04   -0.11856E-02   -0.20889E-02  1024   0.306E-01    0.385E-01
DAV:  10    -0.112958576252E+04   -0.25586E-03   -0.10380E-02  1264   0.185E-01    0.229E-01
DAV:  11    -0.112958625862E+04   -0.49610E-03   -0.44219E-03  1112   0.156E-01    0.128E-01
DAV:  12    -0.112958632747E+04   -0.68852E-04   -0.47984E-03  1272   0.157E-01    0.123E-01
DAV:  13    -0.112958619357E+04    0.13390E-03   -0.15330E-03  1064   0.886E-02    0.916E-02
DAV:  14    -0.112958620430E+04   -0.10734E-04   -0.10276E-03   960   0.539E-02
   1 F= -.11295862E+04 E0= -.11295850E+04  d E =-.248720E-02  mag=     0.9997

  free  energy   TOTEN  =     -1129.58620430 eV
  energy  without entropy=    -1129.58371710  energy(sigma->0) =    -1129.58496070
```

It started from the perfect crystal's positions, with the bonds round one or two ions bent to hold the extra charge, slightly shaken. In 24 steps F fell by 3.44 eV, E0 ended at −1129.5850 eV, and the largest force ended at 0.033 eV/Å. The cell's moment is 1.00 μB. The relaxation and the second sampling of k took 74 min of wall time on 16 CPU cores.

Its atoms are Br 1 to 56, Rb 57 to 61 and Sb 62 to 72. These are the relaxed atoms nearest to the defect, and any others that moved far or hold much spin, with the moments that VASP found in their spheres.

| Atom | From the defect (Å) | Offset x, y, z (Å) | Moved (Å) | Moment (μB) |
|---|---|---|---|---|
| Sb62 (the defect's) | 0.00 | 0.00 0.00 0.00 | 1.27 | 0.00 |
| Br23 | 2.59 | −1.38 −2.02 0.85 | 0.50 | 0.00 |
| Br24 | 2.60 | 1.62 0.70 1.91 | 0.67 | 0.00 |
| Br42 | 2.72 | −1.84 1.31 1.51 | 0.31 | 0.00 |
| Br12 | 3.05 | 2.12 −2.19 0.10 | 0.32 | 0.00 |
| Br31 | 3.60 | 0.28 3.59 −0.01 | 0.24 | 0.00 |
| Sb65 | 4.06 | −0.02 3.20 2.50 | 0.31 | 0.00 |
| Br25 | 4.09 | −2.56 −0.80 −3.09 | 0.21 | 0.00 |
| Br41 | 4.10 | −0.06 −3.22 −2.55 | 0.17 | 0.00 |
| Sb66 | 4.22 | 0.37 −4.19 −0.24 | 0.20 | 0.00 |
| Br16 | 4.23 | 2.81 2.41 −2.04 | 0.18 | 0.00 |
| Br55 | 4.33 | −2.74 2.63 −2.08 | 0.22 | 0.00 |
| Br37 | 4.53 | −4.52 −0.01 −0.16 | 0.24 | 0.00 |
| Br36 | 4.55 | 2.94 −0.98 −3.33 | 0.11 | 0.00 |
| Br18 | 4.82 | −0.21 −1.73 4.49 | 0.32 | 0.00 |
| Br39 | 5.14 | −0.36 2.06 4.70 | 0.37 | 0.00 |
| Br5 | 5.25 | 0.61 −4.70 2.25 | 0.33 | 0.00 |
| Sb67 | 5.60 | 3.27 −2.32 3.92 | 0.36 | 0.00 |
| Br6 | 5.88 | −1.88 4.85 2.75 | 0.31 | 0.00 |
| Br21 | 5.92 | −1.72 −5.66 −0.33 | 0.38 | 0.00 |
| Rb57 | 6.02 | −4.80 3.51 0.97 | 0.36 | 0.00 |
| Rb60 | 6.55 | 5.17 −3.57 −1.87 | 0.41 | 0.00 |
| Br10 | 7.26 | 5.02 −4.05 3.34 | 0.51 | 0.00 |
| Br15 | 7.66 | 3.60 −2.14 6.42 | 0.35 | 0.02 |
| Br54 | 9.28 | −7.26 2.03 −5.41 | 0.08 | 0.10 |

VASP's levels round the last filled one were these, in eV.

```
 spin component 1
 k-point     1 :       0.1880   -0.1880    0.1670
  band No.  band energies     occupation
    235      -0.5771      1.00000
    236      -0.5524      1.00000
    237      -0.5188      1.00000
    238      -0.4934      1.00000
    239      -0.4485      1.00000
    240      -0.3819      0.99990
    241       0.2195      0.00000
    242       0.3910      0.00000
    243       0.8929      0.00000
    244       1.0134      0.00000
    245       1.1654      0.00000
    246       1.2259      0.00000
 spin component 2
 k-point     1 :       0.1880   -0.1880    0.1670
  band No.  band energies     occupation
    234      -0.5778      1.00000
    235      -0.5444      1.00000
    236      -0.5025      1.00000
    237      -0.4931      1.00000
    238      -0.3974      1.00000
    239      -0.3538      0.95915
    240      -0.3046      0.04095
    241       0.2228      0.00000
    242       0.3928      0.00000
    243       0.8983      0.00000
    244       1.0173      0.00000
    245       1.1725      0.00000
```

The mean potential at the atoms differs from the perfect cell's so that −0.038 eV is added to each, and the perfect cell's highest filled level, −0.416 eV, is taken away. The shares are from VASP's projections on the atoms.

| Spin | Band | Level (eV) | Filling | Atoms spanned | Largest shares |
|---|---|---|---|---|---|
| up | 240 | 0.00 | 1.00 | 9.9 | Br26 21%, Br28 19%, Sb69 6% |
| up | 241 | 0.60 | 0.00 | 12.9 | Sb65 17%, Br39 12%, Br31 11% |
| up | 242 | 0.77 | 0.00 | 12.4 | Sb66 17%, Br41 11%, Br5 11% |
| down | 239 | 0.02 | 0.96 | 16.1 | Br26 14%, Br28 13%, Br11 9% |
| down | 240 | 0.07 | 0.04 | 13.4 | Br54 14%, Br19 10%, Br56 10% |
| down | 241 | 0.60 | 0.00 | 12.9 | Sb65 17%, Br39 12%, Br31 11% |
| down | 242 | 0.77 | 0.00 | 12.5 | Sb66 17%, Br41 11%, Br5 11% |

The defect, or an ion beside it, has taken one or more electrons from the host, each of which leaves a hole. The orbital that holds the hole, or part of it, spans 13.4 atoms and lies near the valence band's edge, so the hole has gone to the band. From this start the defect doesn't localise that carrier, so this isn't counted as a charge state of its own. The carrier is taken as free, which leaves out any weaker binding.

##### Charge +2

VASP printed this energy after each step of the relaxation, in eV, and then these last iterations.

```
   1 F= -.11272731E+04 E0= -.11272721E+04  d E =-.192618E-02
   1 F= -.11281871E+04 E0= -.11281871E+04  d E =-.112819E+04
   2 F= -.11286740E+04 E0= -.11286740E+04  d E =-.112867E+04
   3 F= -.11289439E+04 E0= -.11289439E+04  d E =-.112894E+04
   4 F= -.11292188E+04 E0= -.11292188E+04  d E =-.112922E+04
   5 F= -.11293126E+04 E0= -.11293126E+04  d E =-.112931E+04
   6 F= -.11295826E+04 E0= -.11295826E+04  d E =-.112958E+04
   7 F= -.11296057E+04 E0= -.11296057E+04  d E =-.112961E+04
   8 F= -.11296829E+04 E0= -.11296829E+04  d E =-.112968E+04
   9 F= -.11296310E+04 E0= -.11296310E+04  d E =-.112963E+04
  10 F= -.11297447E+04 E0= -.11297447E+04  d E =-.112974E+04
  11 F= -.11297978E+04 E0= -.11297978E+04  d E =-.112980E+04
  12 F= -.11298057E+04 E0= -.11298057E+04  d E =-.112981E+04
  13 F= -.11298345E+04 E0= -.11298345E+04  d E =-.112983E+04
  14 F= -.11298450E+04 E0= -.11298450E+04  d E =-.112985E+04
  15 F= -.11298603E+04 E0= -.11298603E+04  d E =-.112986E+04
  16 F= -.11298647E+04 E0= -.11298647E+04  d E =-.112986E+04
  17 F= -.11298763E+04 E0= -.11298763E+04  d E =-.112988E+04
  18 F= -.11298802E+04 E0= -.11298802E+04  d E =-.112988E+04
  19 F= -.11298850E+04 E0= -.11298850E+04  d E =-.112989E+04
  20 F= -.11298916E+04 E0= -.11298916E+04  d E =-.112989E+04
  21 F= -.11298947E+04 E0= -.11298947E+04  d E =-.112989E+04
  22 F= -.11298960E+04 E0= -.11298960E+04  d E =-.112990E+04
  23 F= -.11299036E+04 E0= -.11299036E+04  d E =-.112990E+04
  24 F= -.11299152E+04 E0= -.11299152E+04  d E =-.112992E+04
  25 F= -.11299136E+04 E0= -.11299136E+04  d E =-.112991E+04
  26 F= -.11299234E+04 E0= -.11299234E+04  d E =-.112992E+04
  27 F= -.11299405E+04 E0= -.11299405E+04  d E =-.112994E+04
  28 F= -.11299581E+04 E0= -.11299581E+04  d E =-.112996E+04
  29 F= -.11299455E+04 E0= -.11299455E+04  d E =-.112995E+04
  30 F= -.11299695E+04 E0= -.11299695E+04  d E =-.112997E+04
  31 F= -.11299734E+04 E0= -.11299734E+04  d E =-.112997E+04
  32 F= -.11299828E+04 E0= -.11299828E+04  d E =-.112998E+04
  33 F= -.11299810E+04 E0= -.11299810E+04  d E =-.112998E+04
  34 F= -.11299899E+04 E0= -.11299899E+04  d E =-.112999E+04
  35 F= -.11299911E+04 E0= -.11299911E+04  d E =-.112999E+04
  36 F= -.11299960E+04 E0= -.11299960E+04  d E =-.113000E+04
  37 F= -.11299952E+04 E0= -.11299952E+04  d E =-.113000E+04
  38 F= -.11299956E+04 E0= -.11299956E+04  d E =-.113000E+04
  39 F= -.11299940E+04 E0= -.11299940E+04  d E =-.112999E+04
  40 F= -.11299975E+04 E0= -.11299975E+04  d E =-.113000E+04
  41 F= -.11299984E+04 E0= -.11299984E+04  d E =-.113000E+04
  42 F= -.11299997E+04 E0= -.11299997E+04  d E =-.113000E+04
   1 F= -.11300001E+04 E0= -.11300001E+04  d E =-.328769E-18

       N       E                     dE             d eps       ncg     rms          rms(c)
DAV:   1    -0.113000012186E+04   -0.11300E+04   -0.22750E-04   288   0.250E-02    0.984E-03
DAV:   2    -0.113000012842E+04   -0.65643E-05   -0.69913E-05   264   0.134E-02    0.100E-02
DAV:   3    -0.113000013120E+04   -0.27785E-05   -0.27568E-05   264   0.675E-03
   1 F= -.11300001E+04 E0= -.11300001E+04  d E =-.328769E-18

  free  energy   TOTEN  =     -1130.00013120 eV
  energy  without entropy=    -1130.00013120  energy(sigma->0) =    -1130.00013120
```

It has 2 electrons more than the nominal charges would give. It started from the perfect crystal's positions, slightly shaken. In 44 steps F fell by 2.73 eV, E0 ended at −1130.0001 eV, and the largest force ended at 0.037 eV/Å. Its electrons are even in number, and this run had no unpaired spins. The relaxation and the second sampling of k took 136 min of wall time on 16 CPU cores.

Its atoms are Br 1 to 56, Rb 57 to 61 and Sb 62 to 72. These are the relaxed atoms nearest to the defect, and any others that moved far.

| Atom | From the defect (Å) | Offset x, y, z (Å) | Moved (Å) |
|---|---|---|---|
| Sb62 (the defect's) | 0.00 | 0.00 0.00 0.00 | 1.24 |
| Br42 | 2.60 | −1.59 0.88 1.86 | 0.44 |
| Br23 | 2.62 | −0.78 −2.38 0.79 | 0.69 |
| Br24 | 2.67 | 1.91 0.22 1.85 | 0.75 |
| Br31 | 3.18 | 0.61 3.12 0.21 | 0.16 |
| Br55 | 3.28 | −2.05 1.90 −1.72 | 0.21 |
| Br25 | 3.86 | −2.07 −1.47 −2.90 | 0.23 |
| Sb65 | 3.90 | 0.48 2.68 2.79 | 0.32 |
| Br37 | 4.12 | −4.07 −0.62 −0.03 | 0.20 |
| Br12 | 4.16 | 2.87 −3.01 0.26 | 0.46 |
| Br16 | 4.21 | 3.26 1.95 −1.82 | 0.09 |
| Br41 | 4.52 | 0.58 −3.72 −2.49 | 0.19 |
| Sb63 | 4.69 | −3.97 0.23 −2.48 | 0.07 |
| Sb66 | 4.79 | 0.96 −4.69 −0.17 | 0.39 |
| Br39 | 5.13 | 0.08 1.43 4.93 | 0.34 |
| Rb57 | 5.56 | −4.41 3.17 1.15 | 0.44 |
| Br5 | 5.84 | 0.95 −5.28 2.32 | 0.31 |
| Br4 | 6.01 | −2.26 5.51 −0.83 | 0.33 |
| Br21 | 6.16 | −1.25 −6.02 −0.35 | 0.44 |
| Br17 | 6.16 | 5.13 −0.91 3.29 | 0.35 |
| Rb60 | 7.21 | 5.67 −4.09 −1.78 | 0.52 |
| Br10 | 7.91 | 5.41 −4.53 3.55 | 0.50 |

VASP's levels round the last filled one were these, in eV.

```
 k-point     1 :       0.1880   -0.1880    0.1670
  band No.  band energies     occupation
    235      -0.5093      2.00000
    236      -0.4559      2.00000
    237      -0.4376      2.00000
    238      -0.4232      2.00000
    239      -0.3313      2.00000
    240      -0.3129      2.00000
    241       0.0383      0.00000
    242       0.4587      0.00000
    243       0.8422      0.00000
    244       0.9686      0.00000
    245       1.1539      0.00000
    246       1.2495      0.00000
```

The mean potential at the atoms differs from the perfect cell's so that −0.063 eV is added to each, and the perfect cell's highest filled level, −0.416 eV, is taken away. The shares are from VASP's projections on the atoms.

| Band | Level (eV) | Filling | Atoms spanned | Largest shares |
|---|---|---|---|---|
| 240 | 0.04 | 1.00 | 9 | Br19 23%, Br20 17%, Br54 12% |
| 241 | 0.39 | 0.00 | 9.1 | Sb65 21%, Br39 16%, Br31 14% |
| 242 | 0.81 | 0.00 | 8 | Sb66 23%, Br41 14%, Br5 14% |

VASP's potentials at the atoms were these, in eV.

```
       1 -69.7208       2 -69.0013       3 -69.2060       4 -69.9962       5 -69.8460
       6 -70.2443       7 -69.4751       8 -69.4631       9 -69.4999      10 -69.2855
      11 -69.0412      12 -69.8699      13 -69.3220      14 -69.2087      15 -69.1826
      16 -69.3508      17 -69.2402      18 -69.4075      19 -69.6167      20 -69.9967
      21 -69.7960      22 -69.1716      23 -70.2300      24 -70.4504      25 -69.4989
      26 -70.1320      27 -69.3363      28 -70.0041      29 -69.7233      30 -69.5040
      31 -70.3617      32 -69.2635      33 -69.2938      34 -69.4958      35 -69.1854
      36 -69.2930      37 -69.5895      38 -69.2679      39 -70.1034      40 -69.3987
      41 -69.8604      42 -70.8027      43 -69.2115      44 -69.4716      45 -69.2773
      46 -69.0311      47 -70.2323      48 -70.3422      49 -69.3250      50 -70.1540
      51 -69.2274      52 -69.2702      53 -69.3697      54 -70.1059      55 -69.6692
      56 -70.0701      57 -16.1437      58 -16.0439      59 -15.9298      60 -16.0558
      61 -15.9146      62 -99.1988      63 -99.0006      64 -97.7371      65 -99.4248
      66 -99.2846      67 -97.8447      68 -98.8663      69 -98.1043      70 -98.7000
      71 -98.8309      72 -97.8751
```

The point-charge model gives +0.841 eV for the images. Beyond 6.49 Å the 34 far atoms' potentials differ from the model's by −0.081 V, with a scatter of 0.079 V. So E_corr = 0.841 − (+2)(−0.081) = +1.002 eV.

E_defect − E_perfect = −1130.0001 − (−1121.2005) = −8.800 eV.

With the second sampling of k the same atoms gave this.

```
   1 F= -.11300160E+04 E0= -.11300160E+04  d E =-.562320E-17
```

There the difference is −1130.0160 − (−1121.2236) = −8.792 eV. The error bar is √(0.007² + 0.157² + 0.001²), which is rounded to 0.16 eV.

Against the pure elements, with E_F = 0, E_f = −8.800 + (1.002) + (−13.635) − (−25.542) + (+2)(−0.898) = 2.31 ± 0.16 eV. It becomes 2.31 + (−4.54) − (−2.66) = 0.44 eV when fixed by the rival phases.

##### Charge +1

VASP printed this energy after each step of the relaxation, in eV, and then these last iterations.

```
   1 F= -.11270387E+04 E0= -.11270387E+04  d E =-.291643E-13  mag=     1.0002
   1 F= -.11278279E+04 E0= -.11278279E+04  d E =-.112783E+04  mag=     1.0074
   2 F= -.11282539E+04 E0= -.11282539E+04  d E =-.112825E+04  mag=     0.9976
   3 F= -.11284954E+04 E0= -.11284954E+04  d E =-.112850E+04  mag=     0.9974
   4 F= -.11286911E+04 E0= -.11286911E+04  d E =-.112869E+04  mag=     0.9978
   5 F= -.11290234E+04 E0= -.11290234E+04  d E =-.112902E+04  mag=     1.0012
   6 F= -.11293819E+04 E0= -.11293819E+04  d E =-.112938E+04  mag=     0.9990
   7 F= -.11296785E+04 E0= -.11296785E+04  d E =-.112968E+04  mag=     1.0001
   8 F= -.11297395E+04 E0= -.11297395E+04  d E =-.112974E+04  mag=     1.0021
   9 F= -.11297362E+04 E0= -.11297362E+04  d E =-.112974E+04  mag=     0.9946
  10 F= -.11299212E+04 E0= -.11299212E+04  d E =-.112992E+04  mag=     1.0049
  11 F= -.11300656E+04 E0= -.11300656E+04  d E =-.113007E+04  mag=     1.0010
  12 F= -.11301384E+04 E0= -.11301384E+04  d E =-.113014E+04  mag=     1.0001
  13 F= -.11301485E+04 E0= -.11301485E+04  d E =-.113015E+04  mag=     0.9990
  14 F= -.11301629E+04 E0= -.11301629E+04  d E =-.113016E+04  mag=     1.0009
  15 F= -.11301830E+04 E0= -.11301830E+04  d E =-.113018E+04  mag=     1.0000
  16 F= -.11301950E+04 E0= -.11301950E+04  d E =-.113019E+04  mag=     1.0005
  17 F= -.11302037E+04 E0= -.11302037E+04  d E =-.113020E+04  mag=     0.9998
  18 F= -.11302104E+04 E0= -.11302104E+04  d E =-.113021E+04  mag=     0.9995
  19 F= -.11302145E+04 E0= -.11302145E+04  d E =-.113021E+04  mag=     0.9990
  20 F= -.11302170E+04 E0= -.11302170E+04  d E =-.113022E+04  mag=     1.0000
   1 F= -.11302195E+04 E0= -.11302195E+04  d E =-.359648E-20  mag=     1.0000

       N       E                     dE             d eps       ncg     rms          rms(c)
...
DAV:   5    -0.113022399262E+04   -0.37973E-03   -0.28592E-02  1160   0.286E-01    0.620E-01
DAV:   6    -0.113022222726E+04    0.17654E-02   -0.25535E-03  1088   0.968E-02    0.338E-01
DAV:   7    -0.113021987349E+04    0.23538E-02   -0.68062E-03  1112   0.206E-01    0.186E-01
DAV:   8    -0.113021965280E+04    0.22070E-03   -0.34038E-03  1160   0.115E-01    0.192E-01
DAV:   9    -0.113021959147E+04    0.61329E-04   -0.17480E-03  1064   0.719E-02    0.904E-02
DAV:  10    -0.113021950389E+04    0.87577E-04   -0.20112E-04   632   0.418E-02
   1 F= -.11302195E+04 E0= -.11302195E+04  d E =-.359648E-20  mag=     1.0000

  free  energy   TOTEN  =     -1130.21950389 eV
  energy  without entropy=    -1130.21950389  energy(sigma->0) =    -1130.21950389
```

It started from the perfect crystal's positions, with the bonds round one or two ions bent to hold the extra charge, slightly shaken. In 22 steps F fell by 3.18 eV, E0 ended at −1130.2195 eV, and the largest force ended at 0.049 eV/Å. The cell's moment is 1.00 μB. The relaxation and the second sampling of k took 121 min of wall time on 16 CPU cores.

Its atoms are Br 1 to 56, Rb 57 to 61 and Sb 62 to 72. These are the relaxed atoms nearest to the defect, and any others that moved far or hold much spin, with the moments that VASP found in their spheres.

| Atom | From the defect (Å) | Offset x, y, z (Å) | Moved (Å) | Moment (μB) |
|---|---|---|---|---|
| Sb62 (the defect's) | 0.00 | 0.00 0.00 0.00 | 1.40 | 0.00 |
| Br31 | 2.56 | 0.02 2.54 0.27 | 0.12 | 0.03 |
| Br42 | 2.62 | −1.76 −0.18 1.93 | 0.12 | 0.06 |
| Br24 | 2.66 | 1.78 −0.17 1.96 | 0.26 | 0.07 |
| Br55 | 3.21 | −2.54 1.16 −1.59 | 0.24 | 0.00 |
| Br16 | 3.26 | 2.60 1.14 −1.60 | 0.13 | 0.00 |
| Sb65 | 3.81 | −0.02 1.88 3.32 | 0.58 | 0.15 |
| Br12 | 4.18 | 1.85 −3.69 0.68 | 0.08 | 0.00 |
| Br23 | 4.29 | −1.80 −3.78 0.93 | 0.05 | 0.01 |
| Br25 | 4.42 | −2.57 −2.23 −2.81 | 0.20 | 0.00 |
| Br36 | 4.53 | 2.66 −2.29 −2.86 | 0.11 | 0.00 |
| Br37 | 4.76 | −4.55 −1.41 0.12 | 0.06 | 0.01 |
| Br9 | 4.81 | 4.60 −1.40 0.09 | 0.02 | 0.01 |
| Br7 | 4.90 | 0.25 3.85 −3.02 | 0.19 | 0.00 |
| Br50 | 5.44 | 1.82 3.56 3.68 | 0.35 | 0.10 |
| Br39 | 5.54 | −0.37 0.71 5.48 | 0.34 | 0.09 |

VASP's levels round the last filled one were these, in eV.

```
 spin component 1
 k-point     1 :       0.1880   -0.1880    0.1670
  band No.  band energies     occupation
    236      -0.5465      1.00000
    237      -0.4792      1.00000
    238      -0.4346      1.00000
    239      -0.4000      1.00000
    240      -0.3423      1.00000
    241      -0.3226      1.00000
    242       0.7042      0.00000
    243       0.8488      0.00000
    244       0.9939      0.00000
    245       1.0505      0.00000
    246       1.1822      0.00000
    247       1.7799      0.00000
 spin component 2
 k-point     1 :       0.1880   -0.1880    0.1670
  band No.  band energies     occupation
    235      -0.5539      1.00000
    236      -0.5255      1.00000
    237      -0.4660      1.00000
    238      -0.4160      1.00000
    239      -0.3830      1.00000
    240      -0.3181      1.00000
    241      -0.0490      0.00000
    242       0.7093      0.00000
    243       0.8513      0.00000
    244       0.9964      0.00000
    245       1.0543      0.00000
    246       1.1834      0.00000
```

The mean potential at the atoms differs from the perfect cell's so that −0.097 eV is added to each, and the perfect cell's highest filled level, −0.416 eV, is taken away. The shares are from VASP's projections on the atoms.

| Spin | Band | Level (eV) | Filling | Atoms spanned | Largest shares |
|---|---|---|---|---|---|
| up | 241 | 0.00 | 1.00 | 14.9 | Br47 16%, Br11 12%, Br48 10% |
| up | 242 | 1.02 | 0.00 | 25.6 | Sb68 11%, Sb63 7%, Sb71 5% |
| down | 240 | 0.00 | 1.00 | 6.8 | Br47 24%, Br11 21%, Br48 14% |
| down | 241 | 0.27 | 0.00 | 10.5 | Sb65 20%, Br50 12%, Br39 11% |

The defect, or an ion beside it, has taken one or more electrons from the host, each of which leaves a hole. The orbital that holds the hole, or part of it, spans 10.5 atoms and lies near the valence band's edge, so the hole has gone to the band. From this start the defect doesn't localise that carrier, so this isn't counted as a charge state of its own. The carrier is taken as free, which leaves out any weaker binding.

##### Charge 0

VASP printed this energy after each step of the relaxation, in eV, and then these last iterations.

```
   1 F= -.11298741E+04 E0= -.11298741E+04  d E =-.938510E-12
   1 F= -.11301071E+04 E0= -.11301071E+04  d E =-.113011E+04
   2 F= -.11302225E+04 E0= -.11302225E+04  d E =-.113022E+04
   3 F= -.11302608E+04 E0= -.11302608E+04  d E =-.113026E+04
   4 F= -.11302940E+04 E0= -.11302940E+04  d E =-.113029E+04
   5 F= -.11303090E+04 E0= -.11303090E+04  d E =-.113031E+04
   6 F= -.11303226E+04 E0= -.11303226E+04  d E =-.113032E+04
   7 F= -.11303316E+04 E0= -.11303316E+04  d E =-.113033E+04
   8 F= -.11303374E+04 E0= -.11303374E+04  d E =-.113034E+04
   9 F= -.11303423E+04 E0= -.11303423E+04  d E =-.113034E+04
  10 F= -.11303465E+04 E0= -.11303465E+04  d E =-.113035E+04
  11 F= -.11303493E+04 E0= -.11303493E+04  d E =-.113035E+04
   1 F= -.11303518E+04 E0= -.11303518E+04  d E =-.303259E-16
   1 F= -.11302619E+04 E0= -.11302619E+04  d E =-.415285E-19
   1 F= -.11303525E+04 E0= -.11303525E+04  d E =-.479137E-12

       N       E                     dE             d eps       ncg     rms          rms(c)
...
DAV:   8    -0.113035850911E+04   -0.11207E-01   -0.13723E-01   528   0.648E-01    0.101E+00
DAV:   9    -0.113035131609E+04    0.71930E-02   -0.23904E-02   680   0.313E-01    0.435E-01
DAV:  10    -0.113035257006E+04   -0.12540E-02   -0.21753E-02   632   0.265E-01    0.253E-01
DAV:  11    -0.113035249694E+04    0.73116E-04   -0.26826E-03   544   0.108E-01    0.161E-01
DAV:  12    -0.113035241788E+04    0.79059E-04   -0.18879E-03   624   0.732E-02    0.694E-02
DAV:  13    -0.113035246324E+04   -0.45353E-04   -0.28804E-04   328   0.405E-02
   1 F= -.11303525E+04 E0= -.11303525E+04  d E =-.479137E-12

  free  energy   TOTEN  =     -1130.35246324 eV
  energy  without entropy=    -1130.35246324  energy(sigma->0) =    -1130.35246324
```

It has 4 electrons more than the nominal charges would give. It started from PET-MAD's structure, slightly shaken. In 15 steps F fell by 0.48 eV, E0 ended at −1130.3525 eV, and the largest force ended at 0.067 eV/Å. Its electrons are even in number, and this run had no unpaired spins. The relaxation and the second sampling of k took 26 min of wall time on 16 CPU cores.

Its atoms are Br 1 to 56, Rb 57 to 61 and Sb 62 to 72. These are the relaxed atoms nearest to the defect, and any others that moved far.

| Atom | From the defect (Å) | Offset x, y, z (Å) | Moved (Å) |
|---|---|---|---|
| Sb62 (the defect's) | 0.00 | 0.00 0.00 0.00 | 1.34 |
| Br42 | 2.56 | −1.79 −0.08 1.83 | 0.19 |
| Br31 | 2.57 | 0.15 2.56 0.12 | 0.15 |
| Br24 | 2.58 | 1.83 −0.31 1.80 | 0.50 |
| Br55 | 3.35 | −2.53 1.31 −1.76 | 0.16 |
| Br16 | 3.54 | 2.79 1.33 −1.72 | 0.05 |
| Sb65 | 3.89 | 0.13 2.02 3.32 | 0.66 |
| Br23 | 3.90 | −1.54 −3.51 0.74 | 0.17 |
| Br12 | 4.22 | 2.11 −3.63 0.42 | 0.21 |
| Br25 | 4.43 | −2.55 −2.09 −2.96 | 0.15 |
| Br36 | 4.67 | 2.90 −2.07 −3.02 | 0.08 |
| Br37 | 4.70 | −4.54 −1.25 −0.04 | 0.15 |
| Br9 | 4.92 | 4.76 −1.22 −0.01 | 0.08 |
| Sb63 | 5.06 | −4.39 −0.39 −2.48 | 0.09 |
| Br50 | 5.57 | 1.89 3.85 3.55 | 0.39 |
| Br39 | 5.75 | −0.19 1.10 5.64 | 0.61 |
| Br56 | 9.02 | 3.29 5.47 6.38 | 0.36 |

VASP's levels round the last filled one were these, in eV.

```
 k-point     1 :       0.1880   -0.1880    0.1670
  band No.  band energies     occupation
    236      -0.5136      2.00000
    237      -0.4725      2.00000
    238      -0.4399      2.00000
    239      -0.3924      2.00000
    240      -0.2962      2.00000
    241      -0.1506      2.00000
    242       0.7076      0.00000
    243       0.8840      0.00000
    244       0.9892      0.00000
    245       1.0521      0.00000
    246       1.1347      0.00000
    247       1.7586      0.00000
```

The mean potential at the atoms differs from the perfect cell's so that −0.130 eV is added to each, and the perfect cell's highest filled level, −0.416 eV, is taken away. The shares are from VASP's projections on the atoms.

| Band | Level (eV) | Filling | Atoms spanned | Largest shares |
|---|---|---|---|---|
| 241 | 0.14 | 1.00 | 10.9 | Sb65 18%, Br39 14%, Br50 13% |
| 242 | 0.99 | 0.00 | 26.4 | Sb71 10%, Sb63 8%, Sb68 5% |

E_defect − E_perfect = −1130.3525 − (−1121.2005) = −9.152 eV.

With the second sampling of k the same atoms gave this.

```
   1 F= -.11303651E+04 E0= -.11303651E+04  d E =-.253166E-13
```

There the difference is −1130.3651 − (−1121.2236) = −9.141 eV. The error bar is √(0.010² + 0.003²), which is rounded to 0.01 eV.

Against the pure elements, with E_F = 0, E_f = −9.152 + (−13.635) − (−25.542) = 2.76 ± 0.01 eV. It becomes 2.76 + (−4.54) − (−2.66) = 0.88 eV when fixed by the rival phases.

##### Its transition levels

Its lowest states cross where E_F = (2.76 − (2.31))/2 = 0.22 eV, from +2 to 0.

#### The Br vacancy, on site Br26

##### Charge +1, from the atoms of charge 0

VASP printed this energy after each step of the relaxation, in eV, and then these last iterations.

```
   1 F= -.11068618E+04 E0= -.11068572E+04  d E =-.928534E-02
   1 F= -.11069471E+04 E0= -.11069452E+04  d E =-.110695E+04
   2 F= -.11070233E+04 E0= -.11070220E+04  d E =-.110702E+04
   3 F= -.11071146E+04 E0= -.11071145E+04  d E =-.110711E+04
   4 F= -.11071426E+04 E0= -.11071426E+04  d E =-.110714E+04
   5 F= -.11071758E+04 E0= -.11071758E+04  d E =-.110718E+04
   6 F= -.11072585E+04 E0= -.11072585E+04  d E =-.110726E+04
   7 F= -.11073118E+04 E0= -.11073118E+04  d E =-.110731E+04
   8 F= -.11073412E+04 E0= -.11073412E+04  d E =-.110734E+04
   9 F= -.11073616E+04 E0= -.11073616E+04  d E =-.110736E+04
  10 F= -.11073725E+04 E0= -.11073725E+04  d E =-.110737E+04
  11 F= -.11073833E+04 E0= -.11073833E+04  d E =-.110738E+04
  12 F= -.11073949E+04 E0= -.11073949E+04  d E =-.110739E+04
  13 F= -.11074036E+04 E0= -.11074036E+04  d E =-.110740E+04
  14 F= -.11074075E+04 E0= -.11074075E+04  d E =-.110741E+04
  15 F= -.11074136E+04 E0= -.11074136E+04  d E =-.110741E+04
  16 F= -.11074158E+04 E0= -.11074158E+04  d E =-.110742E+04
  17 F= -.11074183E+04 E0= -.11074183E+04  d E =-.110742E+04
  18 F= -.11074196E+04 E0= -.11074196E+04  d E =-.110742E+04
   1 F= -.11074203E+04 E0= -.11074203E+04  d E =-.147834E-15
   1 F= -.11073515E+04 E0= -.11073515E+04  d E =-.173340E-24
   1 F= -.11074182E+04 E0= -.11074182E+04  d E =-.333384E-17

       N       E                     dE             d eps       ncg     rms          rms(c)
...
DAV:   9    -0.110743404542E+04    0.87455E-02   -0.52988E-02   544   0.440E-01    0.113E+00
DAV:  10    -0.110742963937E+04    0.44060E-02   -0.94819E-03   600   0.141E-01    0.964E-01
DAV:  11    -0.110742146708E+04    0.81723E-02   -0.11196E-02   760   0.230E-01    0.576E-01
DAV:  12    -0.110741738277E+04    0.40843E-02   -0.25086E-02   680   0.318E-01    0.160E-01
DAV:  13    -0.110741814331E+04   -0.76054E-03   -0.90361E-03   520   0.152E-01    0.166E-01
DAV:  14    -0.110741817785E+04   -0.34537E-04   -0.77872E-04   472   0.502E-02
   1 F= -.11074182E+04 E0= -.11074182E+04  d E =-.333384E-17

  free  energy   TOTEN  =     -1107.41817785 eV
  energy  without entropy=    -1107.41817785  energy(sigma->0) =    -1107.41817785
```

At this charge every ion could keep its nominal one. It started from an earlier relaxed structure of charge 0, whose atoms had ended in other places. In 22 steps F fell by 0.56 eV, E0 ended at −1107.4182 eV, and the largest force ended at 0.041 eV/Å. Its electrons are even in number, and this run had no unpaired spins. The relaxation and the second sampling of k took 70 min of wall time on 16 CPU cores.

Its atoms are Br 1 to 55, Rb 56 to 61 and Sb 62 to 71. These are the relaxed atoms nearest to the defect, and any others that moved far.

| Atom | From the defect (Å) | Offset x, y, z (Å) | Moved (Å) |
|---|---|---|---|
| Br1 | 3.35 | 3.30 −0.53 0.25 | 0.46 |
| Br16 | 3.36 | 1.16 0.48 3.11 | 0.42 |
| Br47 | 3.56 | −0.13 −3.23 −1.50 | 0.31 |
| Br5 | 3.57 | −0.79 0.44 −3.45 | 0.12 |
| Br35 | 3.84 | 1.17 −3.01 2.08 | 0.18 |
| Br15 | 4.01 | 2.32 3.25 0.36 | 0.29 |
| Br6 | 4.05 | 1.80 −1.89 −3.09 | 0.23 |
| Br27 | 4.16 | −3.83 1.62 0.15 | 2.24 |
| Sb67 | 4.22 | 3.01 −1.28 2.66 | 0.20 |
| Br7 | 4.30 | −0.93 3.60 2.15 | 0.88 |
| Sb66 | 4.35 | 2.14 3.09 −2.17 | 0.39 |
| Sb68 | 4.47 | −2.53 3.68 0.27 | 0.93 |
| Br18 | 4.60 | −1.31 4.02 −1.82 | 0.75 |
| Br46 | 4.71 | −1.79 −4.36 −0.23 | 0.30 |
| Br10 | 4.80 | 3.80 1.25 −2.66 | 0.53 |
| Br38 | 5.66 | 3.45 −4.38 −0.98 | 0.31 |
| Br29 | 6.57 | 0.76 −6.49 0.70 | 0.41 |
| Br37 | 6.87 | −6.24 1.19 −2.61 | 0.46 |
| Rb60 | 7.55 | 2.99 −5.53 4.18 | 0.43 |

VASP's levels round the last filled one were these, in eV.

```
 k-point     1 :       0.1880   -0.1880    0.1670
  band No.  band energies     occupation
    233      -0.7131      2.00000
    234      -0.6861      2.00000
    235      -0.6278      2.00000
    236      -0.5705      2.00000
    237      -0.4422      2.00000
    238      -0.3897      2.00000
    239       0.2698      0.00000
    240       0.4795      0.00000
    241       0.7033      0.00000
    242       0.7803      0.00000
    243       0.8388      0.00000
    244       0.8732      0.00000
```

The mean potential at the atoms differs from the perfect cell's so that +0.112 eV is added to each, and the perfect cell's highest filled level, −0.416 eV, is taken away. The shares are from VASP's projections on the atoms.

| Band | Level (eV) | Filling | Atoms spanned | Largest shares |
|---|---|---|---|---|
| 238 | 0.14 | 1.00 | 5 | Br19 32%, Br20 26%, Br53 14% |
| 239 | 0.80 | 0.00 | 8.6 | Sb68 19%, Br27 15%, Br18 14% |

VASP's potentials at the atoms were these, in eV.

```
       1 -69.6467       2 -69.2463       3 -69.4517       4 -69.7404       5 -69.7441
       6 -69.9263       7 -71.0928       8 -69.6102       9 -69.6903      10 -69.6113
      11 -69.2488      12 -69.9222      13 -69.6321      14 -69.3765      15 -69.5796
      16 -69.6260      17 -69.5932      18 -71.0279      19 -69.7135      20 -70.0781
      21 -69.8076      22 -69.3501      23 -69.7161      24 -69.6955      25 -69.6341
      26 -69.6143      27 -71.0453      28 -69.9025      29 -70.9870      30 -69.5329
      31 -69.5288      32 -69.5627      33 -69.6918      34 -69.4839      35 -69.6052
      36 -69.7099      37 -69.3300      38 -69.4089      39 -69.6827      40 -69.7797
      41 -69.6354      42 -69.3225      43 -69.6385      44 -69.4377      45 -69.3017
      46 -69.9829      47 -70.2932      48 -69.7394      49 -69.5480      50 -69.4962
      51 -69.5215      52 -69.6428      53 -70.1211      54 -69.6507      55 -70.3208
      56 -16.1174      57 -16.2993      58 -16.2852      59 -16.1041      60 -16.5109
      61 -16.1294      62 -99.1547      63 -97.9972      64 -99.1258      65 -99.3055
      66 -98.1497      67 -99.1413      68 -99.9837      69 -98.9439      70 -99.0880
      71 -97.9935
```

Sb68, 4.5 Å away, lies 1.7 V from the far atoms' median. So the alignment leaves out Br29.

The point-charge model gives +0.210 eV for the images. Beyond 6.49 Å the 39 remaining far atoms' potentials differ from the model's by +0.062 V, with a scatter of 0.079 V. So E_corr = 0.210 − (+1)(0.062) = +0.148 eV.

E_defect − E_perfect = −1107.4182 − (−1121.2005) = 13.782 eV.

With the second sampling of k the same atoms gave this.

```
   1 F= -.11074204E+04 E0= -.11074204E+04  d E =-.183292E-22
```

There the difference is −1107.4204 − (−1121.2236) = 13.803 eV. The error bar is √(0.021² + 0.079² + 0.005²), which is rounded to 0.08 eV.

Against the pure elements, with E_F = 0, E_f = 13.782 + (0.148) + (−13.062) + (+1)(−0.898) = −0.03 ± 0.08 eV. It becomes −0.03 + (0.02) = −0.01 eV when fixed by the rival phases.

Another start ended at nearly the same energy, in 86 min of wall time on 16 CPU cores.

```
1 F= -.11074156E+04 E0= -.11074156E+04  d E =-.190316E-12
```

##### Charge 0

VASP printed this energy after each step of the relaxation, in eV, and then these last iterations.

```
   1 F= -.11073006E+04 E0= -.11073006E+04  d E =-.281563E-05  mag=     1.0000
   1 F= -.11074115E+04 E0= -.11074115E+04  d E =-.110741E+04  mag=     1.0000
   2 F= -.11074475E+04 E0= -.11074475E+04  d E =-.110745E+04  mag=     1.0000
   3 F= -.11074817E+04 E0= -.11074817E+04  d E =-.110748E+04  mag=     1.0000
   4 F= -.11074887E+04 E0= -.11074887E+04  d E =-.110749E+04  mag=     1.0000
   5 F= -.11074970E+04 E0= -.11074970E+04  d E =-.110750E+04  mag=     1.0000
   6 F= -.11075018E+04 E0= -.11075018E+04  d E =-.110750E+04  mag=     1.0000
   7 F= -.11075056E+04 E0= -.11075056E+04  d E =-.110751E+04  mag=     1.0000
   8 F= -.11075089E+04 E0= -.11075089E+04  d E =-.110751E+04  mag=     1.0000
   1 F= -.11075114E+04 E0= -.11075114E+04  d E =-.412746E-26  mag=     1.0000
   1 F= -.11074289E+04 E0= -.11074289E+04  d E =-.107856E-23  mag=     0.9990
   1 F= -.11075129E+04 E0= -.11075129E+04  d E =-.397543E-27  mag=     1.0000
   1 F= -.11075155E+04 E0= -.11075155E+04  d E =-.277649E-25  mag=     1.0000

       N       E                     dE             d eps       ncg     rms          rms(c)
...
DAV:   5    -0.110751883309E+04    0.45427E-03   -0.17578E-02  1064   0.233E-01    0.366E-01
DAV:   6    -0.110751751394E+04    0.13192E-02   -0.20711E-03  1016   0.919E-02    0.160E-01
DAV:   7    -0.110751578357E+04    0.17304E-02   -0.29418E-03  1224   0.176E-01    0.108E-01
DAV:   8    -0.110751546687E+04    0.31670E-03   -0.25337E-03  1256   0.127E-01    0.133E-01
DAV:   9    -0.110751556987E+04   -0.10300E-03   -0.23355E-03  1032   0.872E-02    0.960E-02
DAV:  10    -0.110751550872E+04    0.61147E-04   -0.23798E-04   560   0.312E-02
   1 F= -.11075155E+04 E0= -.11075155E+04  d E =-.277649E-25  mag=     1.0000

  free  energy   TOTEN  =     -1107.51550872 eV
  energy  without entropy=    -1107.51550872  energy(sigma->0) =    -1107.51550872
```

It has 1 electron more than the nominal charges would give. It started from PET-MAD's structure, slightly shaken. In 13 steps F fell by 0.21 eV, E0 ended at −1107.5155 eV, and the largest force ended at 0.042 eV/Å. The cell's moment is 1.00 μB. The relaxation and the second sampling of k took 48 min of wall time on 16 CPU cores.

Its atoms are Br 1 to 55, Rb 56 to 61 and Sb 62 to 71. These are the relaxed atoms nearest to the defect, and any others that moved far or hold much spin, with the moments that VASP found in their spheres.

| Atom | From the defect (Å) | Offset x, y, z (Å) | Moved (Å) | Moment (μB) |
|---|---|---|---|---|
| Br27 | 2.80 | −2.73 0.63 −0.18 | 0.79 | 0.23 |
| Br1 | 3.16 | 3.11 −0.53 0.26 | 0.27 | 0.00 |
| Br16 | 3.41 | 1.09 0.39 3.21 | 0.30 | 0.00 |
| Br47 | 3.56 | −0.21 −3.24 −1.46 | 0.23 | 0.00 |
| Br5 | 3.62 | −0.78 0.49 −3.50 | 0.09 | 0.00 |
| Br35 | 3.92 | 1.14 −3.10 2.11 | 0.12 | 0.01 |
| Br7 | 4.01 | −1.21 3.13 2.19 | 0.30 | 0.03 |
| Br15 | 4.02 | 2.23 3.32 0.39 | 0.20 | 0.00 |
| Br6 | 4.04 | 1.78 −1.91 −3.08 | 0.17 | 0.00 |
| Sb67 | 4.18 | 2.95 −1.32 2.65 | 0.15 | 0.00 |
| Sb68 | 4.30 | −2.87 3.18 0.30 | 0.41 | 0.15 |
| Sb66 | 4.36 | 2.02 3.22 −2.14 | 0.23 | 0.00 |
| Br18 | 4.45 | −1.44 3.89 −1.61 | 0.46 | 0.04 |
| Br10 | 4.63 | 3.59 1.29 −2.62 | 0.30 | 0.00 |
| Br29 | 6.64 | 1.06 −6.49 0.89 | 0.11 | 0.23 |

VASP's levels round the last filled one were these, in eV.

```
 spin component 1
 k-point     1 :       0.1880   -0.1880    0.1670
  band No.  band energies     occupation
    234      -0.7249      1.00000
    235      -0.7022      1.00000
    236      -0.6735      1.00000
    237      -0.6227      1.00000
    238      -0.5170      1.00000
    239      -0.4832      1.00000
    240       0.4391      0.00000
    241       0.6534      0.00000
    242       0.7138      0.00000
    243       0.8039      0.00000
    244       0.8477      0.00000
    245       0.9194      0.00000
 spin component 2
 k-point     1 :       0.1880   -0.1880    0.1670
  band No.  band energies     occupation
    233      -0.7456      1.00000
    234      -0.7162      1.00000
    235      -0.6967      1.00000
    236      -0.6626      1.00000
    237      -0.5208      1.00000
    238      -0.4829      1.00000
    239       0.0507      0.00000
    240       0.4515      0.00000
    241       0.6581      0.00000
    242       0.7168      0.00000
    243       0.8074      0.00000
    244       0.8502      0.00000
```

The mean potential at the atoms differs from the perfect cell's so that +0.086 eV is added to each, and the perfect cell's highest filled level, −0.416 eV, is taken away. The shares are from VASP's projections on the atoms.

| Spin | Band | Level (eV) | Filling | Atoms spanned | Largest shares |
|---|---|---|---|---|---|
| up | 239 | 0.02 | 1.00 | 6.9 | Br19 27%, Br20 22%, Br53 10% |
| up | 240 | 0.94 | 0.00 | 30.2 | Sb65 9%, Sb62 7%, Br40 4% |
| down | 238 | 0.02 | 1.00 | 6.7 | Br19 27%, Br20 22%, Br53 10% |
| down | 239 | 0.55 | 0.00 | 5.2 | Br27 27%, Br29 26%, Sb68 21% |

E_defect − E_perfect = −1107.5155 − (−1121.2005) = 13.685 eV.

With the second sampling of k the same atoms gave this.

```
   1 F= -.11075053E+04 E0= -.11075053E+04  d E =-.129499E-11  mag=     1.0000
```

There the difference is −1107.5052 − (−1121.2236) = 13.718 eV. The error bar is √(0.033² + 0.002²), which is rounded to 0.04 eV.

Against the pure elements, with E_F = 0, E_f = 13.685 + (−13.062) = 0.62 ± 0.04 eV. It becomes 0.62 + (0.02) = 0.65 eV when fixed by the rival phases.

##### Charge 0, another start, from the atoms of charge +1

VASP printed this energy after each step of the relaxation, in eV, and then these last iterations.

```
   1 F= -.11070616E+04 E0= -.11070616E+04  d E =-.714623E-04  mag=     1.0044
   1 F= -.11071607E+04 E0= -.11071607E+04  d E =-.110716E+04  mag=     1.0010
   2 F= -.11072288E+04 E0= -.11072288E+04  d E =-.110723E+04  mag=     0.9992
   3 F= -.11072509E+04 E0= -.11072509E+04  d E =-.110725E+04  mag=     1.0007
   4 F= -.11072806E+04 E0= -.11072806E+04  d E =-.110728E+04  mag=     1.0000
   5 F= -.11072952E+04 E0= -.11072952E+04  d E =-.110730E+04  mag=     1.0001
   6 F= -.11073119E+04 E0= -.11073119E+04  d E =-.110731E+04  mag=     1.0002
   7 F= -.11073293E+04 E0= -.11073293E+04  d E =-.110733E+04  mag=     1.0002
   8 F= -.11073509E+04 E0= -.11073509E+04  d E =-.110735E+04  mag=     0.9998
   9 F= -.11073628E+04 E0= -.11073628E+04  d E =-.110736E+04  mag=     1.0000
  10 F= -.11073707E+04 E0= -.11073707E+04  d E =-.110737E+04  mag=     1.0001
  11 F= -.11073773E+04 E0= -.11073773E+04  d E =-.110738E+04  mag=     1.0002
  12 F= -.11073836E+04 E0= -.11073836E+04  d E =-.110738E+04  mag=     1.0000
  13 F= -.11073871E+04 E0= -.11073871E+04  d E =-.110739E+04  mag=     0.9999
  14 F= -.11073902E+04 E0= -.11073902E+04  d E =-.110739E+04  mag=     1.0000
  15 F= -.11073922E+04 E0= -.11073922E+04  d E =-.110739E+04  mag=     1.0000
   1 F= -.11073934E+04 E0= -.11073934E+04  d E =-.624434E-20  mag=     1.0000
   1 F= -.11073778E+04 E0= -.11073778E+04  d E =-.198974E-26  mag=     1.0000
   1 F= -.11073939E+04 E0= -.11073939E+04  d E =-.830115E-23  mag=     1.0000

       N       E                     dE             d eps       ncg     rms          rms(c)
...
DAV:   9    -0.110739104456E+04    0.17046E-02   -0.18818E-02  1096   0.243E-01    0.361E-01
DAV:  10    -0.110739271555E+04   -0.16710E-02   -0.51723E-03  1056   0.161E-01    0.184E-01
DAV:  11    -0.110739367388E+04   -0.95833E-03   -0.50688E-03  1280   0.211E-01    0.110E-01
DAV:  12    -0.110739425291E+04   -0.57903E-03   -0.48960E-03  1064   0.119E-01    0.193E-01
DAV:  13    -0.110739402500E+04    0.22790E-03   -0.63308E-04   848   0.639E-02    0.132E-01
DAV:  14    -0.110739391185E+04    0.11315E-03   -0.69160E-04   936   0.747E-02
   1 F= -.11073939E+04 E0= -.11073939E+04  d E =-.830115E-23  mag=     1.0000

  free  energy   TOTEN  =     -1107.39391185 eV
  energy  without entropy=    -1107.39391185  energy(sigma->0) =    -1107.39391185
```

It has 1 electron more than the nominal charges would give. It started from an earlier relaxed structure of charge +1, whose atoms had ended in other places. In 19 steps F fell by 0.33 eV, E0 ended at −1107.3939 eV, and the largest force ended at 0.019 eV/Å. The cell's moment is 1.00 μB. The relaxation and the second sampling of k took 53 min of wall time on 16 CPU cores.

Its atoms are Br 1 to 55, Rb 56 to 61 and Sb 62 to 71. These are the relaxed atoms nearest to the defect, and any others that moved far or hold much spin, with the moments that VASP found in their spheres.

| Atom | From the defect (Å) | Offset x, y, z (Å) | Moved (Å) | Moment (μB) |
|---|---|---|---|---|
| Br1 | 3.20 | 3.15 −0.57 0.24 | 0.35 | 0.00 |
| Br16 | 3.39 | 1.10 0.46 3.17 | 0.38 | 0.00 |
| Br47 | 3.56 | −0.22 −3.24 −1.46 | 0.28 | 0.00 |
| Br5 | 3.59 | −0.85 0.41 −3.46 | 0.08 | 0.00 |
| Br27 | 3.63 | −3.33 1.42 −0.20 | 1.80 | 0.13 |
| Br35 | 3.86 | 1.10 −3.04 2.11 | 0.14 | 0.00 |
| Br6 | 4.04 | 1.82 −1.87 −3.08 | 0.27 | 0.00 |
| Br15 | 4.04 | 2.44 3.20 0.38 | 0.42 | 0.00 |
| Br7 | 4.10 | −0.95 3.52 1.86 | 0.92 | 0.03 |
| Sb67 | 4.16 | 2.93 −1.29 2.65 | 0.18 | 0.00 |
| Sb66 | 4.18 | 2.23 2.82 −2.12 | 0.64 | 0.01 |
| Sb68 | 4.58 | −2.54 3.81 −0.09 | 1.16 | 0.14 |
| Br18 | 4.61 | −0.83 4.07 −2.00 | 1.20 | 0.16 |
| Br46 | 4.71 | −2.00 −4.25 −0.31 | 0.25 | 0.00 |
| Br10 | 5.00 | 4.16 1.21 −2.50 | 0.89 | 0.01 |
| Br29 | 6.58 | 0.80 −6.44 1.08 | 0.34 | 0.22 |
| Br37 | 6.88 | −6.24 1.23 −2.62 | 0.46 | 0.00 |
| Br44 | 7.26 | −4.98 4.71 −2.40 | 0.39 | 0.01 |

VASP's levels round the last filled one were these, in eV.

```
 spin component 1
 k-point     1 :       0.1880   -0.1880    0.1670
  band No.  band energies     occupation
    234      -0.7066      1.00000
    235      -0.6807      1.00000
    236      -0.6574      1.00000
    237      -0.5061      1.00000
    238      -0.4676      1.00000
    239      -0.1568      1.00000
    240       0.4130      0.00000
    241       0.6544      0.00000
    242       0.7034      0.00000
    243       0.8151      0.00000
    244       0.8323      0.00000
    245       0.9064      0.00000
 spin component 2
 k-point     1 :       0.1880   -0.1880    0.1670
  band No.  band energies     occupation
    233      -0.7320      1.00000
    234      -0.7009      1.00000
    235      -0.6779      1.00000
    236      -0.6533      1.00000
    237      -0.5037      1.00000
    238      -0.4654      1.00000
    239       0.3609      0.00000
    240       0.4803      0.00000
    241       0.6673      0.00000
    242       0.7079      0.00000
    243       0.8198      0.00000
    244       0.8372      0.00000
```

The mean potential at the atoms differs from the perfect cell's so that +0.084 eV is added to each, and the perfect cell's highest filled level, −0.416 eV, is taken away. The shares are from VASP's projections on the atoms.

| Spin | Band | Level (eV) | Filling | Atoms spanned | Largest shares |
|---|---|---|---|---|---|
| up | 239 | 0.34 | 1.00 | 6.8 | Br29 22%, Sb68 19%, Br18 18% |
| up | 240 | 0.91 | 0.00 | 24 | Sb65 12%, Sb62 6%, Br5 5% |
| down | 238 | 0.03 | 1.00 | 6.9 | Br19 26%, Br20 21%, Br53 13% |
| down | 239 | 0.86 | 0.00 | 25.3 | Br29 10%, Sb68 8%, Br18 8% |

E_defect − E_perfect = −1107.3939 − (−1121.2005) = 13.807 eV.

With the second sampling of k the same atoms gave this.

```
   1 F= -.11073985E+04 E0= -.11073985E+04  d E =-.436025E-19  mag=     1.0000
```

There the difference is −1107.3985 − (−1121.2236) = 13.825 eV. The error bar is √(0.018² + 0.002²), which is rounded to 0.02 eV.

Against the pure elements, with E_F = 0, E_f = 13.807 + (−13.062) = 0.74 ± 0.02 eV. It becomes 0.74 + (0.02) = 0.77 eV when fixed by the rival phases. The first start shown for this charge has a formation energy lower by 0.122 eV, and that one counts.

##### Charge −1

VASP printed this energy after each step of the relaxation, in eV, and then these last iterations.

```
   1 F= -.11071224E+04 E0= -.11071224E+04  d E =-.103513E-09
   1 F= -.11073420E+04 E0= -.11073420E+04  d E =-.110734E+04
   2 F= -.11074609E+04 E0= -.11074609E+04  d E =-.110746E+04
   3 F= -.11074761E+04 E0= -.11074761E+04  d E =-.110748E+04
   4 F= -.11075505E+04 E0= -.11075505E+04  d E =-.110755E+04
   5 F= -.11075623E+04 E0= -.11075623E+04  d E =-.110756E+04
   6 F= -.11075710E+04 E0= -.11075710E+04  d E =-.110757E+04
   7 F= -.11075754E+04 E0= -.11075754E+04  d E =-.110758E+04
   8 F= -.11075808E+04 E0= -.11075808E+04  d E =-.110758E+04
   9 F= -.11075856E+04 E0= -.11075856E+04  d E =-.110759E+04
  10 F= -.11075879E+04 E0= -.11075879E+04  d E =-.110759E+04
   1 F= -.11075897E+04 E0= -.11075897E+04  d E =-.473674E-22
   1 F= -.11075315E+04 E0= -.11075315E+04  d E =-.190030E-12
   1 F= -.11075913E+04 E0= -.11075913E+04  d E =-.132067E-23
   1 F= -.11075939E+04 E0= -.11075939E+04  d E =-.176360E-23

       N       E                     dE             d eps       ncg     rms          rms(c)
...
DAV:   6    -0.110759790214E+04    0.42422E-02   -0.96735E-03   512   0.169E-01    0.687E-01
DAV:   7    -0.110759589311E+04    0.20090E-02   -0.41764E-02   520   0.380E-01    0.419E-01
DAV:   8    -0.110759426031E+04    0.16328E-02   -0.63583E-03   536   0.201E-01    0.395E-01
DAV:   9    -0.110759373390E+04    0.52642E-03   -0.47506E-03   520   0.110E-01    0.213E-01
DAV:  10    -0.110759387805E+04   -0.14416E-03   -0.51187E-04   336   0.447E-02    0.152E-01
DAV:  11    -0.110759385522E+04    0.22837E-04   -0.10467E-03   472   0.809E-02
   1 F= -.11075939E+04 E0= -.11075939E+04  d E =-.176360E-23

  free  energy   TOTEN  =     -1107.59385522 eV
  energy  without entropy=    -1107.59385522  energy(sigma->0) =    -1107.59385522
```

It has 2 electrons more than the nominal charges would give. It started from the perfect crystal's positions, slightly shaken. In 15 steps F fell by 0.47 eV, E0 ended at −1107.5939 eV, and the largest force ended at 0.022 eV/Å. Its electrons are even in number, and this run had no unpaired spins. The relaxation and the second sampling of k took 49 min of wall time on 16 CPU cores.

Its atoms are Br 1 to 55, Rb 56 to 61 and Sb 62 to 71. These are the relaxed atoms nearest to the defect, and any others that moved far.

| Atom | From the defect (Å) | Offset x, y, z (Å) | Moved (Å) |
|---|---|---|---|
| Br27 | 2.14 | −2.10 0.30 −0.21 | 0.49 |
| Br1 | 3.29 | 3.24 −0.50 0.26 | 0.40 |
| Br16 | 3.37 | 1.15 0.46 3.14 | 0.39 |
| Br47 | 3.63 | −0.25 −3.32 −1.44 | 0.14 |
| Br5 | 3.64 | −0.91 0.52 −3.49 | 0.17 |
| Br35 | 3.87 | 1.20 −3.05 2.07 | 0.20 |
| Br7 | 3.93 | −1.32 2.92 2.27 | 0.15 |
| Br15 | 3.97 | 2.18 3.30 0.39 | 0.20 |
| Br6 | 3.99 | 1.73 −1.94 −3.02 | 0.11 |
| Sb68 | 4.15 | −2.98 2.86 0.31 | 0.46 |
| Sb67 | 4.21 | 2.99 −1.29 2.67 | 0.17 |
| Br18 | 4.30 | −1.48 3.73 −1.55 | 0.31 |
| Sb66 | 4.32 | 1.92 3.23 −2.14 | 0.18 |
| Br10 | 4.55 | 3.49 1.28 −2.63 | 0.23 |

VASP's levels round the last filled one were these, in eV.

```
 k-point     1 :       0.1880   -0.1880    0.1670
  band No.  band energies     occupation
    234      -0.6258      2.00000
    235      -0.5665      2.00000
    236      -0.5143      2.00000
    237      -0.4298      2.00000
    238      -0.3411      2.00000
    239      -0.1380      2.00000
    240       0.4083      0.00000
    241       0.5958      0.00000
    242       0.6927      0.00000
    243       0.7670      0.00000
    244       0.8057      0.00000
    245       0.8896      0.00000
```

The mean potential at the atoms differs from the perfect cell's so that +0.064 eV is added to each, and the perfect cell's highest filled level, −0.416 eV, is taken away. The shares are from VASP's projections on the atoms.

| Band | Level (eV) | Filling | Atoms spanned | Largest shares |
|---|---|---|---|---|
| 238 | 0.14 | 1.00 | 3.3 | Br29 50%, Br18 18%, Br27 11% |
| 239 | 0.34 | 1.00 | 4.4 | Br29 32%, Br27 32%, Sb68 14% |
| 240 | 0.89 | 0.00 | 28.7 | Sb62 9%, Sb70 9%, Br32 4% |

VASP's potentials at the atoms were these, in eV.

```
       1 -69.6733       2 -69.5466       3 -69.6705       4 -69.6109       5 -69.6879
       6 -69.8208       7 -69.3845       8 -69.8028       9 -69.7552      10 -69.5884
      11 -69.4854      12 -69.7886      13 -69.8234      14 -69.6445      15 -69.5526
      16 -69.7178      17 -69.5903      18 -69.2342      19 -69.9839      20 -70.3495
      21 -69.7112      22 -69.5964      23 -69.5998      24 -69.6341      25 -69.8274
      26 -69.7105      27 -68.4098      28 -70.0059      29 -68.3388      30 -69.6075
      31 -69.7569      32 -69.7686      33 -69.9081      34 -69.7248      35 -69.6705
      36 -69.8918      37 -69.6153      38 -69.4144      39 -69.9035      40 -69.6939
      41 -69.5715      42 -69.5148      43 -69.8339      44 -69.5789      45 -69.6042
      46 -69.8913      47 -70.2490      48 -69.8332      49 -69.5315      50 -69.7227
      51 -69.7458      52 -69.7208      53 -70.3609      54 -69.7910      55 -70.3586
      56 -16.3275      57 -16.6240      58 -16.4410      59 -16.3807      60 -16.3628
      61 -16.4497      62 -99.3454      63 -98.3117      64 -99.0663      65 -99.1623
      66 -98.2167      67 -99.2092      68 -97.8196      69 -99.1657      70 -99.3240
      71 -98.1882
```

The point-charge model gives +0.210 eV for the images. Beyond 6.49 Å the 38 far atoms' potentials differ from the model's by +0.039 V, with a scatter of 0.179 V. So E_corr = 0.210 − (−1)(0.039) = +0.249 eV.

E_defect − E_perfect = −1107.5939 − (−1121.2005) = 13.607 eV.

With the second sampling of k the same atoms gave this.

```
   1 F= -.11075823E+04 E0= -.11075823E+04  d E =-.142568E-18
```

There the difference is −1107.5823 − (−1121.2236) = 13.641 eV. The error bar is √(0.035² + 0.179² + 0.001²), which is rounded to 0.18 eV.

Against the pure elements, with E_F = 0, E_f = 13.607 + (0.249) + (−13.062) + (−1)(−0.898) = 1.69 ± 0.18 eV. It becomes 1.69 + (0.02) = 1.72 eV when fixed by the rival phases.

##### Its transition levels

Its lowest states cross where E_F = (0.62 − (−0.03))/1 = 0.65 eV, from +1 to 0 and E_F = (1.69 − (0.62))/1 = 1.07 eV, from 0 to −1.

#### The Br interstitial, from void 2

##### Charge +1

VASP printed this energy after each step of the relaxation, in eV, and then these last iterations.

```
   1 F= -.11334983E+04 E0= -.11334983E+04  d E =-.700524E-17  mag=    -0.0003
   1 F= -.11340072E+04 E0= -.11340072E+04  d E =-.113401E+04  mag=    -0.0000
   2 F= -.11340560E+04 E0= -.11340560E+04  d E =-.113406E+04  mag=    -0.0000
   3 F= -.11341121E+04 E0= -.11341121E+04  d E =-.113411E+04  mag=    -0.0000
   4 F= -.11341257E+04 E0= -.11341257E+04  d E =-.113413E+04  mag=     0.0000
   5 F= -.11341363E+04 E0= -.11341363E+04  d E =-.113414E+04  mag=    -0.0000
   6 F= -.11341414E+04 E0= -.11341414E+04  d E =-.113414E+04  mag=     0.0000
   7 F= -.11341440E+04 E0= -.11341440E+04  d E =-.113414E+04  mag=     0.0000
   1 F= -.11341457E+04 E0= -.11341457E+04  d E =-.936725E-13  mag=     0.0000
   1 F= -.11341250E+04 E0= -.11341250E+04  d E =-.296818E-13  mag=    -0.0000
   1 F= -.11341471E+04 E0= -.11341471E+04  d E =-.126077E-12  mag=     0.0000

       N       E                     dE             d eps       ncg     rms          rms(c)
...
DAV:   9    -0.113415044908E+04    0.15911E-02   -0.17683E-02  1088   0.228E-01    0.309E-01
DAV:  10    -0.113414850613E+04    0.19429E-02   -0.38251E-03  1184   0.184E-01    0.156E-01
DAV:  11    -0.113414734303E+04    0.11631E-02   -0.66607E-03  1488   0.277E-01    0.149E-01
DAV:  12    -0.113414743494E+04   -0.91906E-04   -0.48719E-03  1056   0.123E-01    0.172E-01
DAV:  13    -0.113414725234E+04    0.18260E-03   -0.61675E-04   880   0.473E-02    0.136E-01
DAV:  14    -0.113414713753E+04    0.11481E-03   -0.39583E-04   640   0.379E-02
   1 F= -.11341471E+04 E0= -.11341471E+04  d E =-.126077E-12  mag=     0.0000

  free  energy   TOTEN  =     -1134.14713753 eV
  energy  without entropy=    -1134.14713753  energy(sigma->0) =    -1134.14713753
```

It has 2 holes more than the nominal charges would give. It started from PET-MAD's structure, with the bonds round one or two ions bent to hold the extra charge, slightly shaken. In 11 steps F fell by 0.65 eV, E0 ended at −1134.1471 eV, and the largest force ended at 0.041 eV/Å. The cell's moment is 0.00 μB. The relaxation and the second sampling of k took 42 min of wall time on 16 CPU cores.

Its atoms are Br 1 to 57, Rb 58 to 63 and Sb 64 to 73. These are the relaxed atoms nearest to the defect, and any others that moved far or hold much spin, with the moments that VASP found in their spheres.

| Atom | From the defect (Å) | Offset x, y, z (Å) | Moved (Å) | Moment (μB) |
|---|---|---|---|---|
| Br57 (the defect's) | 0.00 | 0.00 0.00 0.00 |  | 0.00 |
| Br39 | 2.46 | −1.42 1.92 −0.61 | 0.22 | 0.00 |
| Br15 | 2.70 | 1.59 −2.12 0.53 | 0.42 | 0.00 |
| Br19 | 3.30 | 2.40 2.27 0.00 | 0.29 | 0.00 |
| Sb68 | 3.54 | 1.52 −2.37 −2.14 | 0.37 | 0.00 |
| Br18 | 3.66 | −2.29 −2.53 −1.31 | 0.65 | 0.00 |
| Br24 | 3.91 | 0.74 1.06 −3.69 | 0.12 | 0.00 |
| Br30 | 4.00 | −3.83 −0.14 1.11 | 0.23 | 0.00 |
| Br7 | 4.02 | −1.60 −2.74 2.46 | 0.09 | 0.00 |
| Br13 | 4.15 | 2.45 1.09 3.17 | 0.03 | 0.00 |
| Br17 | 4.28 | 3.44 −0.76 −2.44 | 0.23 | 0.00 |
| Br53 | 4.30 | −0.04 3.55 2.43 | 0.11 | 0.00 |
| Rb62 | 4.35 | −1.74 0.68 3.93 | 0.20 | 0.00 |
| Sb66 | 4.44 | −1.13 2.75 −3.30 | 0.13 | 0.00 |
| Sb70 | 4.54 | −3.59 −2.65 0.85 | 0.36 | 0.00 |
| Br28 | 6.47 | −2.51 −5.95 0.37 | 0.36 | 0.00 |

VASP's levels round the last filled one were these, in eV. The second spin's were the same.

```
 spin component 1
 k-point     1 :       0.1880   -0.1880    0.1670
  band No.  band energies     occupation
    240      -0.5386      1.00000
    241      -0.5146      1.00000
    242      -0.4742      1.00000
    243      -0.4402      1.00000
    244      -0.3117      1.00000
    245      -0.1845      1.00000
    246       0.5012      0.00000
    247       0.7398      0.00000
    248       0.8473      0.00000
    249       0.9501      0.00000
    250       1.0225      0.00000
    251       1.1810      0.00000
```

The mean potential at the atoms differs from the perfect cell's so that −0.063 eV is added to each, and the perfect cell's highest filled level, −0.416 eV, is taken away. The shares are from VASP's projections on the atoms.

| Band | Level (eV) | Filling | Atoms spanned | Largest shares |
|---|---|---|---|---|
| 245 | 0.17 | 1.00 | 5 | Br19 32%, Br20 28%, Br54 12% |
| 246 | 0.85 | 0.00 | 12.8 | Sb66 19%, Br50 10%, Br42 9% |

VASP's potentials at the atoms were these, in eV.

```
       1 -69.7845       2 -69.1860       3 -69.2904       4 -69.4724       5 -69.5596
       6 -70.0166       7 -69.4016       8 -69.4390       9 -69.6119      10 -69.7022
      11 -69.1160      12 -69.7428      13 -69.4552      14 -69.2645      15 -70.1831
      16 -69.5769      17 -69.6585      18 -69.2164      19 -69.5712      20 -69.9128
      21 -69.5405      22 -69.1952      23 -69.4752      24 -69.9126      25 -69.4735
      26 -70.2169      27 -69.5403      28 -70.1231      29 -69.6942      30 -69.2167
      31 -69.8766      32 -69.3957      33 -69.4318      34 -69.5796      35 -69.3990
      36 -69.5438      37 -69.5470      38 -69.2768      39 -70.6409      40 -69.5392
      41 -69.5404      42 -69.7590      43 -69.2404      44 -69.4691      45 -69.2685
      46 -69.2493      47 -69.8884      48 -70.1700      49 -69.4772      50 -69.7014
      51 -69.3745      52 -69.3801      53 -69.5681      54 -70.1039      55 -69.4728
      56 -70.1036      57 -70.6528      58 -16.0444      59 -16.1817      60 -16.2056
      61 -15.9713      62 -16.2369      63 -15.9682      64 -98.9684      65 -97.9331
      66 -99.2588      67 -99.0422      68 -98.3899      69 -99.0675      70 -97.9504
      71 -98.7825      72 -98.9664      73 -97.9002
```

The point-charge model gives +0.210 eV for the images. Beyond 6.49 Å the 38 far atoms' potentials differ from the model's by −0.065 V, with a scatter of 0.094 V. So E_corr = 0.210 − (+1)(−0.065) = +0.276 eV.

E_defect − E_perfect = −1134.1471 − (−1121.2005) = −12.947 eV.

With the second sampling of k the same atoms gave this.

```
   1 F= -.11341641E+04 E0= -.11341641E+04  d E =-.785175E-19  mag=    -0.0000
```

There the difference is −1134.1641 − (−1121.2236) = −12.941 eV. The error bar is √(0.006² + 0.094² + 0.001²), which is rounded to 0.10 eV.

Against the pure elements, with E_F = 0, E_f = −12.947 + (0.276) − (−13.062) + (+1)(−0.898) = −0.51 ± 0.10 eV. It becomes −0.51 − (0.02) = −0.53 eV when fixed by the rival phases.

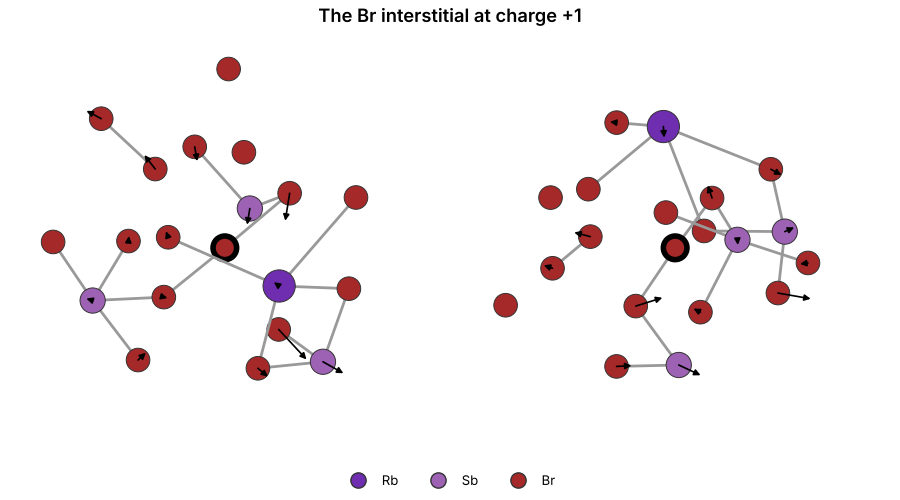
The relaxed atoms within 5.4 Å of the Br interstitial at charge +1, in two views. The defect's own atom has a thick black ring. An arrow starts at an atom's new place and shows the move that brought it there, 2 times enlarged, where that is over 0.1 Å.

##### Charge 0

VASP printed this energy after each step of the relaxation, in eV, and then these last iterations.

```
   1 F= -.11335036E+04 E0= -.11335036E+04  d E =-.265800E-05  mag=     1.0000
   1 F= -.11336125E+04 E0= -.11336125E+04  d E =-.113361E+04  mag=     1.0000
   2 F= -.11336857E+04 E0= -.11336857E+04  d E =-.113369E+04  mag=     1.0000
   3 F= -.11337061E+04 E0= -.11337061E+04  d E =-.113371E+04  mag=     1.0000
   4 F= -.11337227E+04 E0= -.11337227E+04  d E =-.113372E+04  mag=     1.0000
   5 F= -.11337301E+04 E0= -.11337301E+04  d E =-.113373E+04  mag=     1.0000
   6 F= -.11337344E+04 E0= -.11337344E+04  d E =-.113373E+04  mag=     1.0000
   7 F= -.11337377E+04 E0= -.11337377E+04  d E =-.113374E+04  mag=     1.0000
   1 F= -.11337391E+04 E0= -.11337391E+04  d E =-.421706E-13  mag=     1.0000

       N       E                     dE             d eps       ncg     rms          rms(c)
...
DAV:   4    -0.113374171951E+04   -0.87964E-03   -0.14033E-01  1088   0.631E-01    0.689E-01
DAV:   5    -0.113374119786E+04    0.52165E-03   -0.13541E-02  1208   0.203E-01    0.394E-01
DAV:   6    -0.113374010436E+04    0.10935E-02   -0.13624E-03  1072   0.817E-02    0.199E-01
DAV:   7    -0.113373923493E+04    0.86942E-03   -0.18214E-03  1136   0.118E-01    0.930E-02
DAV:   8    -0.113373912495E+04    0.10998E-03   -0.15062E-03  1192   0.797E-02    0.931E-02
DAV:   9    -0.113373910761E+04    0.17343E-04   -0.58981E-04   832   0.426E-02
   1 F= -.11337391E+04 E0= -.11337391E+04  d E =-.421706E-13  mag=     1.0000

  free  energy   TOTEN  =     -1133.73910761 eV
  energy  without entropy=    -1133.73910761  energy(sigma->0) =    -1133.73910761
```

It has 1 hole more than the nominal charges would give. It started from PET-MAD's structure, slightly shaken. In 9 steps F fell by 0.24 eV, E0 ended at −1133.7391 eV, and the largest force ended at 0.029 eV/Å. The cell's moment is 1.00 μB. The relaxation and the second sampling of k took 37 min of wall time on 16 CPU cores.

Its atoms are Br 1 to 57, Rb 58 to 63 and Sb 64 to 73. These are the relaxed atoms nearest to the defect, and any others that moved far or hold much spin, with the moments that VASP found in their spheres.

| Atom | From the defect (Å) | Offset x, y, z (Å) | Moved (Å) | Moment (μB) |
|---|---|---|---|---|
| Br57 (the defect's) | 0.00 | 0.00 0.00 0.00 |  | 0.01 |
| Br39 | 2.38 | −1.40 1.80 −0.67 | 0.37 | 0.04 |
| Br15 | 2.94 | 1.85 −2.25 0.41 | 0.26 | 0.00 |
| Br19 | 3.22 | 2.47 2.05 −0.26 | 0.20 | 0.00 |
| Sb68 | 3.66 | 1.71 −2.37 −2.20 | 0.20 | 0.00 |
| Br18 | 3.68 | −2.14 −2.56 −1.55 | 0.56 | 0.00 |
| Br7 | 3.89 | −1.47 −2.85 2.19 | 0.10 | 0.01 |
| Br30 | 3.93 | −3.81 −0.31 0.93 | 0.32 | 0.00 |
| Br13 | 4.04 | 2.57 0.98 2.96 | 0.03 | 0.00 |
| Br53 | 4.11 | 0.09 3.43 2.27 | 0.13 | 0.00 |
| Rb62 | 4.11 | −1.67 0.54 3.72 | 0.21 | 0.00 |
| Br24 | 4.14 | 0.87 0.83 −3.96 | 0.10 | 0.09 |
| Sb70 | 4.48 | −3.45 −2.79 0.58 | 0.33 | 0.00 |
| Sb66 | 4.52 | −1.00 2.62 −3.54 | 0.18 | 0.15 |
| Br42 | 5.06 | −2.82 0.79 −4.13 | 0.11 | 0.12 |
| Br50 | 5.29 | 0.71 4.44 −2.78 | 0.08 | 0.12 |
| Br6 | 5.79 | −2.98 4.22 −2.62 | 0.31 | 0.09 |

VASP's levels round the last filled one were these, in eV.

```
 spin component 1
 k-point     1 :       0.1880   -0.1880    0.1670
  band No.  band energies     occupation
    241      -0.5427      1.00000
    242      -0.5098      1.00000
    243      -0.4287      1.00000
    244      -0.3385      1.00000
    245      -0.2499      1.00000
    246       0.3257      1.00000
    247       0.6801      0.00000
    248       0.8328      0.00000
    249       0.9048      0.00000
    250       0.9758      0.00000
    251       1.1214      0.00000
    252       1.5900      0.00000
 spin component 2
 k-point     1 :       0.1880   -0.1880    0.1670
  band No.  band energies     occupation
    240      -0.5677      1.00000
    241      -0.5379      1.00000
    242      -0.5011      1.00000
    243      -0.4181      1.00000
    244      -0.3321      1.00000
    245      -0.2432      1.00000
    246       0.5801      0.00000
    247       0.7889      0.00000
    248       0.8595      0.00000
    249       0.9188      0.00000
    250       0.9906      0.00000
    251       1.1255      0.00000
```

The mean potential at the atoms differs from the perfect cell's so that −0.096 eV is added to each, and the perfect cell's highest filled level, −0.416 eV, is taken away. The shares are from VASP's projections on the atoms.

| Spin | Band | Level (eV) | Filling | Atoms spanned | Largest shares |
|---|---|---|---|---|---|
| up | 246 | 0.65 | 1.00 | 9.7 | Sb66 20%, Br50 13%, Br42 12% |
| up | 247 | 1.00 | 0.00 | 28.4 | Sb69 10%, Sb72 6%, Br1 5% |
| down | 245 | 0.08 | 1.00 | 7.2 | Br19 25%, Br20 22%, Br47 10% |
| down | 246 | 0.90 | 0.00 | 32.9 | Sb66 8%, Br50 6%, Sb69 5% |

E_defect − E_perfect = −1133.7391 − (−1121.2005) = −12.539 eV.

With the second sampling of k the same atoms gave this.

```
   1 F= -.11337431E+04 E0= -.11337431E+04  d E =-.569070E-18  mag=     1.0000
```

There the difference is −1133.7431 − (−1121.2236) = −12.520 eV. The error bar is √(0.019² + 0.001²), which is rounded to 0.02 eV.

Against the pure elements, with E_F = 0, E_f = −12.539 − (−13.062) = 0.52 ± 0.02 eV. It becomes 0.52 − (0.02) = 0.50 eV when fixed by the rival phases.

Another start, from the atoms of charge −1, ended at nearly the same energy, in 71 min of wall time on 16 CPU cores.

```
1 F= -.11337232E+04 E0= -.11337232E+04  d E =-.936409E-26  mag=     1.0000
```

##### Charge −1, started in void 1, away from the host's anions

VASP printed this energy after each step of the relaxation, in eV, and then these last iterations.

```
   1 F= -.11328469E+04 E0= -.11328469E+04  d E =-.385416E-13
   1 F= -.11332383E+04 E0= -.11332383E+04  d E =-.113324E+04
   2 F= -.11333691E+04 E0= -.11333691E+04  d E =-.113337E+04
   3 F= -.11334179E+04 E0= -.11334179E+04  d E =-.113342E+04
   4 F= -.11334491E+04 E0= -.11334491E+04  d E =-.113345E+04
   5 F= -.11334696E+04 E0= -.11334696E+04  d E =-.113347E+04
   6 F= -.11334810E+04 E0= -.11334810E+04  d E =-.113348E+04
   7 F= -.11334892E+04 E0= -.11334892E+04  d E =-.113349E+04
   8 F= -.11334935E+04 E0= -.11334935E+04  d E =-.113349E+04
   9 F= -.11334970E+04 E0= -.11334970E+04  d E =-.113350E+04
  10 F= -.11334992E+04 E0= -.11334992E+04  d E =-.113350E+04
   1 F= -.11335007E+04 E0= -.11335007E+04  d E =-.789500E-13
   1 F= -.11333738E+04 E0= -.11333738E+04  d E =-.251751E-11
   1 F= -.11335014E+04 E0= -.11335014E+04  d E =-.569453E-12

       N       E                     dE             d eps       ncg     rms          rms(c)
...
DAV:   8    -0.113350769667E+04   -0.18346E-01   -0.34984E-01   536   0.971E-01    0.958E-01
DAV:   9    -0.113350223762E+04    0.54591E-02   -0.20924E-02   592   0.279E-01    0.617E-01
DAV:  10    -0.113350072045E+04    0.15172E-02   -0.25897E-02   680   0.327E-01    0.251E-01
DAV:  11    -0.113350168285E+04   -0.96240E-03   -0.75233E-03   552   0.159E-01    0.198E-01
DAV:  12    -0.113350140512E+04    0.27773E-03   -0.11625E-03   504   0.663E-02    0.103E-01
DAV:  13    -0.113350143799E+04   -0.32871E-04   -0.68769E-04   432   0.444E-02
   1 F= -.11335014E+04 E0= -.11335014E+04  d E =-.569453E-12

  free  energy   TOTEN  =     -1133.50143799 eV
  energy  without entropy=    -1133.50143799  energy(sigma->0) =    -1133.50143799
```

At this charge every ion could keep its nominal one. It started from the perfect crystal's positions, slightly shaken. In 14 steps F fell by 0.65 eV, E0 ended at −1133.5014 eV, and the largest force ended at 0.043 eV/Å. Its electrons are even in number, and this run had no unpaired spins. The relaxation and the second sampling of k took 38 min of wall time on 16 CPU cores.

Its atoms are Br 1 to 57, Rb 58 to 63 and Sb 64 to 73. These are the relaxed atoms nearest to the defect, and any others that moved far.

| Atom | From the defect (Å) | Offset x, y, z (Å) | Moved (Å) |
|---|---|---|---|
| Br57 (the defect's) | 0.00 | 0.00 0.00 0.00 |  |
| Br19 | 2.70 | 2.03 1.40 −1.10 | 0.57 |
| Br39 | 3.00 | −1.29 1.62 −2.17 | 0.15 |
| Rb62 | 3.43 | −1.74 0.52 2.91 | 0.03 |
| Br13 | 3.53 | 2.72 0.94 2.05 | 0.20 |
| Br53 | 3.55 | −0.02 3.34 1.21 | 0.05 |
| Br7 | 3.57 | −1.58 −2.95 1.24 | 0.15 |
| Br15 | 3.60 | 2.38 −2.66 −0.45 | 0.48 |
| Br30 | 3.76 | −3.75 −0.24 −0.06 | 0.17 |
| Br18 | 3.86 | −1.82 −2.30 −2.52 | 0.08 |
| Sb68 | 4.25 | 1.84 −2.48 −2.92 | 0.17 |
| Br49 | 4.34 | 0.96 −1.72 3.87 | 0.09 |
| Sb70 | 4.34 | −3.36 −2.69 −0.57 | 0.11 |
| Br36 | 5.05 | −3.67 3.23 1.28 | 0.07 |
| Br20 | 5.15 | 3.81 2.64 −2.24 | 0.39 |

VASP's levels round the last filled one were these, in eV.

```
 k-point     1 :       0.1880   -0.1880    0.1670
  band No.  band energies     occupation
    241      -0.4604      2.00000
    242      -0.4263      2.00000
    243      -0.2967      2.00000
    244      -0.1345      2.00000
    245      -0.0451      2.00000
    246       0.0212      2.00000
    247       0.5799      0.00000
    248       0.7632      0.00000
    249       0.8469      0.00000
    250       0.9253      0.00000
    251       1.1124      0.00000
    252       1.2430      0.00000
```

The mean potential at the atoms differs from the perfect cell's so that −0.090 eV is added to each, and the perfect cell's highest filled level, −0.416 eV, is taken away. The shares are from VASP's projections on the atoms.

| Band | Level (eV) | Filling | Atoms spanned | Largest shares |
|---|---|---|---|---|
| 244 | 0.19 | 1.00 | 5.1 | Br20 31%, Br19 28%, Br39 11% |
| 245 | 0.28 | 1.00 | 5.3 | Br57 33%, Br20 20%, Br19 17% |
| 246 | 0.35 | 1.00 | 4.9 | Br57 41%, Br19 11%, Br20 11% |
| 247 | 0.91 | 0.00 | 29 | Sb64 10%, Sb67 6%, Sb69 5% |

VASP's potentials at the atoms were these, in eV.

```
       1 -69.8703       2 -69.3221       3 -69.3877       4 -69.5339       5 -69.5330
       6 -69.4978       7 -69.4706       8 -69.6540       9 -69.6653      10 -69.4182
      11 -69.1896      12 -69.6549      13 -69.5824      14 -69.3843      15 -69.4258
      16 -69.6586      17 -69.4520      18 -69.2959      19 -69.7051      20 -68.9403
      21 -69.6067      22 -69.3426      23 -69.5300      24 -69.2630      25 -69.7034
      26 -70.2622      27 -69.6117      28 -70.1225      29 -69.9625      30 -69.2200
      31 -69.4470      32 -69.4540      33 -69.5805      34 -69.3376      35 -69.5138
      36 -69.5877      37 -69.7137      38 -69.4942      39 -69.2293      40 -69.6148
      41 -69.6320      42 -69.1749      43 -69.4007      44 -69.6931      45 -69.4630
      46 -69.4023      47 -69.6765      48 -70.0789      49 -69.5291      50 -69.1381
      51 -69.4629      52 -69.4322      53 -69.6166      54 -70.2858      55 -69.6846
      56 -70.1396      57 -68.5170      58 -16.1082      59 -16.3852      60 -16.2269
      61 -16.0143      62 -16.2137      63 -16.2654      64 -99.1820      65 -98.0876
      66 -98.5960      67 -99.1019      68 -98.0851      69 -99.1435      70 -98.0084
      71 -98.8787      72 -99.0195      73 -98.0736
```

The point-charge model gives +0.210 eV for the images. Beyond 6.49 Å the 37 far atoms' potentials differ from the model's by −0.138 V, with a scatter of 0.082 V. So E_corr = 0.210 − (−1)(−0.138) = +0.072 eV.

E_defect − E_perfect = −1133.5014 − (−1121.2005) = −12.301 eV.

With the second sampling of k the same atoms gave this.

```
   1 F= -.11335230E+04 E0= -.11335230E+04  d E =-.405643E-12
```

There the difference is −1133.5230 − (−1121.2236) = −12.299 eV. The error bar is √(0.001² + 0.082² + 0.001²), which is rounded to 0.08 eV.

Against the pure elements, with E_F = 0, E_f = −12.301 + (0.072) − (−13.062) + (−1)(−0.898) = 1.73 ± 0.08 eV. It becomes 1.73 − (0.02) = 1.71 eV when fixed by the rival phases.

##### Charge −1, another start

VASP printed this energy after each step of the relaxation, in eV, and then these last iterations.

```
   1 F= -.11328360E+04 E0= -.11328360E+04  d E =-.123836E-10
   1 F= -.11329840E+04 E0= -.11329840E+04  d E =-.113298E+04
   2 F= -.11331520E+04 E0= -.11331520E+04  d E =-.113315E+04
   3 F= -.11331711E+04 E0= -.11331711E+04  d E =-.113317E+04
   4 F= -.11331946E+04 E0= -.11331946E+04  d E =-.113319E+04
   5 F= -.11332038E+04 E0= -.11332038E+04  d E =-.113320E+04
   6 F= -.11332104E+04 E0= -.11332104E+04  d E =-.113321E+04
   7 F= -.11332157E+04 E0= -.11332157E+04  d E =-.113322E+04
   8 F= -.11332192E+04 E0= -.11332192E+04  d E =-.113322E+04
   1 F= -.11332218E+04 E0= -.11332218E+04  d E =-.801019E-14
   1 F= -.11331707E+04 E0= -.11331707E+04  d E =-.851376E-21
   1 F= -.11332236E+04 E0= -.11332236E+04  d E =-.144651E-12

       N       E                     dE             d eps       ncg     rms          rms(c)
...
DAV:   7    -0.113323596788E+04    0.13840E+00   -0.38823E-01   648   0.122E+00    0.266E+00
DAV:   8    -0.113322930768E+04    0.66602E-02   -0.40917E-01   560   0.110E+00    0.119E+00
DAV:   9    -0.113322283195E+04    0.64757E-02   -0.59827E-02   568   0.463E-01    0.662E-01
DAV:  10    -0.113322226593E+04    0.56602E-03   -0.40800E-02   672   0.349E-01    0.350E-01
DAV:  11    -0.113322350389E+04   -0.12380E-02   -0.98552E-03   552   0.174E-01    0.158E-01
DAV:  12    -0.113322357211E+04   -0.68217E-04   -0.13109E-03   520   0.669E-02
   1 F= -.11332236E+04 E0= -.11332236E+04  d E =-.144651E-12

  free  energy   TOTEN  =     -1133.22357211 eV
  energy  without entropy=    -1133.22357211  energy(sigma->0) =    -1133.22357211
```

It started from PET-MAD's structure, slightly shaken. In 12 steps F fell by 0.39 eV, E0 ended at −1133.2236 eV, and the largest force ended at 0.044 eV/Å. Its electrons are even in number, and this run had no unpaired spins. The relaxation and the second sampling of k took 35 min of wall time on 16 CPU cores.

Its atoms are Br 1 to 57, Rb 58 to 63 and Sb 64 to 73. These are the relaxed atoms nearest to the defect, and any others that moved far.

| Atom | From the defect (Å) | Offset x, y, z (Å) | Moved (Å) |
|---|---|---|---|
| Br57 (the defect's) | 0.00 | 0.00 0.00 0.00 |  |
| Br39 | 2.37 | −1.38 1.80 −0.69 | 0.44 |
| Br15 | 3.01 | 1.91 −2.30 0.36 | 0.23 |
| Br19 | 3.19 | 2.47 1.98 −0.39 | 0.17 |
| Br18 | 3.71 | −2.05 −2.60 −1.66 | 0.53 |
| Sb68 | 3.73 | 1.78 −2.38 −2.25 | 0.15 |
| Br7 | 3.84 | −1.44 −2.89 2.09 | 0.12 |
| Br30 | 3.90 | −3.79 −0.37 0.82 | 0.36 |
| Br13 | 4.00 | 2.62 1.01 2.85 | 0.09 |
| Rb62 | 4.01 | −1.65 0.54 3.61 | 0.22 |
| Br53 | 4.07 | 0.14 3.42 2.21 | 0.17 |
| Br24 | 4.21 | 0.96 0.73 −4.03 | 0.19 |
| Sb70 | 4.46 | −3.39 −2.85 0.46 | 0.33 |
| Sb66 | 4.50 | −0.94 2.55 −3.59 | 0.17 |
| Br6 | 5.70 | −2.96 4.13 −2.59 | 0.44 |
| Br28 | 6.50 | −2.30 −6.08 0.02 | 0.31 |

VASP's levels round the last filled one were these, in eV.

```
 k-point     1 :       0.1880   -0.1880    0.1670
  band No.  band energies     occupation
    241      -0.5565      2.00000
    242      -0.5050      2.00000
    243      -0.4133      2.00000
    244      -0.3481      2.00000
    245      -0.2575      2.00000
    246       0.4332      2.00000
    247       0.6898      0.00000
    248       0.8024      0.00000
    249       0.8682      0.00000
    250       0.9429      0.00000
    251       1.0791      0.00000
    252       1.5870      0.00000
```

The mean potential at the atoms differs from the perfect cell's so that −0.127 eV is added to each, and the perfect cell's highest filled level, −0.416 eV, is taken away. The shares are from VASP's projections on the atoms.

| Band | Level (eV) | Filling | Atoms spanned | Largest shares |
|---|---|---|---|---|
| 246 | 0.72 | 1.00 | 16.9 | Sb66 14%, Br50 11%, Br42 10% |
| 247 | 0.98 | 0.00 | 27.3 | Sb69 8%, Sb66 7%, Sb72 6% |

The defect, or an ion beside it, has given up one or more of the electrons that its nominal charge would keep. The orbital that holds the electron, or part of it, spans 16.9 atoms and lies near the conduction band's edge, so the electron has gone to the band. Another start for this charge left no carrier in a band, and that one counts as the defect's own state. Its cell's energy is 0.28 eV lower than this.

Another start, from the atoms of charge 0, ended at nearly the same energy, in 20 min of wall time on 16 CPU cores.

```
1 F= -.11332204E+04 E0= -.11332204E+04  d E =-.670652E-11
```

##### Its transition levels

Its lowest states cross where E_F = (0.52 − (−0.51))/1 = 1.03 eV, from +1 to 0 and E_F = (1.73 − (0.52))/1 = 1.21 eV, from 0 to −1.

### All the formation energies

| Defect | Charge | fixed by the rival phases (eV) | Error bar (eV) |
|---|---|---|---|
| Rb vacancy | −1 | 1.24 | 0.05 |
| Rb interstitial | +1 | −0.23 | 0.06 |
| Sb vacancy | +1 | −0.06 | 0.10 |
| Sb vacancy | 0 | 0.73 | 0.01 |
| Sb interstitial | +3 | −0.22 | 0.83 |
| Sb-on-Rb antisite | +2 | 0.44 | 0.16 |
| Sb-on-Rb antisite | 0 | 0.88 | 0.01 |
| Br vacancy | +1 | −0.01 | 0.08 |
| Br vacancy | 0 | 0.65 | 0.04 |
| Br vacancy | −1 | 1.72 | 0.18 |
| Br interstitial | +1 | −0.53 | 0.10 |
| Br interstitial | 0 | 0.50 | 0.02 |
| Br interstitial | −1 | 1.71 | 0.08 |

These are for a Fermi level at the valence band's top, and each grows by its charge times the Fermi level.

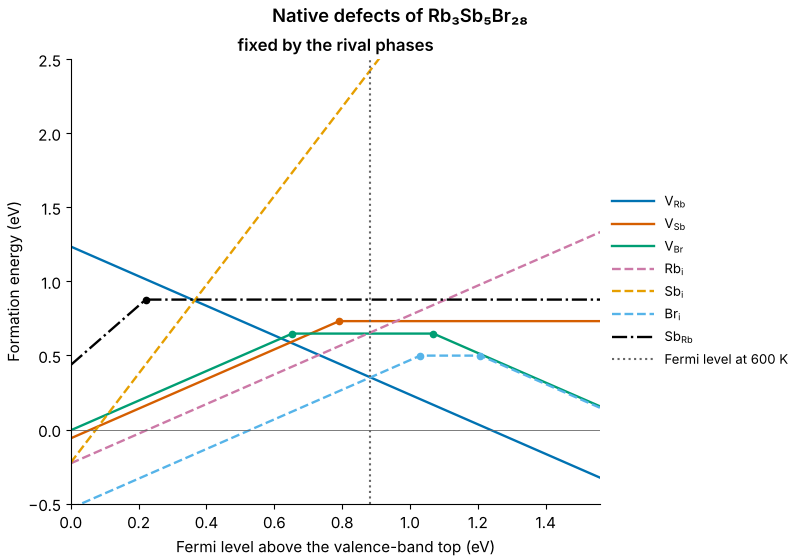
Each defect's formation energy against the Fermi level, in the lowest of the charge states that gave an energy, at the chemical potentials that the neighbouring phases fix. A line's slope is the charge, and a dot is a transition level. Vacancies (V) are solid, interstitials (i) dashed and antisites dash-dotted. The dotted line is the Fermi level at which the undoped crystal is neutral at 600 K. Lines above 2.5 eV or below −0.5 eV are cut off.

| Defect | Transition levels (eV above the valence band's top) |
|---|---|
| Rb vacancy | −1 throughout, of the charges tried |
| Rb interstitial | +1 throughout, of the charges tried |
| Sb vacancy | (+1/0) at 0.79 ± 0.10 |
| Sb interstitial | +3 throughout, of the charges tried |
| Sb-on-Rb antisite | (+2/0) at 0.22 ± 0.08 |
| Br vacancy | (+1/0) at 0.65 ± 0.08; (0/−1) at 1.07 ± 0.18 |
| Br interstitial | (+1/0) at 1.03 ± 0.09; (0/−1) at 1.21 ± 0.08 |

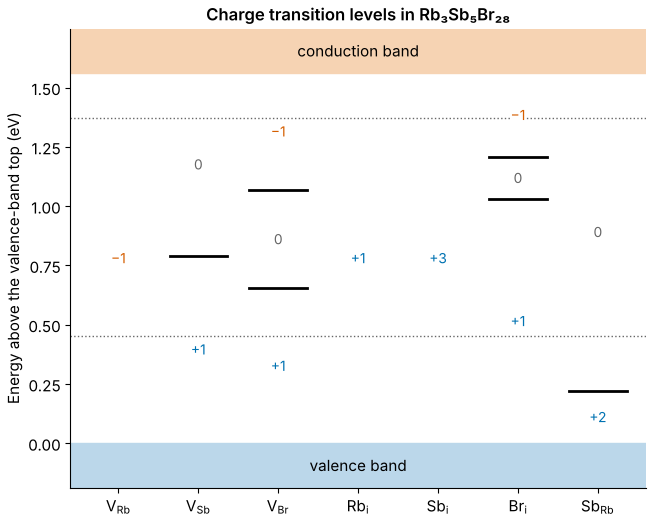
Each defect's transition levels in the gap, as black bars, with the charge that it takes for a Fermi level between them. Only some charges were tried, so a level can be missing, most of all for a dear defect. A defect without a bar keeps one of those charges across the gap, and a range too narrow for a label has none. The band edges are HSE06's, and the dotted lines are those of r²SCAN+rVV10.

### Disorder that keeps the composition

A set of defects that changes neither the composition nor the charge has an energy that depends on no chemical potential or band edge. Its members are far apart, and take the cheapest of their calculated charges that cancel, one for each kind. Where a charge gave no energy, that can force unlikely ones, and the sum is only an upper bound. In its error bar their changes with k add with their signs.

| Set | Defects | Their E_f against the pure elements (eV) | Sum (eV) | For each defect (eV) |
|---|---|---|---|---|
| Rb Frenkel pair | Rb vacancy at −1, Rb interstitial at +1 | (5.78) + (−4.77) | 1.01 ± 0.08 | 0.50 |
| Br Frenkel pair | Br vacancy at 0, Br interstitial at 0 | (0.62) + (0.52) | 1.15 ± 0.06 | 0.57 |

### A larger supercell

The error bars leave out the supercell's size, so the leading defects were relaxed again in 144 atoms, a cell with edges of 16.74, 17.70 and 18.33 Å. Only the directions in which it grew are tested. Each started from the smaller cell's displacements, with the k-point (0.230, −0.230, 0.208).

The perfect supercell's runs took 2 min of wall time on 60 CPU cores. VASP's last iterations for it, and its energy in eV, were these.

```
       N       E                     dE             d eps       ncg     rms          rms(c)
...
DAV:   2    -0.224250638993E+04    0.42566E+00   -0.19463E+00  1080   0.172E+00    0.272E+00
DAV:   3    -0.224249830831E+04    0.80816E-02   -0.50823E-01  1125   0.681E-01    0.152E+00
DAV:   4    -0.224250687115E+04   -0.85628E-02   -0.45721E-02  1320   0.264E-01    0.842E-01
DAV:   5    -0.224250717556E+04   -0.30441E-03   -0.58958E-03  1185   0.103E-01    0.360E-01
DAV:   6    -0.224250669106E+04    0.48450E-03   -0.36982E-03   945   0.617E-02    0.146E-01
DAV:   7    -0.224250670234E+04   -0.11285E-04   -0.37127E-04   585   0.279E-02
   1 F= -.22425067E+04 E0= -.22425067E+04  d E =-.233746E-13

  free  energy   TOTEN  =     -2242.50670234 eV
  energy  without entropy=    -2242.50670234  energy(sigma->0) =    -2242.50670234
```

It printed this electrostatic potential at each atom, as an electron's energy in eV. Its atoms are Br 1 to 112, Rb 113 to 124 and Sb 125 to 144.

```
       1 -69.9379       2 -69.3622       3 -69.5011       4 -69.5615       5 -69.5778
       6 -69.7437       7 -69.5383       8 -69.6480       9 -69.7382      10 -69.5034
      11 -69.3128      12 -69.6978      13 -69.6307      14 -69.4779      15 -69.4408
      16 -69.6777      17 -69.4927      18 -69.4061      19 -69.8151      20 -70.1624
      21 -69.6244      22 -69.4256      23 -69.5433      24 -69.5555      25 -69.6779
      26 -70.2897      27 -69.6612      28 -70.1989      29 -69.9379      30 -69.3620
      31 -69.5011      32 -69.5615      33 -69.5779      34 -69.7438      35 -69.5383
      36 -69.6479      37 -69.7382      38 -69.5035      39 -69.3129      40 -69.6978
      41 -69.6306      42 -69.4781      43 -69.4405      44 -69.6776      45 -69.4930
      46 -69.4061      47 -69.8151      48 -70.1624      49 -69.6244      50 -69.4257
      51 -69.5433      52 -69.5555      53 -69.6779      54 -70.2897      55 -69.6611
      56 -70.1989      57 -69.9379      58 -69.3622      59 -69.5011      60 -69.5615
      61 -69.5779      62 -69.7437      63 -69.5382      64 -69.6480      65 -69.7383
      66 -69.5031      67 -69.3128      68 -69.6980      69 -69.6306      70 -69.4780
      71 -69.4406      72 -69.6777      73 -69.4930      74 -69.4064      75 -69.8151
      76 -70.1624      77 -69.6244      78 -69.4257      79 -69.5434      80 -69.5556
      81 -69.6779      82 -70.2898      83 -69.6611      84 -70.1990      85 -69.9379
      86 -69.3621      87 -69.5011      88 -69.5616      89 -69.5778      90 -69.7438
      91 -69.5382      92 -69.6480      93 -69.7382      94 -69.5036      95 -69.3128
      96 -69.6980      97 -69.6306      98 -69.4780      99 -69.4404     100 -69.6776
     101 -69.4929     102 -69.4061     103 -69.8151     104 -70.1624     105 -69.6245
     106 -69.4257     107 -69.5433     108 -69.5556     109 -69.6780     110 -70.2896
     111 -69.6611     112 -70.1988     113 -16.1253     114 -16.3807     115 -16.2358
     116 -16.1254     117 -16.3806     118 -16.2358     119 -16.1253     120 -16.3806
     121 -16.2358     122 -16.1254     123 -16.3807     124 -16.2358     125 -99.1907
     126 -98.1194     127 -98.9938     128 -99.1256     129 -98.1090     130 -99.1907
     131 -98.1194     132 -98.9938     133 -99.1256     134 -98.1090     135 -99.1907
     136 -98.1194     137 -98.9937     138 -99.1257     139 -98.1091     140 -99.1907
     141 -98.1194     142 -98.9938     143 -99.1257     144 -98.1090
```

#### The Rb vacancy at −1

VASP's energies, step by step, were these.

```
   1 F= -.22241381E+04 E0= -.22241381E+04  d E =-.450578E-15
   1 F= -.22241530E+04 E0= -.22241530E+04  d E =-.222415E+04
   2 F= -.22241711E+04 E0= -.22241711E+04  d E =-.222417E+04
   3 F= -.22241743E+04 E0= -.22241743E+04  d E =-.222417E+04
   4 F= -.22241775E+04 E0= -.22241775E+04  d E =-.222418E+04
   5 F= -.22241785E+04 E0= -.22241785E+04  d E =-.222418E+04
   1 F= -.22241794E+04 E0= -.22241794E+04  d E =-.381721E-18

  free  energy   TOTEN  =     -2224.17937200 eV
  energy  without entropy=    -2224.17937200  energy(sigma->0) =    -2224.17937200
```

Its potentials at the atoms were these. Its atoms are Br 1 to 112, Rb 113 to 123 and Sb 124 to 143.

```
       1 -70.0286       2 -69.1265       3 -69.5379       4 -69.4587       5 -69.4830
       6 -69.8321       7 -69.6123       8 -69.4687       9 -69.8268      10 -69.5603
      11 -69.3623      12 -69.5707      13 -69.5225      14 -69.5301      15 -69.4419
      16 -69.7813      17 -69.5374      18 -69.4817      19 -69.8404      20 -70.1954
      21 -69.4029      22 -69.4734      23 -69.3401      24 -69.6353      25 -69.4910
      26 -70.3736      27 -69.7583      28 -70.2851      29 -69.9692      30 -69.4155
      31 -69.5683      32 -69.6670      33 -69.6874      34 -69.8271      35 -69.2829
      36 -69.7407      37 -69.8406      38 -69.5674      39 -69.3638      40 -69.8056
      41 -69.4891      42 -69.5184      43 -69.4947      44 -69.7397      45 -69.5556
      46 -69.2856      47 -69.8380      48 -70.2032      49 -69.7331      50 -69.5144
      51 -69.6521      52 -69.6089      53 -69.7609      54 -70.3232      55 -69.7318
      56 -70.1932      57 -69.8929      58 -69.4493      59 -69.5802      60 -69.6684
      61 -69.6959      62 -69.7802      63 -69.6130      64 -69.7517      65 -69.8013
      66 -69.5659      67 -69.3874      68 -69.8109      69 -69.7345      70 -69.5602
      71 -69.5288      72 -69.5747      73 -69.5728      74 -69.4944      75 -69.9054
      76 -70.2529      77 -69.7454      78 -69.5187      79 -69.6638      80 -69.5927
      81 -69.7755      82 -70.2873      83 -69.5610      84 -70.1308      85 -70.0248
      86 -69.4388      87 -69.5527      88 -69.3861      89 -69.4989      90 -69.7844
      91 -69.6418      92 -69.7080      93 -69.5911      94 -69.5411      95 -69.3986
      96 -69.5237      97 -69.7422      98 -69.5619      99 -69.4644     100 -69.7603
     101 -69.5388     102 -69.4941     103 -69.9238     104 -70.2618     105 -69.5230
     106 -69.4798     107 -69.4435     108 -69.6300     109 -69.7592     110 -70.3683
     111 -69.7456     112 -70.2872     113 -16.1740     114 -16.2381     115 -16.1947
     116 -16.4590     117 -16.3641     118 -16.2421     119 -16.5267     120 -16.3539
     121 -16.1753     122 -16.4568     123 -16.2418     124 -99.0833     125 -97.9069
     126 -99.0662     127 -99.0059     128 -98.1479     129 -99.2681     130 -98.1933
     131 -99.0796     132 -99.2304     133 -98.1716     134 -99.2872     135 -98.2180
     136 -99.0403     137 -99.2416     138 -98.1879     139 -99.2572     140 -98.1998
     141 -99.0346     142 -99.0305     143 -98.1502
```

The difference from the perfect cell is −2224.1794 − (−2242.5067) = 18.327 eV, and E_corr = 0.170 − (−1)(0.026) = +0.196 eV. So the formation energy changes by (18.523) − (18.514) = +0.01 eV. The relaxation took 8 min of wall time on 60 CPU cores.

#### The Br interstitial at +1

VASP's energies, step by step, were these.

```
   1 F= -.22548635E+04 E0= -.22548635E+04  d E =-.369604E-20  mag=    -0.0006
   1 F= -.22551990E+04 E0= -.22551990E+04  d E =-.225520E+04  mag=     0.0000
   2 F= -.22552969E+04 E0= -.22552969E+04  d E =-.225530E+04  mag=     0.0000
   3 F= -.22553296E+04 E0= -.22553296E+04  d E =-.225533E+04  mag=     0.0000
   4 F= -.22553421E+04 E0= -.22553421E+04  d E =-.225534E+04  mag=     0.0000
   5 F= -.22553470E+04 E0= -.22553470E+04  d E =-.225535E+04  mag=     0.0000
   6 F= -.22553509E+04 E0= -.22553509E+04  d E =-.225535E+04  mag=    -0.0000
   7 F= -.22553529E+04 E0= -.22553529E+04  d E =-.225535E+04  mag=     0.0000
   8 F= -.22553553E+04 E0= -.22553553E+04  d E =-.225536E+04  mag=    -0.0000
   9 F= -.22553561E+04 E0= -.22553561E+04  d E =-.225536E+04  mag=     0.0000
  10 F= -.22553568E+04 E0= -.22553568E+04  d E =-.225536E+04  mag=     0.0000
   1 F= -.22553577E+04 E0= -.22553577E+04  d E =-.111462E-14  mag=     0.0000
   1 F= -.22552039E+04 E0= -.22552039E+04  d E =-.258887E-27  mag=     0.0000
   1 F= -.22553571E+04 E0= -.22553571E+04  d E =-.398938E-17  mag=     0.0000

  free  energy   TOTEN  =     -2255.35705762 eV
  energy  without entropy=    -2255.35705762  energy(sigma->0) =    -2255.35705762
```

Its potentials at the atoms were these. Its atoms are Br 1 to 113, Rb 114 to 125 and Sb 126 to 145.

```
       1 -69.7882       2 -69.3219       3 -69.3816       4 -69.5570       5 -69.6316
       6 -69.6379       7 -69.4552       8 -69.5622       9 -69.6928      10 -69.7808
      11 -69.2182      12 -69.8397      13 -69.5332      14 -69.3787      15 -70.3079
      16 -69.5893      17 -69.7459      18 -69.2959      19 -69.6570      20 -70.0443
      21 -69.6427      22 -69.2931      23 -69.5552      24 -70.0080      25 -69.5806
      26 -70.2180      27 -69.5598      28 -70.1460      29 -69.8658      30 -69.2441
      31 -69.4059      32 -69.4657      33 -69.5126      34 -70.0860      35 -69.5334
      36 -69.6082      37 -69.6178      38 -69.4163      39 -69.1840      40 -69.6007
      41 -69.6639      42 -69.3570      43 -69.3411      44 -69.5865      45 -69.3992
      46 -69.3768      47 -69.7514      48 -70.0619      49 -69.5391      50 -69.3471
      51 -69.4604      52 -69.4795      53 -69.6153      54 -70.2602      55 -69.5688
      56 -70.1539      57 -69.8469      58 -69.2706      59 -69.9711      60 -69.4977
      61 -69.5310      62 -69.7030      63 -69.4130      64 -69.5353      65 -69.6650
      66 -69.3839      67 -69.2364      68 -69.6352      69 -69.5387      70 -69.3752
      71 -69.3224      72 -69.5747      73 -69.3625      74 -69.2868      75 -69.7146
      76 -70.0436      77 -69.5655      78 -69.8015      79 -69.4690      80 -69.4243
      81 -69.5996      82 -70.1987      83 -69.5753      84 -70.1606      85 -69.8552
      86 -69.2948      87 -69.4158      88 -69.4701      89 -69.5021      90 -69.6318
      91 -69.4689      92 -69.5899      93 -69.6874      94 -69.3953      95 -70.7140
      96 -69.6277      97 -69.5438      98 -69.8340      99 -69.3460     100 -69.6254
     101 -69.3869     102 -69.3151     103 -69.9821     104 -70.2673     105 -69.5455
     106 -69.3062     107 -69.4631     108 -69.4769     109 -69.6121     110 -70.2184
     111 -69.6186     112 -70.1647     113 -70.7462     114 -16.0258     115 -16.3287
     116 -16.3116     117 -16.1430     118 -16.3027     119 -16.1168     120 -16.1066
     121 -16.2797     122 -16.1277     123 -15.9924     124 -16.2916     125 -16.0987
     126 -99.0850     127 -98.0819     128 -98.8914     129 -99.1199     130 -98.5006
     131 -99.1301     132 -97.9894     133 -99.3580     134 -99.0330     135 -98.0181
     136 -99.0922     137 -98.0226     138 -98.8972     139 -99.0662     140 -97.9724
     141 -99.1079     142 -98.0193     143 -98.8677     144 -99.0444     145 -98.0132
```

The difference from the perfect cell is −2255.3571 − (−2242.5067) = −12.850 eV, and E_corr = 0.170 − (+1)(−0.029) = +0.199 eV. So the formation energy changes by (−12.651) − (−12.671) = +0.02 eV. The relaxation took 55 min of wall time on 60 CPU cores.

The tables and diagrams keep the smaller cell's energies, so that all the defects are treated alike.

### Equilibrium

A charge state's concentration is its sites per cm³ times exp(−E_f/kT), held below the number of sites, which a defect's charges share, and the Fermi level is where all charges cancel. Different defects don't compete for a site. Only the chosen site and its equivalents are counted. The entropy of vibrations and of spins is left out, as are clusters of defects. Free carriers follow Boltzmann's statistics in one parabolic valley, whose mass comes from the curvatures along x, y and z at the band's very edge. Those are taken from the calculation that relaxed the crystal. In a band this undercounts the states, and so the carriers, if there are several valleys, other bands near the edge, or a heavy direction between the axes. For holes the inverse masses along x, y and z are 0.084, 0.084 and 0.016, of which any under 0.02 in size counts as that, so the mass is (1² × 11.90 × 11.90 × 50.00)^(1/3) = 19.21, where the first factor is the edge's degeneracy. For electrons the inverse masses along x, y and z are 1.113, 1.281 and 0.063, so the mass is (1² × 0.90 × 0.78 × 15.87)^(1/3) = 2.23, where the first factor is the edge's degeneracy. A band then offers 2(2πmkT/h²)^(3/2) states, which at 600 K is 6.0×10²¹ cm⁻³ for holes and 2.4×10²⁰ cm⁻³ for electrons. The temperatures are chosen to show the trend, and aren't a recipe for growth. In molecular dynamics with a machine-learned potential this polymorph melts at or below 640 K, and it may decompose sooner, so any figure for that temperature or above is for a crystal that wouldn't exist.

#### fixed by the rival phases

|  | 450 K | 600 K | 750 K | 900 K | E_f at 600 K (eV) |
|---|---|---|---|---|---|
| Fermi level (eV) | 0.88 | 0.88 | 0.88 | 0.88 |  |
| Rb vacancy at −1 (cm⁻³) | 9.2×10¹⁶ | 8.9×10¹⁷ | 3.5×10¹⁸ | 8.6×10¹⁸ | 0.35 |
| Br interstitial at +1 (cm⁻³) | 9.2×10¹⁶ | 8.9×10¹⁷ | 3.4×10¹⁸ | 8.4×10¹⁸ | 0.35 |
| Br interstitial at 0 (cm⁻³) | 2.1×10¹⁵ | 5.2×10¹⁶ | 3.6×10¹⁷ | 1.3×10¹⁸ | 0.50 |
| Br vacancy at 0 (cm⁻³) | 4.5×10¹³ | 2.9×10¹⁵ | 3.6×10¹⁶ | 1.9×10¹⁷ | 0.65 |
| Rb interstitial at +1 (cm⁻³) | 3.7×10¹³ | 2.5×10¹⁵ | 3.2×10¹⁶ | 1.7×10¹⁷ | 0.66 |
| Sb vacancy at 0 (cm⁻³) | 5.1×10¹² | 5.7×10¹⁴ | 9.7×10¹⁵ | 6.4×10¹⁶ | 0.73 |
| Br interstitial at −1 (cm⁻³) | 4.8×10¹¹ | 9.8×10¹³ | 2.4×10¹⁵ | 2.0×10¹⁶ | 0.82 |
| Sb vacancy at +1 (cm⁻³) | 4.8×10¹¹ | 9.6×10¹³ | 2.3×10¹⁵ | 1.9×10¹⁶ | 0.82 |
| Br vacancy at −1 (cm⁻³) | 3.7×10¹¹ | 8.1×10¹³ | 2.0×10¹⁵ | 1.8×10¹⁶ | 0.83 |
| Sb-on-Rb antisite at 0 (cm⁻³) | 1.2×10¹¹ | 3.5×10¹³ | 1.0×10¹⁵ | 9.9×10¹⁵ | 0.88 |
| Br vacancy at +1 (cm⁻³) | 1.2×10¹¹ | 3.4×10¹³ | 1.0×10¹⁵ | 9.6×10¹⁵ | 0.88 |
| Sb-on-Rb antisite at +2 (cm⁻³) | under 1 | 2.5×10² | 1.3×10⁶ | 3.6×10⁸ | 2.20 |
| Sb interstitial at +3 (cm⁻³) | under 1 | 3.3×10⁰ | 3.9×10⁴ | 2.0×10⁷ | 2.43 |
| Free holes (cm⁻³) | 5.0×10¹¹ | 2.3×10¹⁴ | 9.6×10¹⁵ | 1.2×10¹⁷ |  |
| Free electrons (cm⁻³) | 3.9×10¹² | 4.8×10¹⁴ | 9.2×10¹⁵ | 7.0×10¹⁶ |  |
| Fermi level after cooling to 300 K (eV) | 0.93 | 0.96 | 0.97 | 0.98 |  |
| Free holes after cooling (cm⁻³) | 4.6×10⁵ | 1.8×10⁵ | 1.0×10⁵ | 7.0×10⁴ |  |
| Free electrons after cooling (cm⁻³) | 2.3×10⁹ | 5.9×10⁹ | 1.0×10¹⁰ | 1.5×10¹⁰ |  |

For example, the Rb vacancy at −1 has 8.0×10²⁰ sites per cm³, and at 600 K it costs 0.352 eV, where kT is 0.0517 eV. That gives 8.9×10¹⁷ cm⁻³.

The neutrality was solved again 300 times, with each formation energy drawn independently from its error bar. The middle 68% of those put the Fermi level at 600 K at 0.83 to 0.94 eV and the Rb vacancy at −1 at 3.1×10¹⁷ to 2.2×10¹⁸ cm⁻³, and after cooling gave 1.3×10⁴ to 3.6×10⁶ free holes and 2.9×10⁸ to 8.2×10¹⁰ free electrons per cm³.

In cooling, each kind of defect keeps the number that it had when hot, and only its charge changes.

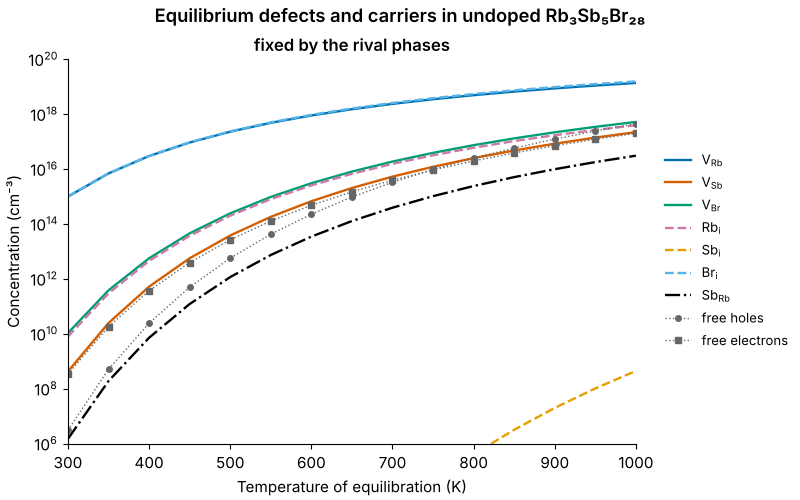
The concentrations of defects, summed over their charge states, and of carriers, if the crystal reaches equilibrium at each temperature. The formation energies and chemical potentials are those at 0 K. Two defects that compensate each other have nearly the same curve, so one can hide the other. What stays below the axis is left out.

#### With the masses of the whole bands

The calculation of the carriers' transport fitted the whole of its own r²SCAN bands, and gave density-of-states masses at 300 K of 6.87 for holes and 2.24 for electrons. Such masses change with the temperature, but held at those values they make 2(2πmkT/h²)^(3/2) at 600 K 1.3×10²¹ and 2.4×10²⁰ cm⁻³. Solving the neutrality again with them shows how much the masses matter.

| Condition | Fermi level at 600 K (eV) | Free holes (cm⁻³) | Free electrons (cm⁻³) | Holes after cooling (cm⁻³) | Electrons after cooling (cm⁻³) |
|---|---|---|---|---|---|
| fixed by the rival phases | 0.88 | 4.9×10¹³ | 4.8×10¹⁴ | 3.8×10⁴ | 5.9×10⁹ |

Everything else here keeps the masses at the edges.

### Limits on doping

Doping moves the Fermi level towards a band, which makes the defects of opposite sign cheaper, and it stops where one of them costs nothing. Each limit is taken at the point of the chemical potentials' region that favours it most, which a linear programme finds, and which can lie between corners. For p-type doping that is Δμ = −4.54 eV for Rb, −2.66 eV for Sb and 0.02 eV for Br. For n-type doping that is Δμ = −4.54 eV for Rb, −2.66 eV for Sb and 0.02 eV for Br. Even under the best conditions for p-type doping, the Br interstitial at +1 costs nothing once the Fermi level falls to 0.53 eV, which is 0.53 eV short of the valence band. Even under the best conditions for n-type doping, the Rb vacancy at −1 costs nothing once the Fermi level rises to 1.24 eV, which is 0.33 eV short of the conduction band. This says nothing of whether a suitable dopant exists.

### Limits

The supercell has 72 atoms. In 144 atoms the energy changed by +0.01 eV for the Rb vacancy at −1 and +0.02 eV for the Br interstitial at +1. Each kind was calculated on one site, from one start for each charge, except for the few that were started again, where the lowest corrected formation energy counts. Clusters and impurities are left out, so the commonest defect is only that among defects of single atoms. The crystal has covalent Br–Br bonds, so a defect of a whole bonded group, which wasn't tried, could be cheaper. The diagrams, the sets and the equilibrium lack the Rb-on-Sb antisite at −1, for which no run reached a usable energy. The Rb-on-Sb antisite has no usable state. The error bars cover the k-points, the charge correction and the unfinished relaxation, and leave out the cell's size, the functional and any lower minimum that no start found. The two functionals put the valence and conduction edges 0.45 and 0.19 eV apart. A level's distance from an edge depends on the functional by at least that much, and by more for any that gives a wider gap than HSE06. A level outside the semilocal gap is in the gap only by that shift, and may really be shallow. Charges beyond those listed weren't tried. Semilocal DFT tends to bind holes too weakly. Self-trapping wasn't tried. In so narrow a gap a defect's own level is hard to tell from a band's, so a state that was counted as the one may be the other.

